# Simulated properties of Sm4Au3Br11, polymorph S5

The nominal charges in Sm4Au3Br11 are Sm +2, Au +1 and Br -1. A structure search gave the polymorphs and their orderings their names. “The learned potential” is the interatomic potential of that search. PET-MAD and PET-OMat are open learned potentials, and are named wherever they're used. Our DFT code, like VASP, is a plane-wave DFT code. These logs supplement a report on the compound, whose other calculations supply the inputs that aren't derived here.

S5, an ordered state, as partly relaxed in r²SCAN+rVV10 with no U, in fractional coordinates:
P-1; a 7.516, b 8.208, c 17.291, α 83.7, β 87.9, γ 89.6
Sm 2i 0.329 0.653 0.396
Sm 2i 0.670 0.848 0.611
Sm 2i 0.550 0.957 0.140
Sm 2i 0.572 0.455 0.156
Au 2i 0.303 0.364 0.013
Au 2i 0.348 0.685 0.014
Au 2i 0.955 0.391 0.056
Br 2i 0.302 0.878 0.520
Br 2i 0.303 0.368 0.518
Br 2i 0.257 0.008 0.018
Br 2i 0.297 0.691 0.185
Br 2i 0.694 0.795 0.806
Br 2i 0.156 0.810 0.827
Br 2i 0.829 0.708 0.162
Br 2i 0.079 0.419 0.345
Br 2i 0.415 0.581 0.676
Br 2i 0.925 0.087 0.656
Br 2i 0.575 0.914 0.314
Sm has 5 to 8 Br at 2.86–3.37 Å; Au has 1 to 3 Br at 2.58–3.34 Å; Au–Au contacts of 2.56 Å.
By those neighbours, the Sm polyhedra share corners, edges and faces with one another and form sheets; the Au polyhedra share corners with one another and form isolated groups. All the bonds between cations and anions together form sheets.

A calculation below may use another cell or other axes, or relax the structure again.

## Magnetism of Sm4Au3Br11, polymorph S5

These runs look for the magnetic ground state. They fix a Hubbard U, try several fillings of the open shells, and go on to compare spin orders where there are any to compare.

Starting structure, polymorph S5, from a relaxation in r²SCAN+rVV10 that didn't meet its tolerances
atoms  volume (Å³ an atom)
36     29.427

Our DFT code, linear response in r²SCAN+U, polymorph S5, in a first state, with U in = Sm 4.0 eV, cell repeated 1×1×1
Crystal: 36 atoms, lattice volume = 1059.355 Å³
The response gave no U.

Our DFT code, linear response in r²SCAN+U, polymorph S5, in the lowest state of the search below, with U in = Sm 4.0 eV, cell repeated 1×1×1
Crystal: 36 atoms, lattice volume = 1059.355 Å³
The response gave no U.

U by element, polymorph S5. The U used comes from the state before the last search, as the mean over that element's sites, and the last column is how far it moves when recalculated in that search's lowest state
element  U used (eV)  from                           change (eV)
Sm       4.0          not calculated: a trial value  no usable value

Occupation-matrix control in r²SCAN+U, polymorph S5, Sm with 5 electrons: 38 of 38 starts converged (its two orbital bases give 37 distinct high-spin fillings), and the lowest 10 are listed.

start                                           above lowest (eV an ion)  gap (eV)  moments (μB)
↑ x3 y3 z3 x(y2-z2) y(z2-x2), ↓ none            0.0000                    0.00      Sm |m| 5.30 to 5.45
↑ x3 y3 z3 y(z2-x2) xyz, ↓ none                 0.0012                    0.00      Sm |m| 5.30 to 5.46
↑ x3 z3 y(z2-x2) z(x2-y2) xyz, ↓ none           0.0024                    0.00      Sm |m| 5.30 to 5.46
↑ x3 y3 z3 x(y2-z2) xyz, ↓ none                 0.0030                    0.00      Sm |m| 5.30 to 5.46
↑ z3 x(y2-z2) y(z2-x2) z(x2-y2) xyz, ↓ none     0.0034                    0.00      Sm |m| 5.30 to 5.46
↑ y3 z3 x(y2-z2) z(x2-y2) xyz, ↓ none           0.0036                    0.00      Sm |m| 5.29 to 5.45
↑ x3 y3 z3 y(z2-x2) z(x2-y2), ↓ none            0.0038                    0.00      Sm |m| 5.30 to 5.44
↑ x3 z3 x(y2-z2) y(z2-x2) z(x2-y2) xyz, ↓ none  0.0039                    0.00      Sm |m| 5.30 to 5.45
↑ x3 y3 z3 x(y2-z2) z(x2-y2), ↓ none            0.0042                    0.00      Sm |m| 5.29 to 5.45
↑ xz2 z(x2-y2) xyz x(x2-3y2) y(3x2-y2), ↓ none  0.0043                    0.00      Sm |m| 5.30 to 5.46

The routes to the ground state at that U, polymorph S5. Each is named for its start, which the run is free to leave. The fillings tried have the nominal charge's count of electrons, or one within an electron of it. Where none of them beat the state that the search began with, an element's lowest filling is that state's
route                          E (eV)         gap (eV)  moments (μB)
lowest of all                  -206543.75589  0.0       Sm +5.30,+5.30,+5.30,+5.30,+5.45,-5.30,-5.30,+5.45
each element's lowest filling  -206543.72754  0.0       Sm +5.30,+5.30,+5.30,+5.30,+5.46,+5.32,+5.32,+5.46
Our code's search              -206530.80454  0.0       Sm -1.24,-1.24,+5.41,+5.41,-3.40,-0.96,-0.96,-3.40
U-ramping                      not converged            none

Unlike fillings after relaxation of the cell and atoms in r²SCAN+U+D4, polymorph S5. The spin orders are calculated on filling 2
state      atoms  volume (Å³ an atom)  space group  E (eV)         gap (eV)  moments (μB)
filling 1  36     30.294               P-1          -206547.76205  0.0       Sm +5.28,+5.28,+5.27,+5.28,+5.49,+5.34,+5.34,+5.49
filling 2  36     30.301               P1           -206547.76552  0.0       Sm +5.27,+5.28,+5.27,+5.28,+5.47,+5.36,+5.35,+5.49
filling 3  36     30.016               P1           -206543.10773  0.0       Sm +5.29,+5.34,+1.00,+5.27,+5.51,+0.99,+5.33,+5.46

The same in HSE06+D4, polymorph S5
state      E (eV)         gap (eV)  moments (μB)
filling 2  -206222.14893  0.0       Sm +5.25,+5.26,+5.24,+5.27,+5.47,+5.32,+5.31,+5.48

The primitive cell to which the supercells and wavevectors below refer, and its spins, polymorph S5
a =   7.6393  -0.0212   0.0776  (Å; length 7.640)
b =   0.0378   8.2211   0.0193  (Å; length 8.221)
c =   0.8052   1.9481  17.3814  (Å; length 17.509)
element  fractional position   moment (μB)
Sm       0.3394 0.6522 0.3952  +5.27
Sm       0.6611 0.3476 0.6052  +5.28
Sm       0.6609 0.8497 0.6088  +5.27
Sm       0.3404 0.1511 0.3910  +5.28
Sm       0.5543 0.9598 0.1394  +5.47
Sm       0.5797 0.4590 0.1530  +5.36
Sm       0.4209 0.5417 0.8465  +5.35
Sm       0.4459 0.0407 0.8612  +5.49

The order that is called the lowest from here on, polymorph S5
dddddddduuuuuuuu in 101/010/002

Heisenberg fit, E = −Σ J s·s′ over pairs of unit spins within 7.0 Å, polymorph S5: 37 orders, rms energy 18.136 meV, rms miss of an order that is left out 7.256 meV
pair   distance (Å)  pairs a cell  J (meV)         error (meV)
Sm–Sm  4.09–4.10     4             1.342           0.432
Sm–Sm  4.13–4.15     4             1.353           0.423
Sm–Sm  4.88–4.89     2             0.514           0.537
Sm–Sm  4.94–4.96     3             0.124           0.437
Sm–Sm  4.97–4.97     1             not determined
Sm–Sm  5.01–5.01     2             0.564           0.501
Sm–Sm  5.03–5.05     2             not determined
Sm–Sm  5.05–5.05     1             not determined
Sm–Sm  5.08–5.08     2             0.755           0.472
Sm–Sm  5.53–5.54     1             not determined
Sm–Sm  6.52–6.53     2             not determined
Sm–Sm  6.54–6.54     1             not determined
Sm–Sm  6.58–6.60     2             not determined
Sm–Sm  6.62–6.62     1             not determined
Sm–Sm  6.71–6.72     2             not determined

No Monte Carlo for polymorph S5, as the fit doesn't determine the couplings: it misses an order that is left out by over two fifths of the rms energy
range of the orders' energies, a spin, over k_B (K): 50.1

The lowest order after its own relaxation in r²SCAN+U+D4, polymorph S5. A supercell has its own k-mesh, so this energy doesn't compare with the primitive cell's
state         atoms  volume (Å³ an atom)  space group  E (eV)         gap (eV)  moments (μB)
lowest order  72     30.177               P1           -413095.57591  0.0       Sm |m| 5.25 to 5.46

The calculations on polymorph S5 stopped here
The hybrid's relaxation didn't end.

### Limits

An order is the lowest only among the collinear ones that were tried, and on the one state of the open shells that they started from. Any temperature is for classical spins with fitted couplings. For an open f shell that isn't half filled, those leave out the shell's large anisotropy, and the temperature is no prediction.

## Charges and bonding of Sm4Au3Br11 in polymorph S5

It is one ordered structure, in space group P-1.

Bader's analysis divides space at the surfaces across which the electron density has no gradient, so that each nucleus has a basin. The basins were found in the density of all electrons, rebuilt from the projector-augmented waves, with the weights of Yu and Trinkle in critic2. The smooth valence density was then added up in them, since a grid can't resolve the cusps at the nuclei.

The cell has 36 atoms, and these vectors in Å, which fix the axes x, y and z and all fractional coordinates: a₁ = (7.5157, 0.0000, 0.0000); a₂ = (0.0599, 8.2074, 0.0000); a₃ = (0.6229, 1.9076, 17.1738). The density is that of r²SCAN+rVV10 in VASP at 600 eV, on a 3×3×2 mesh of k-points, and is tabulated on a grid of 108×120×250 points. No Hubbard U is added. The spins are in the lowest collinear order that was found for a cell of 36 atoms, with all parallel.

```
       N       E                     dE             d eps       ncg     rms          rms(c)
DAV:   1    -0.931883240884E+03   -0.93188E+03   -0.37730E-03 16245   0.119E-01    0.862E-01
DAV:   2    -0.931886146542E+03   -0.29057E-02   -0.46979E-02 15705   0.494E-01    0.228E+00
DAV:   3    -0.931881527464E+03    0.46191E-02   -0.17914E-02 15375   0.364E-01    0.471E-01
DAV:   4    -0.931882598785E+03   -0.10713E-02   -0.10302E-03 15450   0.118E-01    0.137E-01
DAV:   5    -0.931882732532E+03   -0.13375E-03   -0.67297E-05 12555   0.374E-02    0.806E-02
DAV:   6    -0.931882746367E+03   -0.13835E-04   -0.14917E-05  8220   0.235E-02    0.868E-02
DAV:   7    -0.931882750884E+03   -0.45169E-05   -0.14558E-05  7755   0.246E-02
   1 F= -.93188275E+03 E0= -.93178964E+03  d E =-.186212E+00  mag=    43.3031
```

This is critic2's table, with the atoms in order of atomic number. Volumes are in bohr³, each of 0.14818 Å³. The last column has the valence electrons in each basin, and the columns cp, ncp and mult, which label the sites, aren't used. Nor are Pop and Lap, the sums of the whole density and its Laplacian, which the cusps spoil.

```
* Integrated atomic properties
# Integrable properties 1 to 4
# Id   cp   ncp   Name  Z   mult     Volume            Pop             Lap          electrons
  1    1    1      Br   35  --   2.48225199E+02  3.44031691E+01  1.00542576E-02  7.69121286E+00
  2    2    2      Br   35  --   2.45532814E+02  3.43800495E+01  1.29275339E-01  7.69265739E+00
  3    3    3      Br   35  --   2.11607867E+02  3.42287104E+01 -4.55313040E-01  7.51212124E+00
  4    4    3      Br   35  --   2.11607867E+02  3.42287104E+01 -4.55313040E-01  7.51212124E+00
  5    5    4      Br   35  --   2.20372964E+02  3.78351350E+01 -9.06280587E-01  7.61941404E+00
  6    6    4      Br   35  --   2.20372964E+02  3.78351350E+01 -9.06280586E-01  7.61941404E+00
  7    7    5      Br   35  --   2.14237551E+02  3.41535430E+01 -1.08910651E+00  7.65658193E+00
  8    8    5      Br   35  --   2.14237551E+02  3.41535430E+01 -1.08910651E+00  7.65658193E+00
  9    9    6      Br   35  --   2.25631946E+02  3.87237539E+01  1.81015384E-01  7.50214331E+00
  10   10   6      Br   35  --   2.25631946E+02  3.87237539E+01  1.81015384E-01  7.50214331E+00
  11   11   7      Br   35  --   2.42292076E+02  3.40727691E+01 -1.69994910E+00  7.62707218E+00
  12   12   7      Br   35  --   2.42292076E+02  3.40727691E+01 -1.69994910E+00  7.62707218E+00
  13   13   8      Br   35  --   2.65733631E+02  3.41865731E+01  1.10518454E+00  7.67816968E+00
  14   14   9      Br   35  --   2.24222048E+02  3.55283701E+01  1.20034940E+00  7.68347561E+00
  15   15   10     Br   35  --   2.67785614E+02  3.46105423E+01  3.63419702E-01  7.67833345E+00
  16   16   11     Br   35  --   2.26776789E+02  3.43853484E+01 -8.23483719E-02  7.69249357E+00
  17   17   1      Br   35  --   2.48225199E+02  3.44031691E+01  1.00542570E-02  7.69121286E+00
  18   18   2      Br   35  --   2.45532814E+02  3.43800495E+01  1.29275339E-01  7.69265739E+00
  19   19   10     Br   35  --   2.67785614E+02  3.46105423E+01  3.63419702E-01  7.67833345E+00
  20   20   11     Br   35  --   2.26776789E+02  3.43853484E+01 -8.23483719E-02  7.69249357E+00
  21   21   8      Br   35  --   2.65733631E+02  3.41865731E+01  1.10518453E+00  7.67816968E+00
  22   22   9      Br   35  --   2.24222048E+02  3.55283701E+01  1.20034939E+00  7.68347561E+00
  23   23   12     Sm   62  --   1.31972447E+02  5.73477369E+01  4.69122107E-01  1.41611336E+01
  24   24   12     Sm   62  --   1.31972447E+02  5.73477369E+01  4.69122106E-01  1.41611336E+01
  25   25   13     Sm   62  --   1.30702530E+02  5.76226627E+01 -2.42652660E-01  1.41614706E+01
  26   26   13     Sm   62  --   1.30702530E+02  5.76226627E+01 -2.42652660E-01  1.41614706E+01
  27   27   14     Sm   62  --   1.27137636E+02  5.92314496E+01  6.54496575E-01  1.42369800E+01
  28   28   15     Sm   62  --   1.21865749E+02  5.83300837E+01 -1.51380309E+00  1.42560946E+01
  29   29   15     Sm   62  --   1.21865749E+02  5.83300837E+01 -1.51380309E+00  1.42560946E+01
  30   30   14     Sm   62  --   1.27137636E+02  5.92314496E+01  6.54496575E-01  1.42369800E+01
  31   31   16     Au   79  --   1.50308316E+02  7.38228484E+01  3.55607604E+00  1.90807157E+01
  32   32   17     Au   79  --   1.56373495E+02  7.27097224E+01 -4.69167098E-01  1.91103307E+01
  33   33   18     Au   79  --   1.63663611E+02  1.01113040E+02 -1.21037287E+00  1.89595991E+01
  34   34   16     Au   79  --   1.50308316E+02  7.38228484E+01  3.55607604E+00  1.90807157E+01
  35   35   17     Au   79  --   1.56373495E+02  7.27097224E+01 -4.69167098E-01  1.91103307E+01
  36   36   18     Au   79  --   1.63663611E+02  1.01113040E+02 -1.21037287E+00  1.89595991E+01
------------------------------------------------------------------------------------------------
  Sum                            7.14888456E+03  1.73337102E+03 -2.10564899E-11  3.95999999E+02
```

critic2 took 6.9 s, reading the grids included, with 16 threads (AMD EPYC).

The basins hold 396.000 of the cell's 396 valence electrons, and fill 1059.36 of its 1059.36 Å³. An atom's charge is the valence count that the calculation gives it, less the electrons N in its basin. Its radius is that of a sphere of the basin's volume.

The moments are sums of VASP's spin density in soft-edged spheres round the atoms, as large as can be without overlapping (radii Sm 1.30 Å). They miss the spin between the spheres, so they can lie below VASP's projected moments.

| Site | Atoms | Fractional position | Valence | N | Charge (e) | Volume (Å³) | Radius (Å) | Moment in a sphere (μB) |
| --- | --- | --- | --- | --- | --- | --- | --- | --- |
| Sm1 | 2 | 0.329 0.653 0.396 | 16 | 14.161 | +1.839 | 19.56 | 1.67 | +5.33, +5.33 |
| Sm2 | 2 | 0.670 0.848 0.611 | 16 | 14.162 | +1.838 | 19.37 | 1.67 | +5.33, +5.33 |
| Sm3 | 2 | 0.550 0.957 0.140 | 16 | 14.237 | +1.763 | 18.84 | 1.65 | +5.42, +5.42 |
| Sm4 | 2 | 0.572 0.455 0.156 | 16 | 14.256 | +1.744 | 18.06 | 1.63 | +5.37, +5.37 |
| Au1 | 2 | 0.303 0.364 0.013 | 19 | 19.081 | -0.081 | 22.27 | 1.75 | +0.02, +0.02 |
| Au2 | 2 | 0.348 0.685 0.014 | 19 | 19.110 | -0.110 | 23.17 | 1.77 | +0.02, +0.02 |
| Au3 | 2 | 0.955 0.391 0.056 | 19 | 18.960 | +0.040 | 24.25 | 1.80 | 0.00, 0.00 |
| Br1 | 2 | 0.302 0.878 0.520 | 7 | 7.691 | -0.691 | 36.78 | 2.06 | -0.04, -0.04 |
| Br2 | 2 | 0.303 0.368 0.518 | 7 | 7.693 | -0.693 | 36.38 | 2.06 | -0.03, -0.03 |
| Br3 | 2 | 0.257 0.008 0.018 | 7 | 7.512 | -0.512 | 31.36 | 1.96 | 0.00, 0.00 |
| Br4 | 2 | 0.297 0.691 0.185 | 7 | 7.619 | -0.619 | 32.66 | 1.98 | -0.03, -0.03 |
| Br5 | 2 | 0.694 0.795 0.806 | 7 | 7.657 | -0.657 | 31.75 | 1.96 | -0.03, -0.03 |
| Br6 | 2 | 0.156 0.810 0.827 | 7 | 7.502 | -0.502 | 33.44 | 2.00 | -0.02, -0.02 |
| Br7 | 2 | 0.829 0.708 0.162 | 7 | 7.627 | -0.627 | 35.90 | 2.05 | -0.03, -0.03 |
| Br8 | 2 | 0.079 0.419 0.345 | 7 | 7.678 | -0.678 | 39.38 | 2.11 | -0.03, -0.03 |
| Br9 | 2 | 0.415 0.581 0.675 | 7 | 7.684 | -0.684 | 33.23 | 1.99 | -0.03, -0.03 |
| Br10 | 2 | 0.925 0.087 0.656 | 7 | 7.678 | -0.678 | 39.68 | 2.12 | -0.03, -0.03 |
| Br11 | 2 | 0.575 0.914 0.314 | 7 | 7.692 | -0.692 | 33.60 | 2.00 | -0.03, -0.03 |

For an error bar the charges were found again in r²SCAN with lighter settings: 500 eV, a 3×3×2 mesh, a grid of 90×100×216 points and no rVV10.

```
* Integrated atomic properties
# Integrable properties 1 to 4
# Id   cp   ncp   Name  Z   mult     Volume            Pop             Lap          electrons
  1    1    1      Br   35  --   2.48317528E+02  3.52929461E+01 -2.47513906E-01  7.69183088E+00
  2    2    2      Br   35  --   2.45637530E+02  3.60124762E+01  4.05659338E-01  7.69331416E+00
  3    3    3      Br   35  --   2.11566010E+02  3.87962538E+01 -2.68918979E+00  7.51379241E+00
  4    4    3      Br   35  --   2.11566010E+02  3.87962538E+01 -2.68918979E+00  7.51379241E+00
  5    5    4      Br   35  --   2.20419541E+02  3.70068707E+01  2.77458773E-01  7.61919683E+00
  6    6    4      Br   35  --   2.20419541E+02  3.70068707E+01  2.77458774E-01  7.61919683E+00
  7    7    5      Br   35  --   2.14155946E+02  3.39966496E+01  1.73765054E-01  7.65529406E+00
  8    8    5      Br   35  --   2.14155946E+02  3.39966496E+01  1.73765054E-01  7.65529406E+00
  9    9    6      Br   35  --   2.25569731E+02  3.60011156E+01 -4.57385729E+00  7.50277236E+00
  10   10   6      Br   35  --   2.25569731E+02  3.60011156E+01 -4.57385730E+00  7.50277236E+00
  11   11   7      Br   35  --   2.42103205E+02  3.43893277E+01 -9.61747929E-01  7.62723693E+00
  12   12   7      Br   35  --   2.42103205E+02  3.43893277E+01 -9.61747933E-01  7.62723693E+00
  13   13   8      Br   35  --   2.65503591E+02  3.43501445E+01  5.08217968E+00  7.67899493E+00
  14   14   9      Br   35  --   2.24279899E+02  3.47748116E+01 -4.64798351E-01  7.68414842E+00
  15   15   10     Br   35  --   2.67508291E+02  3.42409483E+01  1.57627152E-01  7.67897712E+00
  16   16   11     Br   35  --   2.26852576E+02  3.41292029E+01  1.26349037E-01  7.69321160E+00
  17   17   1      Br   35  --   2.48317528E+02  3.52929461E+01 -2.47513906E-01  7.69183088E+00
  18   18   2      Br   35  --   2.45637530E+02  3.60124762E+01  4.05659351E-01  7.69331416E+00
  19   19   10     Br   35  --   2.67508291E+02  3.42409483E+01  1.57627151E-01  7.67897712E+00
  20   20   11     Br   35  --   2.26852576E+02  3.41292029E+01  1.26349037E-01  7.69321160E+00
  21   21   8      Br   35  --   2.65503591E+02  3.43501445E+01  5.08217967E+00  7.67899493E+00
  22   22   9      Br   35  --   2.24279899E+02  3.47748116E+01 -4.64798350E-01  7.68414842E+00
  23   23   12     Sm   62  --   1.32134781E+02  5.44040866E+01 -4.00093355E-02  1.41608736E+01
  24   24   12     Sm   62  --   1.32134781E+02  5.44040866E+01 -4.00093351E-02  1.41608736E+01
  25   25   13     Sm   62  --   1.30940293E+02  6.09489585E+01  3.22728882E-01  1.41620294E+01
  26   26   13     Sm   62  --   1.30940293E+02  6.09489585E+01  3.22728882E-01  1.41620294E+01
  27   27   14     Sm   62  --   1.27342576E+02  5.55470342E+01 -5.62155028E-01  1.42351229E+01
  28   28   15     Sm   62  --   1.22197904E+02  5.46110484E+01  1.61479716E+00  1.42596210E+01
  29   29   15     Sm   62  --   1.22197904E+02  5.46110484E+01  1.61479716E+00  1.42596210E+01
  30   30   14     Sm   62  --   1.27342576E+02  5.55470342E+01 -5.62155028E-01  1.42351229E+01
  31   31   16     Au   79  --   1.50148097E+02  7.52786894E+01  4.97106741E+00  1.90781841E+01
  32   32   17     Au   79  --   1.56267076E+02  7.27494097E+01 -2.54331207E+00  1.91067995E+01
  33   33   18     Au   79  --   1.63497707E+02  1.55563174E+02 -1.04904877E+00  1.89586044E+01
  34   34   16     Au   79  --   1.50148097E+02  7.52786894E+01  4.97106741E+00  1.90781841E+01
  35   35   17     Au   79  --   1.56267076E+02  7.27494097E+01 -2.54331207E+00  1.91067995E+01
  36   36   18     Au   79  --   1.63497707E+02  1.55563174E+02 -1.04904877E+00  1.89586044E+01
------------------------------------------------------------------------------------------------
  Sum                            7.14888456E+03  1.83618630E+03  8.44457837E-12  3.96000009E+02
```

critic2 took 8.2 s, reading the grids included, with 16 threads (AMD EPYC).

The error bar is the size of the change in each element's mean. It covers the settings, but neither the functional nor the choice of how to divide space. The runs have the same k-points, so it doesn't cover those either.

| Element | First run (e) | Lighter settings (e) | ± |
| --- | --- | --- | --- |
| Sm | +1.796 | +1.796 | 0.000 |
| Au | -0.050 | -0.048 | 0.002 |
| Br | -0.639 | -0.640 | 0.000 |

Hirshfeld's rule divides space otherwise. It shares the density at each point among the atoms in proportion to their free, neutral densities, and usually gives smaller charges. Here it was applied to the smooth valence density of the first run.

```
* Integrated atomic properties
# Integrable properties 1 to 4
# Id   cp   ncp   Name  Z   mult     Volume            Pop             Lap          electrons
  1    1    1      Br   35  --   1.97551508E+02  3.38563841E+01 -1.11855059E+00  7.16015240E+00
  2    2    2      Br   35  --   1.95735811E+02  3.38320718E+01 -1.12118030E+00  7.16074573E+00
  3    3    3      Br   35  --   1.84407478E+02  3.38184434E+01 -6.90658307E-01  7.11551853E+00
  4    4    3      Br   35  --   1.84407478E+02  3.38184434E+01 -6.90658307E-01  7.11551853E+00
  5    5    4      Br   35  --   1.85019223E+02  3.73311016E+01 -9.62868809E-01  7.13156182E+00
  6    6    4      Br   35  --   1.85019223E+02  3.73311016E+01 -9.62868809E-01  7.13156182E+00
  7    7    5      Br   35  --   1.78555920E+02  3.36272525E+01 -1.03370571E+00  7.14734513E+00
  8    8    5      Br   35  --   1.78555920E+02  3.36272525E+01 -1.03370571E+00  7.14734513E+00
  9    9    6      Br   35  --   1.94172663E+02  3.82973646E+01 -6.98030868E-01  7.09045542E+00
  10   10   6      Br   35  --   1.94172663E+02  3.82973646E+01 -6.98030868E-01  7.09045542E+00
  11   11   7      Br   35  --   2.04810059E+02  3.36096037E+01 -8.69024912E-01  7.17833116E+00
  12   12   7      Br   35  --   2.04810059E+02  3.36096037E+01 -8.69024912E-01  7.17833116E+00
  13   13   8      Br   35  --   2.16953435E+02  3.37122879E+01 -9.35946623E-01  7.21709336E+00
  14   14   9      Br   35  --   1.84206297E+02  3.49694034E+01 -1.13430255E+00  7.14265418E+00
  15   15   10     Br   35  --   2.19425334E+02  3.41398382E+01 -9.24373541E-01  7.22061629E+00
  16   16   11     Br   35  --   1.86471064E+02  3.38312975E+01 -1.13075494E+00  7.15532323E+00
  17   17   1      Br   35  --   1.97551508E+02  3.38563841E+01 -1.11855059E+00  7.16015240E+00
  18   18   2      Br   35  --   1.95735811E+02  3.38320718E+01 -1.12118030E+00  7.16074573E+00
  19   19   10     Br   35  --   2.19425334E+02  3.41398382E+01 -9.24373541E-01  7.22061629E+00
  20   20   11     Br   35  --   1.86471064E+02  3.38312975E+01 -1.13075494E+00  7.15532323E+00
  21   21   8      Br   35  --   2.16953435E+02  3.37122879E+01 -9.35946623E-01  7.21709336E+00
  22   22   9      Br   35  --   1.84206297E+02  3.49694034E+01 -1.13430255E+00  7.14265418E+00
  23   23   12     Sm   62  --   2.60414677E+02  5.87930082E+01  2.93822140E+00  1.55641892E+01
  24   24   12     Sm   62  --   2.60414677E+02  5.87930082E+01  2.93822140E+00  1.55641892E+01
  25   25   13     Sm   62  --   2.57376007E+02  5.90764470E+01  2.95762597E+00  1.55726888E+01
  26   26   13     Sm   62  --   2.57376007E+02  5.90764470E+01  2.95762597E+00  1.55726888E+01
  27   27   14     Sm   62  --   2.34553732E+02  6.06996299E+01  3.07714748E+00  1.56619777E+01
  28   28   15     Sm   62  --   2.19666418E+02  5.98227680E+01  3.26552163E+00  1.57073501E+01
  29   29   15     Sm   62  --   2.19666418E+02  5.98227680E+01  3.26552163E+00  1.57073501E+01
  30   30   14     Sm   62  --   2.34553732E+02  6.06996299E+01  3.07714748E+00  1.56619777E+01
  31   31   16     Au   79  --   1.45433472E+02  7.36694981E+01 -5.77313585E-01  1.89288425E+01
  32   32   17     Au   79  --   1.46959732E+02  7.25141857E+01 -7.29898285E-01  1.89156569E+01
  33   33   18     Au   79  --   1.62729451E+02  1.01084922E+02 -3.11907454E-01  1.89294973E+01
  34   34   16     Au   79  --   1.45433472E+02  7.36694981E+01 -5.77313585E-01  1.89288425E+01
  35   35   17     Au   79  --   1.46959732E+02  7.25141857E+01 -7.29898285E-01  1.89156569E+01
  36   36   18     Au   79  --   1.62729451E+02  1.01084922E+02 -3.11907458E-01  1.89294973E+01
------------------------------------------------------------------------------------------------
  Sum                            7.14888456E+03  1.73337102E+03 -6.38064046E-10  3.95999999E+02
```

critic2 took 10.6 s, reading the grids included, with 16 threads (AMD EPYC).

| Element | Valence | Mean N | Hirshfeld charge (e) | Bader charge (e) |
| --- | --- | --- | --- | --- |
| Sm | 16 | 15.627 | +0.373 | +1.796 |
| Au | 19 | 18.925 | +0.075 | -0.050 |
| Br | 7 | 7.156 | -0.156 | -0.639 |

The nominal charges are oxidation states that were assumed with the composition, and not calculated, so they need not be this structure's. Against them the mean Bader charges are Sm +1.80 for +2 (90%), Au -0.05 for +1 (the opposite sign) and Br -0.64 for -1 (64%).

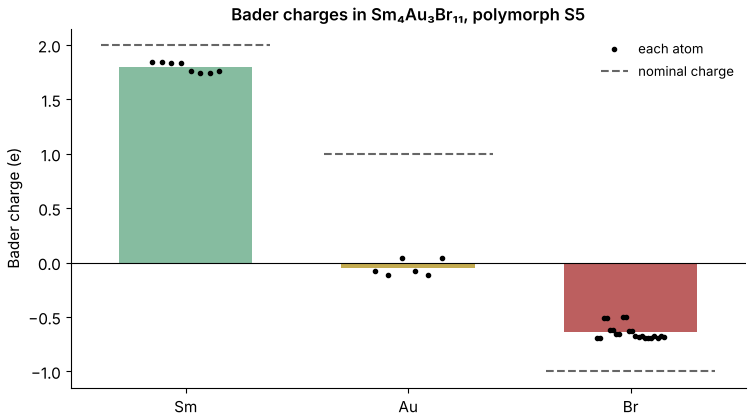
The Bader charge of each atom (dots) and each element's mean (bars), with the assumed nominal charges (dashed).

Neighbours are pairs with no third atom in the sphere that they span, and within 1.2 times either atom's nearest distance, with each distance scaled by the two covalent radii. A contact with under a fifth of the density of the densest one between the same elements is left out, as is one whose line dips twice. Along each pair's straight line the density of all electrons was interpolated, and its least value found. That lies close to the bond critical point of an unbent bond. It is low where closed shells touch, and higher where electrons are shared. Its place divides the distance into two radii.

| Pair | Distance (Å) | In the cell | Least density (e/Å³) | First radius (Å) | Second radius (Å) |
| --- | --- | --- | --- | --- | --- |
| Au3–Au3 | 2.558 | 1 | 0.549 | 1.28 | 1.28 |
| Au1–Au2 | 2.661 | 2 | 0.440 | 1.33 | 1.33 |
| Au1–Au2 | 2.685 | 2 | 0.415 | 1.34 | 1.34 |
| Au1–Au3 | 2.706 | 2 | 0.390 | 1.35 | 1.35 |
| Au2–Au3 | 2.716 | 2 | 0.379 | 1.36 | 1.36 |
| Au1–Au3 | 2.967 | 2 | 0.249 | 1.48 | 1.48 |
| Au3–Br6 | 2.582 | 2 | 0.450 | 1.27 | 1.32 |
| Au2–Br3 | 2.743 | 2 | 0.331 | 1.34 | 1.40 |
| Au1–Br3 | 2.933 | 2 | 0.223 | 1.44 | 1.50 |
| Au2–Br4 | 2.978 | 2 | 0.213 | 1.46 | 1.52 |
| Sm4–Br7 | 2.863 | 2 | 0.275 | 1.37 | 1.49 |
| Sm4–Br5 | 2.877 | 2 | 0.266 | 1.38 | 1.50 |
| Sm4–Br4 | 2.890 | 2 | 0.262 | 1.39 | 1.50 |
| Sm4–Br9 | 2.896 | 2 | 0.262 | 1.39 | 1.51 |
| Sm3–Br7 | 2.921 | 2 | 0.249 | 1.40 | 1.52 |
| Sm1–Br8 | 2.925 | 2 | 0.249 | 1.40 | 1.52 |
| Sm3–Br4 | 2.930 | 2 | 0.241 | 1.41 | 1.52 |
| Sm3–Br5 | 2.931 | 2 | 0.241 | 1.41 | 1.52 |
| Sm1–Br10 | 2.934 | 2 | 0.246 | 1.41 | 1.53 |
| Sm2–Br8 | 2.934 | 2 | 0.247 | 1.41 | 1.53 |
| Sm2–Br10 | 2.941 | 2 | 0.244 | 1.41 | 1.53 |
| Sm4–Br6 | 2.966 | 2 | 0.223 | 1.42 | 1.54 |
| Sm1–Br1 | 2.978 | 2 | 0.224 | 1.43 | 1.55 |
| Sm1–Br2 | 2.985 | 2 | 0.219 | 1.43 | 1.55 |
| Sm3–Br11 | 3.000 | 2 | 0.210 | 1.44 | 1.56 |
| Sm2–Br2 | 3.001 | 2 | 0.211 | 1.44 | 1.56 |
| Sm2–Br9 | 3.010 | 2 | 0.203 | 1.44 | 1.57 |
| Sm2–Br1 | 3.012 | 2 | 0.207 | 1.45 | 1.57 |
| Sm1–Br9 | 3.031 | 2 | 0.193 | 1.45 | 1.58 |
| Sm3–Br3 | 3.032 | 2 | 0.191 | 1.43 | 1.61 |
| Sm1–Br11 | 3.033 | 2 | 0.194 | 1.46 | 1.58 |
| Sm2–Br11 | 3.035 | 2 | 0.194 | 1.46 | 1.58 |
| Sm3–Br6 | 3.042 | 2 | 0.191 | 1.46 | 1.58 |
| Sm3–Br3 | 3.101 | 2 | 0.166 | 1.49 | 1.61 |
| Sm1–Br2 | 3.181 | 2 | 0.145 | 1.50 | 1.69 |
| Sm2–Br1 | 3.224 | 2 | 0.130 | 1.52 | 1.71 |
| Sm2–Br5 | 3.368 | 2 | 0.091 | 1.58 | 1.79 |
| Sm4–Au1 | 3.252 | 2 | 0.133 | 1.53 | 1.72 |
| Sm4–Au2 | 3.306 | 2 | 0.127 | 1.55 | 1.75 |
| Sm4–Au3 | 3.377 | 2 | 0.103 | 1.59 | 1.79 |
| Sm4–Au1 | 3.396 | 2 | 0.101 | 1.60 | 1.80 |
| Sm4–Au2 | 3.420 | 2 | 0.098 | 1.61 | 1.81 |
| Sm3–Au2 | 3.664 | 2 | 0.065 | 1.72 | 1.94 |
| Sm3–Au2 | 3.802 | 2 | 0.053 | 1.79 | 2.02 |
| Sm1–Sm2 | 4.086 | 2 | 0.055 | 2.08 | 2.00 |
| Sm1–Sm2 | 4.125 | 2 | 0.057 | 2.06 | 2.06 |

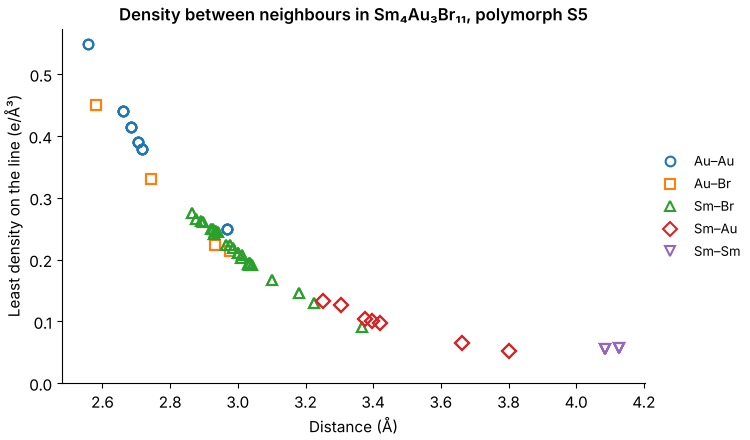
The least electron density on the straight line between each pair of neighbours, against their distance.

This is the density in e/Å³ along the densest contact of each pair of elements, against the share of the way from the first atom to the second.

| Share | Au–Au, 2.56 Å | Au–Br, 2.58 Å | Sm–Br, 2.86 Å | Sm–Au, 3.25 Å | Sm–Sm, 4.13 Å |
| --- | --- | --- | --- | --- | --- |
| 0.15 | 28.5 | 27.7 | 17.4 | 11.5 | 4.89 |
| 0.20 | 11.6 | 11.4 | 4.93 | 4.02 | 1.83 |
| 0.25 | 5.38 | 5.28 | 2.53 | 1.92 | 0.65 |
| 0.30 | 2.55 | 2.41 | 1.38 | 0.88 | 0.232 |
| 0.35 | 1.33 | 1.18 | 0.736 | 0.401 | 0.103 |
| 0.40 | 0.817 | 0.674 | 0.416 | 0.203 | 0.0676 |
| 0.45 | 0.606 | 0.485 | 0.292 | 0.139 | 0.0589 |
| 0.50 | 0.549 | 0.452 | 0.281 | 0.138 | 0.0573 |
| 0.55 | 0.606 | 0.514 | 0.346 | 0.183 | 0.0586 |
| 0.60 | 0.817 | 0.66 | 0.479 | 0.28 | 0.0669 |
| 0.65 | 1.33 | 0.896 | 0.699 | 0.485 | 0.101 |
| 0.70 | 2.55 | 1.25 | 1.03 | 0.957 | 0.225 |
| 0.75 | 5.38 | 1.9 | 1.52 | 2.14 | 0.625 |
| 0.80 | 11.6 | 4.39 | 2.86 | 5.31 | 1.73 |
| 0.85 | 28.5 | 18.1 | 10.9 | 13.5 | 4.48 |

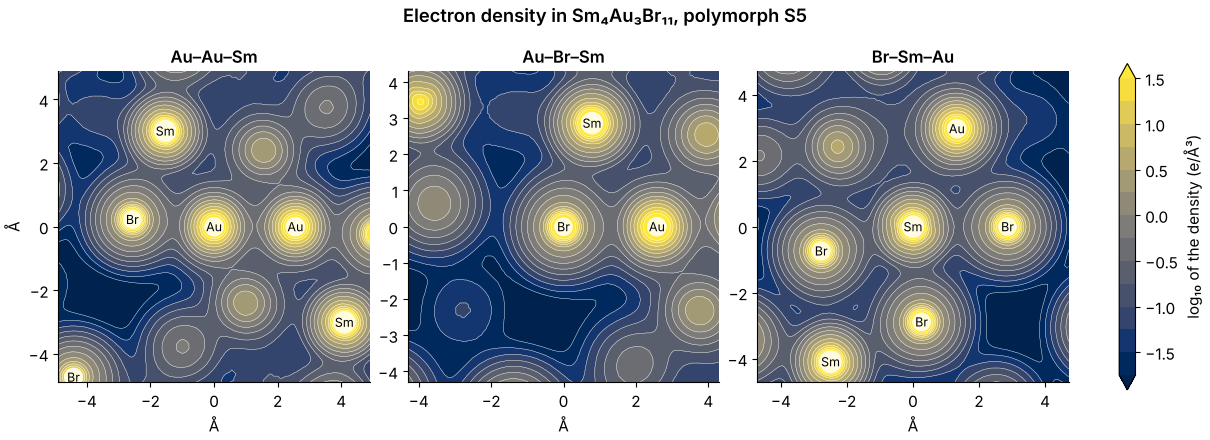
The density of all electrons in planes through Au–Au–Sm, Au–Br–Sm and Br–Sm–Au, with contours a quarter of a decade apart. Atoms within 0.35 Å of a plane are labelled.

The electron localisation function, ELF, is near 1 where electrons pair, 0.5 in a uniform gas, and near 0 between closed shells. It was found from the smooth valence orbitals, as the mean of the two spins', on a grid of 48×50×108 points, so it is only qualitative near a nucleus, and means nothing inside the cores. These are its values along the same lines.

| Share | Au–Au | Au–Br | Sm–Br | Sm–Au | Sm–Sm |
| --- | --- | --- | --- | --- | --- |
| 0.25 | 0.54 | 0.56 | 0.73 | 0.78 | 0.60 |
| 0.30 | 0.45 | 0.44 | 0.66 | 0.67 | 0.20 |
| 0.35 | 0.35 | 0.30 | 0.50 | 0.39 | 0.05 |
| 0.40 | 0.31 | 0.20 | 0.26 | 0.13 | 0.03 |
| 0.45 | 0.32 | 0.19 | 0.15 | 0.07 | 0.04 |
| 0.50 | 0.35 | 0.32 | 0.24 | 0.12 | 0.05 |
| 0.55 | 0.32 | 0.55 | 0.53 | 0.26 | 0.04 |
| 0.60 | 0.31 | 0.74 | 0.76 | 0.36 | 0.03 |
| 0.65 | 0.35 | 0.82 | 0.84 | 0.39 | 0.04 |
| 0.70 | 0.45 | 0.84 | 0.87 | 0.43 | 0.19 |
| 0.75 | 0.54 | 0.81 | 0.86 | 0.51 | 0.56 |

| Pair | Mean ELF where the density is least |
| --- | --- |
| Au–Au | 0.25 |
| Au–Br | 0.20 |
| Sm–Br | 0.14 |
| Sm–Au | 0.06 |
| Sm–Sm | 0.05 |

Its maxima above 0.6 that lie over 0.45 Å from every nucleus mark bonding pairs, lone pairs, or the closed outer shell of an anion or a cation. One this close to a heavy atom can lie inside its core. In a void with almost no density the function is unreliable. Those over 0.5 Å beyond the nearest atom's covalent radius aren't listed. This is the highest beside each site.

| Nearest site | ELF | Fractional position | Distance (Å) | Next nearest | Its distance (Å) |
| --- | --- | --- | --- | --- | --- |
| Br3 | 0.92 | 0.146 0.000 0.028 | 0.85 | Au2 | 3.02 |
| Br6 | 0.91 | 0.896 0.200 0.213 | 0.82 | Au3 | 3.00 |
| Br9 | 0.91 | 0.312 0.580 0.657 | 0.85 | Br8 | 2.94 |
| Br11 | 0.91 | 0.667 0.900 0.333 | 0.78 | Br10 | 3.09 |
| Br2 | 0.91 | 0.208 0.360 0.546 | 0.84 | Sm1 | 3.44 |
| Br1 | 0.91 | 0.792 0.120 0.454 | 0.83 | Br10 | 3.38 |
| Br4 | 0.90 | 0.188 0.700 0.176 | 0.84 | Br7 | 2.71 |
| Br8 | 0.90 | 0.938 0.560 0.704 | 0.85 | Br4 | 3.16 |
| Br5 | 0.90 | 0.208 0.200 0.176 | 0.81 | Br6 | 2.75 |
| Br10 | 0.90 | 0.938 0.080 0.704 | 0.83 | Br4 | 3.29 |
| Br7 | 0.90 | 0.917 0.720 0.130 | 0.85 | Br4 | 3.05 |
| Sm1 | 0.85 | 0.271 0.640 0.426 | 0.67 | Br2 | 2.62 |
| Sm2 | 0.85 | 0.646 0.920 0.630 | 0.72 | Br11 | 2.39 |
| Sm4 | 0.85 | 0.583 0.440 0.194 | 0.67 | Br9 | 2.24 |
| Sm3 | 0.84 | 0.375 0.000 0.843 | 0.76 | Br6 | 2.32 |
| Au1 | 0.64 | 0.646 0.600 0.991 | 0.49 | Au2 | 2.35 |
| Au3 | 0.64 | 0.083 0.580 0.963 | 0.48 | Au3 | 2.30 |
| Au2 | 0.63 | 0.312 0.740 0.009 | 0.52 | Br3 | 2.26 |

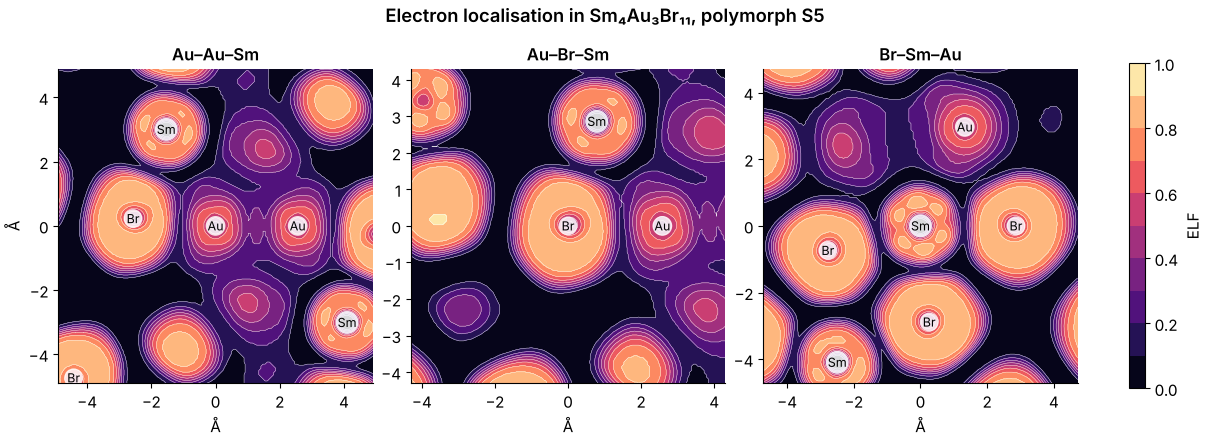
The electron localisation function of the valence electrons in planes through Au–Au–Sm, Au–Br–Sm and Br–Sm–Au. Atoms within 0.35 Å of a plane are labelled, and values inside their cores mean nothing. Any specks or ragged edges where the density is low are numerical noise.

VASP averages an electron's electrostatic energy in the smooth density over a small sphere round each nucleus. Between atoms of one element, a lower energy tends to bind the core electrons more tightly. It isn't a core level, which also feels exchange and correlation, and the true shape of the atom's own shells inside its sphere. So calculated core levels can split by more or less. These are VASP's values in eV, with the atoms in order of atomic number.

```
 average (electrostatic) potential at core
       1 -66.9579       2 -66.9546       3 -68.2416       4 -68.2416       5 -67.6419
       6 -67.6419       7 -67.6166       8 -67.6166       9 -68.0403      10 -68.0403
      11 -67.3187      12 -67.3187      13 -66.5559      14 -67.3354      15 -66.5251
      16 -67.2110      17 -66.9579      18 -66.9546      19 -66.5251      20 -67.2110
      21 -66.5559      22 -67.3354      23 -97.3464      24 -97.3464      25 -97.3609
      26 -97.3609      27 -97.1498      28 -97.2549      29 -97.2549      30 -97.1498
      31 -96.7960      32 -96.8798      33 -96.6502      34 -96.7960      35 -96.8798
      36 -96.6502
```

| Site | Energy at the core (eV) | Below the element's mean (eV) | Madelung potential of the Bader charges (V) | Of the nominal charges (V) |
| --- | --- | --- | --- | --- |
| Sm1 | -97.346 | +0.07 | -12.84 | -24.60 |
| Sm2 | -97.361 | +0.08 | -12.84 | -24.40 |
| Sm3 | -97.150 | -0.13 | -10.56 | -6.49 |
| Sm4 | -97.255 | -0.02 | -9.92 | -2.85 |
| Au1 | -96.796 | +0.02 | +2.67 | +15.51 |
| Au2 | -96.880 | +0.10 | +3.24 | +14.66 |
| Au3 | -96.650 | -0.13 | -0.60 | +11.50 |
| Br1 | -66.958 | -0.35 | +5.28 | -4.45 |
| Br2 | -66.955 | -0.35 | +5.35 | -4.34 |
| Br3 | -68.242 | +0.93 | +4.89 | +21.48 |
| Br4 | -67.642 | +0.33 | +5.79 | +12.71 |
| Br5 | -67.617 | +0.31 | +6.37 | +12.06 |
| Br6 | -68.040 | +0.73 | +3.80 | +12.50 |
| Br7 | -67.319 | +0.01 | +5.00 | +13.46 |
| Br8 | -66.556 | -0.75 | +4.05 | -1.77 |
| Br9 | -67.335 | +0.03 | +6.08 | +1.49 |
| Br10 | -66.525 | -0.78 | +3.85 | -2.42 |
| Br11 | -67.211 | -0.10 | +5.85 | +1.15 |

The Madelung potentials are Ewald sums over point charges at the other nuclei. A higher one binds electrons more tightly, but it leaves out the atom's own charge and the shapes of its neighbours, so it need not follow small shifts. Their energy, E = ½ Σ qV, is -3.33 eV per atom with the Bader charges and -3.80 with the nominal ones.

## Vibrations at the zone centre, in DFT: polymorph S5 of Sm4Au3Br11

### The relaxed cell

A calculation with spin can converge on a state that isn't the lowest. No Hubbard U was used, and no other start of the spins was tried here. The relaxed cell has a net moment of 0.00 μB, with no atomic moment as large as 0.3 μB. An atom's moment is a sum in a sphere about it, so the atoms' needn't add up to the cell's.

Frequencies are curvatures of the energy at its minimum, and a low one moves a lot with a small error in the structure. So the cell and the atoms were relaxed again with the settings that give the forces: r²SCAN+rVV10 in our DFT code, with projector-augmented waves up to 500 eV and a mesh of 5×5×2 k-points through Γ. All the runs here are without spin–orbit coupling. Our DFT code's steps follow, between which the energy can also shift slightly as the basis follows the cell. The aim was forces under 0.004 eV/Å and stresses under 0.01 GPa.

| Step | Energy above the lowest (meV/atom) | Largest force component (eV/Å) | Pressure (GPa) |
| --- | --- | --- | --- |
| 1 | 73.425 | 2.1355 | -1.158 |
| 2 | 40.659 | 1.5645 | 1.406 |
| 3 | 10.747 | 0.6258 | 0.622 |
| 4 | 1.319 | 0.1627 | -0.012 |
| 5 | 0.345 | 0.1773 | 0.069 |
| 6 | 0.045 | 0.0302 | 0.021 |
| 7 | 0.008 | 0.0098 | 0.004 |
| 8 | 0.001 | 0.0027 | 0.000 |
| 9 | 0.000 | 0.0010 | 0.001 |

The volume went from 29.427 to 28.654 Å³ per atom. The total energy at rest is -5498.5587 eV per atom, which compares only with runs of the same build and settings. The space group is P-1 and the point group -1. The gap on this mesh is 0.74 eV. The primitive cell that it returned, averaged over that symmetry, has these vectors, as rows in Å. They fix the Cartesian axes x, y and z of every tensor below:

```
 7.5988  -0.1323   0.0194
-0.0839   8.1754   0.0139
 0.6406   1.9181  16.6129
```

| Atom | Fractional coordinates in the primitive cell | Moment (μB) |
| --- | --- | --- |
| Br1 | 0.31182 0.86721 0.51879 | 0.00 |
| Br2 | 0.31306 0.36533 0.51771 | 0.00 |
| Br3 | 0.21386 -0.00009 0.02580 | 0.00 |
| Br4 | 0.78614 1.00009 0.97420 | 0.00 |
| Br5 | 0.29840 0.69279 0.19630 | 0.00 |
| Br6 | 0.70160 0.30721 0.80370 | 0.00 |
| Br7 | 0.69193 0.81081 0.79904 | 0.00 |
| Br8 | 0.30807 0.18919 0.20096 | 0.00 |
| Br9 | 0.18762 0.80446 0.82525 | 0.00 |
| Br10 | 0.81238 0.19554 0.17475 | 0.00 |
| Br11 | 0.80196 0.72548 0.16473 | 0.00 |
| Br12 | 0.19804 0.27452 0.83527 | 0.00 |
| Br13 | 0.07809 0.40150 0.34896 | 0.00 |
| Br14 | 0.42001 0.57668 0.68027 | 0.00 |
| Br15 | 0.92506 0.09923 0.64933 | 0.00 |
| Br16 | 0.57339 0.91879 0.31632 | 0.00 |
| Br17 | 0.68818 0.13279 0.48121 | 0.00 |
| Br18 | 0.68694 0.63467 0.48229 | 0.00 |
| Br19 | 0.07494 0.90077 0.35067 | 0.00 |
| Br20 | 0.42661 0.08121 0.68368 | 0.00 |
| Br21 | 0.92191 0.59850 0.65104 | 0.00 |
| Br22 | 0.57999 0.42332 0.31973 | 0.00 |
| Sm1 | 0.33433 0.64964 0.38688 | 0.00 |
| Sm2 | 0.66567 0.35036 0.61312 | 0.00 |
| Sm3 | 0.66349 0.85268 0.61371 | 0.00 |
| Sm4 | 0.33651 0.14732 0.38629 | 0.00 |
| Sm5 | 0.53986 0.96422 0.11920 | 0.00 |
| Sm6 | 0.55421 0.46449 0.13779 | 0.00 |
| Sm7 | 0.44579 0.53551 0.86221 | 0.00 |
| Sm8 | 0.46014 0.03578 0.88080 | 0.00 |
| Au1 | 0.28301 0.36445 0.02074 | 0.00 |
| Au2 | 0.38035 0.70780 0.01114 | 0.00 |
| Au3 | 0.93367 0.39480 0.05556 | 0.00 |
| Au4 | 0.71699 0.63555 0.97926 | 0.00 |
| Au5 | 0.61965 0.29220 0.98886 | 0.00 |
| Au6 | 0.06633 0.60520 0.94444 | 0.00 |

The PAW data set of Sm is a trivalent one, with the 4f shell in the core. That fixes the shell's number of electrons, and leaves it with no bands and no magnetic moment in this calculation. So transitions from or to 4f levels are in none of the results, and nor is any coupling of those transitions to the vibrations.

The spins are collinear and all under 0.5 μB, with 0.0 μB in the cell: no atomic moment as large as 0.3 μB; the lowest order of the magnetic calculations needs a larger cell.

### Displaced cells and force constants

Each atom that symmetry doesn't relate to an earlier one was moved by 0.015 Å, in as many directions as its site's symmetry needs, and in both senses unless symmetry turns one into the other. That takes 108 cells, where there would be 216 without symmetry. Our DFT code returned these energies in eV (at zero smearing) and forces along x, y and z in eV/Å, with the shifts in Å:

```
at rest; energy -197948.114848
Br1 -0.00021 -0.00010 0.00025
Br2 0.00017 0.00014 0.00019
Br3 -0.00031 -0.00003 -0.00018
Br4 0.00031 0.00003 0.00018
Br5 -0.00023 -0.00003 0.00045
Br6 0.00023 0.00003 -0.00045
Br7 0.00013 0.00045 -0.00072
Br8 -0.00013 -0.00045 0.00072
Br9 0.00041 0.00102 -0.00065
Br10 -0.00041 -0.00102 0.00065
Br11 -0.00023 0.00011 -0.00038
Br12 0.00023 -0.00011 0.00038
Br13 0.00028 0.00001 0.00013
Br14 -0.00003 -0.00003 -0.00034
Br15 -0.00059 0.00002 -0.00016
Br16 0.00008 -0.00008 0.00018
Br17 0.00021 0.00010 -0.00025
Br18 -0.00017 -0.00014 -0.00019
Br19 0.00059 -0.00002 0.00016
Br20 -0.00008 0.00008 -0.00018
Br21 -0.00028 -0.00001 -0.00013
Br22 0.00003 0.00003 0.00034
Sm1 -0.00050 -0.00045 -0.00063
Sm2 0.00050 0.00045 0.00063
Sm3 0.00079 -0.00042 0.00037
Sm4 -0.00079 0.00042 -0.00037
Sm5 0.00020 -0.00031 0.00055
Sm6 0.00075 0.00005 -0.00030
Sm7 -0.00075 -0.00005 0.00030
Sm8 -0.00020 0.00031 -0.00055
Au1 -0.00002 0.00028 -0.00003
Au2 0.00096 -0.00022 -0.00039
Au3 -0.00011 -0.00065 0.00016
Au4 0.00002 -0.00028 0.00003
Au5 -0.00096 0.00022 0.00039
Au6 0.00011 0.00065 -0.00016

Br1 moved by 0.01500 -0.00026 0.00004; energy -197948.114462
Br1 -0.05139 0.00061 -0.00942
Br2 -0.00050 -0.00007 -0.00033
Br3 -0.00035 -0.00003 0.00000
Br4 0.00031 0.00004 0.00037
Br5 -0.00040 -0.00003 0.00085
Br6 0.00022 0.00005 -0.00006
Br7 -0.00026 0.00044 0.00045
Br8 -0.00027 -0.00045 0.00119
Br9 0.00040 0.00097 -0.00043
Br10 -0.00042 -0.00100 0.00080
Br11 -0.00003 0.00004 -0.00022
Br12 0.00024 -0.00007 0.00061
Br13 0.00014 -0.00008 0.00018
Br14 -0.00044 -0.00184 0.00213
Br15 0.00055 0.00073 -0.00073
Br16 0.00073 0.00001 -0.00332
Br17 0.00907 0.00963 -0.00210
Br18 0.00910 -0.00978 -0.00203
Br19 0.00804 0.00019 0.01694
Br20 -0.00070 0.00155 0.00184
Br21 0.00137 -0.00036 -0.00106
Br22 -0.00110 -0.00002 0.00081
Sm1 0.00585 -0.00539 -0.00359
Sm2 0.00177 0.00052 -0.00133
Sm3 0.01216 -0.00059 0.00354
Sm4 0.00523 0.00487 -0.00296
Sm5 0.00043 -0.00027 0.00038
Sm6 0.00084 0.00002 -0.00100
Sm7 -0.00066 -0.00002 -0.00046
Sm8 -0.00008 0.00023 -0.00124
Au1 -0.00003 0.00026 0.00000
Au2 0.00098 -0.00024 -0.00027
Au3 -0.00003 -0.00054 0.00010
Au4 0.00000 -0.00031 0.00007
Au5 -0.00094 0.00021 0.00051
Au6 0.00017 0.00074 -0.00024

Br1 moved by -0.01500 0.00026 -0.00004; energy -197948.114474
Br1 0.04983 -0.00079 0.00955
Br2 0.00083 0.00036 0.00069
Br3 -0.00026 -0.00003 -0.00035
Br4 0.00030 0.00002 -0.00001
Br5 -0.00006 -0.00004 0.00008
Br6 0.00024 0.00002 -0.00083
Br7 0.00051 0.00045 -0.00187
Br8 0.00001 -0.00044 0.00027
Br9 0.00043 0.00107 -0.00087
Br10 -0.00041 -0.00104 0.00052
Br11 -0.00042 0.00018 -0.00054
Br12 0.00021 -0.00015 0.00016
Br13 0.00045 0.00011 0.00006
Br14 0.00036 0.00178 -0.00281
Br15 -0.00176 -0.00066 0.00042
Br16 -0.00058 -0.00017 0.00366
Br17 -0.00843 -0.00919 0.00154
Br18 -0.00919 0.00924 0.00160
Br19 -0.00690 -0.00023 -0.01695
Br20 0.00052 -0.00139 -0.00221
Br21 -0.00196 0.00028 0.00082
Br22 0.00115 0.00008 -0.00012
Sm1 -0.00691 0.00451 0.00244
Sm2 -0.00074 0.00039 0.00260
Sm3 -0.00969 -0.00025 -0.00226
Sm4 -0.00686 -0.00406 0.00234
Sm5 -0.00002 -0.00036 0.00069
Sm6 0.00066 0.00008 0.00037
Sm7 -0.00083 -0.00008 0.00105
Sm8 -0.00033 0.00039 0.00013
Au1 0.00000 0.00030 -0.00006
Au2 0.00095 -0.00019 -0.00050
Au3 -0.00018 -0.00075 0.00022
Au4 0.00003 -0.00026 -0.00001
Au5 -0.00099 0.00022 0.00027
Au6 0.00004 0.00056 -0.00008

Br1 moved by -0.00015 0.01500 0.00003; energy -197948.114434
Br1 -0.00026 -0.05508 0.00164
Br2 0.00009 0.00742 0.00016
Br3 -0.00032 -0.00013 -0.00019
Br4 0.00032 0.00006 0.00016
Br5 -0.00029 -0.00022 0.00201
Br6 0.00023 0.00057 -0.00046
Br7 0.00012 0.00032 -0.00076
Br8 -0.00002 -0.00076 -0.00117
Br9 0.00044 0.00097 -0.00065
Br10 -0.00042 -0.00100 0.00074
Br11 -0.00023 0.00012 -0.00046
Br12 0.00020 0.00007 0.00035
Br13 0.00038 0.00340 0.00013
Br14 -0.00255 0.00440 -0.00692
Br15 -0.00131 0.00004 0.00033
Br16 0.00005 -0.00232 0.00029
Br17 0.00972 0.00665 -0.00085
Br18 -0.00953 0.00626 0.00036
Br19 0.00065 -0.00472 0.00015
Br20 0.00231 0.00410 0.00605
Br21 0.00070 0.00009 -0.00083
Br22 -0.00010 0.00327 0.00036
Sm1 -0.00235 0.01078 0.00901
Sm2 0.00055 -0.00349 0.00060
Sm3 0.00074 0.00612 0.00033
Sm4 0.00095 0.01274 -0.01038
Sm5 0.00014 0.00014 0.00055
Sm6 0.00075 -0.00040 -0.00029
Sm7 -0.00077 0.00006 0.00115
Sm8 -0.00021 0.00050 -0.00125
Au1 0.00005 0.00033 -0.00005
Au2 0.00091 -0.00025 -0.00043
Au3 -0.00013 -0.00065 0.00016
Au4 0.00003 -0.00027 -0.00001
Au5 -0.00097 0.00025 0.00036
Au6 0.00014 0.00063 -0.00018

Br1 moved by 0.00015 -0.01500 -0.00003; energy -197948.114437
Br1 -0.00074 0.05487 0.00023
Br2 0.00027 -0.00712 0.00020
Br3 -0.00029 0.00007 -0.00017
Br4 0.00030 0.00000 0.00019
Br5 -0.00017 0.00015 -0.00115
Br6 0.00024 -0.00051 -0.00045
Br7 0.00014 0.00057 -0.00070
Br8 -0.00024 -0.00014 0.00256
Br9 0.00039 0.00108 -0.00067
Br10 -0.00040 -0.00104 0.00056
Br11 -0.00022 0.00009 -0.00031
Br12 0.00025 -0.00029 0.00041
Br13 0.00017 -0.00337 0.00012
Br14 0.00254 -0.00450 0.00638
Br15 0.00010 -0.00003 -0.00064
Br16 0.00011 0.00216 0.00011
Br17 -0.00913 -0.00641 0.00032
Br18 0.00938 -0.00659 -0.00075
Br19 0.00056 0.00469 0.00020
Br20 -0.00242 -0.00391 -0.00629
Br21 -0.00127 -0.00009 0.00059
Br22 0.00018 -0.00321 0.00031
Sm1 0.00138 -0.01231 -0.01108
Sm2 0.00044 0.00440 0.00064
Sm3 0.00093 -0.00697 0.00045
Sm4 -0.00250 -0.01127 0.00884
Sm5 0.00026 -0.00076 0.00056
Sm6 0.00074 0.00050 -0.00029
Sm7 -0.00073 -0.00016 -0.00052
Sm8 -0.00020 0.00013 0.00017
Au1 -0.00008 0.00024 -0.00001
Au2 0.00101 -0.00018 -0.00034
Au3 -0.00009 -0.00065 0.00015
Au4 0.00000 -0.00029 0.00008
Au5 -0.00096 0.00018 0.00041
Au6 0.00007 0.00067 -0.00013

Br1 moved by 0.00057 0.00172 0.01489; energy -197948.114234
Br1 -0.01139 -0.00551 -0.08133
Br2 -0.00041 0.00102 -0.00292
Br3 -0.00036 -0.00006 0.00052
Br4 0.00029 -0.00001 0.00088
Br5 -0.00052 -0.00010 0.00234
Br6 0.00041 0.00019 0.00150
Br7 -0.00015 0.00037 0.00087
Br8 -0.00036 -0.00042 0.00219
Br9 0.00032 0.00079 -0.00020
Br10 -0.00051 -0.00139 0.00144
Br11 -0.00005 0.00052 0.00042
Br12 0.00021 0.00009 0.00119
Br13 0.00226 0.00048 -0.00029
Br14 0.00298 -0.00695 0.00737
Br15 -0.00080 0.00191 -0.00017
Br16 -0.00278 -0.00056 0.00667
Br17 -0.00022 0.00060 -0.00311
Br18 -0.00271 0.00078 -0.00283
Br19 0.01256 -0.00046 0.01653
Br20 0.00332 0.00752 0.00862
Br21 -0.00077 -0.00210 -0.00010
Br22 -0.00217 0.00043 0.00100
Sm1 -0.00033 0.01075 0.02348
Sm2 0.00036 0.00009 0.00373
Sm3 -0.00038 0.00012 0.00265
Sm4 -0.00009 -0.00846 0.02158
Sm5 0.00016 -0.00014 -0.00253
Sm6 0.00086 -0.00021 -0.00291
Sm7 -0.00050 -0.00070 -0.00321
Sm8 0.00006 0.00079 -0.00380
Au1 -0.00002 0.00023 0.00007
Au2 0.00106 -0.00023 0.00008
Au3 0.00016 -0.00025 -0.00022
Au4 0.00004 -0.00031 0.00016
Au5 -0.00089 0.00017 0.00080
Au6 0.00034 0.00102 -0.00045

Br1 moved by -0.00057 -0.00172 -0.01489; energy -197948.114217
Br1 0.01092 0.00563 0.08366
Br2 0.00073 -0.00073 0.00330
Br3 -0.00025 0.00000 -0.00087
Br4 0.00032 0.00008 -0.00052
Br5 0.00006 0.00004 -0.00143
Br6 0.00006 -0.00012 -0.00239
Br7 0.00041 0.00052 -0.00231
Br8 0.00009 -0.00047 -0.00073
Br9 0.00051 0.00125 -0.00112
Br10 -0.00032 -0.00066 -0.00013
Br11 -0.00040 -0.00030 -0.00119
Br12 0.00024 -0.00031 -0.00042
Br13 -0.00172 -0.00046 0.00055
Br14 -0.00295 0.00670 -0.00789
Br15 -0.00039 -0.00185 -0.00014
Br16 0.00301 0.00041 -0.00645
Br17 0.00054 -0.00046 0.00259
Br18 0.00231 -0.00102 0.00246
Br19 -0.01176 0.00045 -0.01668
Br20 -0.00335 -0.00712 -0.00872
Br21 0.00021 0.00204 -0.00015
Br22 0.00226 -0.00039 -0.00032
Sm1 -0.00060 -0.01283 -0.02592
Sm2 0.00062 0.00082 -0.00239
Sm3 0.00218 -0.00096 -0.00171
Sm4 -0.00146 0.01011 -0.02307
Sm5 0.00025 -0.00049 0.00362
Sm6 0.00065 0.00032 0.00231
Sm7 -0.00100 0.00059 0.00379
Sm8 -0.00047 -0.00016 0.00269
Au1 -0.00001 0.00034 -0.00013
Au2 0.00087 -0.00020 -0.00086
Au3 -0.00038 -0.00104 0.00053
Au4 -0.00001 -0.00026 -0.00009
Au5 -0.00104 0.00026 -0.00002
Au6 -0.00013 0.00028 0.00014

Br2 moved by 0.01500 -0.00026 0.00004; energy -197948.114477
Br1 -0.00088 -0.00032 -0.00030
Br2 -0.04980 0.00042 -0.00921
Br3 -0.00032 -0.00004 0.00003
Br4 0.00030 0.00001 0.00040
Br5 -0.00045 -0.00001 0.00094
Br6 -0.00010 0.00005 0.00064
Br7 0.00015 0.00042 -0.00034
Br8 -0.00029 -0.00046 0.00107
Br9 0.00037 0.00095 -0.00042
Br10 -0.00033 -0.00117 0.00087
Br11 -0.00013 0.00026 -0.00025
Br12 0.00026 -0.00006 0.00059
Br13 0.00757 0.00009 0.01682
Br14 -0.00069 0.00162 0.00198
Br15 0.00117 -0.00028 -0.00119
Br16 -0.00117 -0.00026 0.00064
Br17 0.00947 -0.00949 -0.00209
Br18 0.00860 0.00950 -0.00183
Br19 0.00048 -0.00014 0.00021
Br20 -0.00057 -0.00168 0.00221
Br21 0.00076 0.00079 -0.00061
Br22 0.00092 0.00014 -0.00349
Sm1 0.00570 0.00404 -0.00288
Sm2 0.01079 0.00048 0.00337
Sm3 0.00206 -0.00042 -0.00163
Sm4 0.00539 -0.00458 -0.00320
Sm5 0.00032 -0.00027 -0.00015
Sm6 0.00102 -0.00001 -0.00043
Sm7 -0.00066 -0.00017 -0.00042
Sm8 -0.00010 0.00042 -0.00127
Au1 -0.00002 0.00026 -0.00003
Au2 0.00098 -0.00021 -0.00031
Au3 -0.00001 -0.00055 0.00001
Au4 0.00002 -0.00029 0.00004
Au5 -0.00099 0.00019 0.00049
Au6 0.00018 0.00076 -0.00025

Br2 moved by -0.01500 0.00026 -0.00004; energy -197948.114477
Br1 0.00046 0.00012 0.00079
Br2 0.04901 -0.00011 0.00923
Br3 -0.00029 -0.00002 -0.00038
Br4 0.00031 0.00005 -0.00004
Br5 -0.00001 -0.00005 -0.00002
Br6 0.00056 0.00001 -0.00152
Br7 0.00011 0.00047 -0.00108
Br8 0.00003 -0.00043 0.00039
Br9 0.00045 0.00109 -0.00089
Br10 -0.00049 -0.00087 0.00045
Br11 -0.00032 -0.00004 -0.00051
Br12 0.00019 -0.00016 0.00019
Br13 -0.00705 -0.00006 -0.01689
Br14 0.00061 -0.00168 -0.00267
Br15 -0.00238 0.00027 0.00090
Br16 0.00131 0.00010 -0.00027
Br17 -0.00882 0.00945 0.00153
Br18 -0.00872 -0.00955 0.00141
Br19 0.00073 0.00011 0.00009
Br20 0.00039 0.00184 -0.00257
Br21 -0.00133 -0.00079 0.00037
Br22 -0.00085 -0.00008 0.00414
Sm1 -0.00676 -0.00498 0.00174
Sm2 -0.00893 0.00043 -0.00158
Sm3 -0.00044 -0.00043 0.00238
Sm4 -0.00702 0.00546 0.00258
Sm5 0.00009 -0.00036 0.00122
Sm6 0.00048 0.00011 -0.00019
Sm7 -0.00084 0.00006 0.00100
Sm8 -0.00031 0.00020 0.00015
Au1 -0.00002 0.00031 -0.00003
Au2 0.00095 -0.00023 -0.00046
Au3 -0.00020 -0.00075 0.00030
Au4 0.00001 -0.00028 0.00002
Au5 -0.00094 0.00024 0.00029
Au6 0.00004 0.00054 -0.00007

Br2 moved by -0.00015 0.01500 0.00003; energy -197948.114434
Br1 -0.00027 0.00716 0.00030
Br2 -0.00033 -0.05531 -0.00060
Br3 -0.00029 0.00003 -0.00018
Br4 0.00030 0.00002 0.00018
Br5 -0.00015 -0.00022 -0.00106
Br6 0.00025 -0.00011 -0.00046
Br7 0.00011 0.00107 -0.00072
Br8 -0.00024 -0.00066 0.00253
Br9 0.00038 0.00114 -0.00067
Br10 -0.00039 -0.00099 0.00055
Br11 -0.00023 0.00012 -0.00031
Br12 0.00023 -0.00020 0.00042
Br13 0.00022 -0.00464 -0.00004
Br14 0.00251 0.00452 0.00695
Br15 0.00044 0.00016 -0.00089
Br16 0.00021 0.00373 0.00012
Br17 -0.00920 0.00650 0.00029
Br18 0.00948 0.00661 -0.00065
Br19 0.00056 0.00340 0.00016
Br20 -0.00228 0.00399 -0.00633
Br21 -0.00090 -0.00008 0.00032
Br22 0.00009 -0.00201 0.00029
Sm1 0.00059 0.01098 -0.01071
Sm2 0.00063 0.00702 0.00073
Sm3 0.00077 -0.00434 0.00035
Sm4 -0.00252 0.01190 0.00932
Sm5 0.00024 -0.00076 0.00057
Sm6 0.00074 0.00043 -0.00029
Sm7 -0.00073 0.00025 -0.00058
Sm8 -0.00018 0.00036 0.00017
Au1 -0.00010 0.00021 0.00003
Au2 0.00102 -0.00018 -0.00037
Au3 -0.00009 -0.00066 0.00016
Au4 0.00000 -0.00028 0.00007
Au5 -0.00096 0.00018 0.00044
Au6 0.00006 0.00067 -0.00012

Br2 moved by 0.00015 -0.01500 -0.00003; energy -197948.114430
Br1 -0.00011 -0.00738 0.00020
Br2 0.00007 0.05559 0.00233
Br3 -0.00032 -0.00010 -0.00018
Br4 0.00031 0.00004 0.00016
Br5 -0.00031 0.00014 0.00192
Br6 0.00022 0.00017 -0.00047
Br7 0.00015 -0.00018 -0.00073
Br8 -0.00002 -0.00022 -0.00114
Br9 0.00045 0.00091 -0.00065
Br10 -0.00044 -0.00105 0.00075
Br11 -0.00023 0.00009 -0.00046
Br12 0.00022 -0.00002 0.00034
Br13 0.00037 0.00467 0.00034
Br14 -0.00253 -0.00454 -0.00748
Br15 -0.00165 -0.00010 0.00060
Br16 -0.00003 -0.00389 0.00024
Br17 0.00979 -0.00634 -0.00081
Br18 -0.00963 -0.00685 0.00026
Br19 0.00062 -0.00343 0.00015
Br20 0.00217 -0.00384 0.00609
Br21 0.00032 0.00003 -0.00056
Br22 -0.00004 0.00206 0.00043
Sm1 -0.00158 -0.01124 0.00864
Sm2 0.00046 -0.00612 0.00057
Sm3 0.00079 0.00349 0.00036
Sm4 0.00098 -0.01170 -0.01088
Sm5 0.00015 0.00013 0.00055
Sm6 0.00075 -0.00033 -0.00031
Sm7 -0.00077 -0.00035 0.00121
Sm8 -0.00023 0.00026 -0.00124
Au1 0.00007 0.00036 -0.00009
Au2 0.00091 -0.00025 -0.00041
Au3 -0.00013 -0.00064 0.00015
Au4 0.00003 -0.00029 -0.00001
Au5 -0.00097 0.00026 0.00033
Au6 0.00015 0.00062 -0.00019

Br2 moved by 0.00057 0.00172 0.01489; energy -197948.114223
Br1 -0.00074 0.00070 -0.00285
Br2 -0.01080 -0.00750 -0.08256
Br3 -0.00035 -0.00006 0.00049
Br4 0.00031 0.00000 0.00085
Br5 -0.00049 0.00008 0.00193
Br6 -0.00007 0.00006 0.00115
Br7 0.00047 0.00037 0.00108
Br8 -0.00035 -0.00068 0.00259
Br9 0.00027 0.00078 0.00012
Br10 -0.00044 -0.00114 0.00145
Br11 -0.00005 0.00009 0.00041
Br12 0.00030 0.00001 0.00086
Br13 0.01209 -0.00056 0.01649
Br14 0.00358 0.00839 0.00994
Br15 -0.00113 -0.00211 -0.00010
Br16 -0.00236 0.00024 0.00079
Br17 -0.00234 0.00103 -0.00290
Br18 -0.00038 0.00050 -0.00291
Br19 0.00247 0.00037 -0.00026
Br20 0.00252 -0.00635 0.00726
Br21 -0.00040 0.00174 -0.00015
Br22 -0.00313 -0.00023 0.00730
Sm1 0.00056 -0.00907 0.02089
Sm2 -0.00091 0.00130 0.00267
Sm3 0.00072 -0.00089 0.00335
Sm4 -0.00041 0.01227 0.02399
Sm5 0.00031 -0.00024 -0.00177
Sm6 0.00058 -0.00010 -0.00375
Sm7 -0.00048 0.00029 -0.00340
Sm8 0.00005 0.00009 -0.00356
Au1 -0.00003 0.00022 0.00017
Au2 0.00104 -0.00026 0.00009
Au3 0.00015 -0.00025 -0.00020
Au4 0.00001 -0.00033 0.00013
Au5 -0.00089 0.00019 0.00091
Au6 0.00034 0.00106 -0.00050

Br2 moved by -0.00057 -0.00172 -0.01489; energy -197948.114208
Br1 0.00033 -0.00091 0.00336
Br2 0.01107 0.00808 0.08469
Br3 -0.00026 0.00000 -0.00084
Br4 0.00030 0.00006 -0.00049
Br5 0.00002 -0.00015 -0.00100
Br6 0.00054 0.00001 -0.00205
Br7 -0.00020 0.00052 -0.00251
Br8 0.00009 -0.00020 -0.00114
Br9 0.00056 0.00126 -0.00143
Br10 -0.00039 -0.00090 -0.00014
Br11 -0.00041 0.00012 -0.00118
Br12 0.00015 -0.00023 -0.00010
Br13 -0.01191 0.00062 -0.01670
Br14 -0.00350 -0.00816 -0.01031
Br15 -0.00006 0.00212 -0.00021
Br16 0.00254 -0.00042 -0.00043
Br17 0.00269 -0.00078 0.00239
Br18 -0.00005 -0.00087 0.00253
Br19 -0.00131 -0.00043 0.00057
Br20 -0.00258 0.00634 -0.00746
Br21 -0.00016 -0.00175 -0.00010
Br22 0.00327 0.00030 -0.00678
Sm1 -0.00154 0.00895 -0.02286
Sm2 0.00213 -0.00039 -0.00122
Sm3 0.00084 0.00005 -0.00254
Sm4 -0.00110 -0.01261 -0.02590
Sm5 0.00010 -0.00038 0.00286
Sm6 0.00093 0.00020 0.00314
Sm7 -0.00101 -0.00038 0.00398
Sm8 -0.00045 0.00053 0.00245
Au1 0.00000 0.00035 -0.00023
Au2 0.00089 -0.00017 -0.00086
Au3 -0.00037 -0.00105 0.00051
Au4 0.00002 -0.00023 -0.00006
Au5 -0.00104 0.00024 -0.00013
Au6 -0.00013 0.00024 0.00018

Br3 moved by 0.01500 -0.00026 0.00004; energy -197948.114249
Br1 -0.00025 -0.00011 0.00021
Br2 0.00015 0.00016 0.00015
Br3 -0.07955 0.01271 -0.00273
Br4 0.01547 -0.00080 0.00377
Br5 -0.00125 -0.00063 0.00149
Br6 0.00008 0.00029 -0.00116
Br7 0.00014 -0.00005 -0.00120
Br8 -0.00118 -0.00021 0.00188
Br9 -0.00045 0.00221 0.00072
Br10 0.00037 -0.00045 0.00066
Br11 0.00132 -0.00182 0.00011
Br12 -0.00139 -0.00266 0.00267
Br13 0.00030 0.00002 0.00010
Br14 -0.00029 -0.00004 -0.00036
Br15 -0.00053 0.00000 -0.00024
Br16 -0.00015 -0.00008 0.00058
Br17 0.00021 0.00011 -0.00027
Br18 -0.00017 -0.00015 -0.00018
Br19 0.00057 -0.00002 0.00013
Br20 -0.00013 0.00008 -0.00077
Br21 -0.00021 0.00000 -0.00016
Br22 -0.00023 0.00000 0.00036
Sm1 -0.00035 -0.00038 -0.00029
Sm2 0.00054 0.00029 0.00087
Sm3 0.00081 -0.00025 0.00062
Sm4 -0.00065 0.00033 0.00002
Sm5 0.03137 0.00088 0.01714
Sm6 0.00309 -0.00037 -0.00127
Sm7 0.00207 -0.00053 0.00095
Sm8 0.01942 0.00230 -0.01999
Au1 -0.00069 0.00852 0.00041
Au2 0.01091 -0.02286 -0.00305
Au3 0.00056 -0.00058 0.00048
Au4 -0.00128 -0.00040 0.00019
Au5 0.00251 0.00363 -0.00149
Au6 -0.00114 0.00084 -0.00036

Br3 moved by -0.01500 0.00026 -0.00004; energy -197948.114265
Br1 -0.00017 -0.00009 0.00030
Br2 0.00018 0.00013 0.00023
Br3 0.07752 -0.01223 0.00229
Br4 -0.01550 0.00088 -0.00359
Br5 0.00075 0.00058 -0.00062
Br6 0.00038 -0.00023 0.00026
Br7 0.00012 0.00095 -0.00024
Br8 0.00088 -0.00071 -0.00049
Br9 0.00128 -0.00015 -0.00201
Br10 -0.00121 -0.00156 0.00065
Br11 -0.00177 0.00198 -0.00087
Br12 0.00185 0.00241 -0.00187
Br13 0.00026 0.00001 0.00015
Br14 0.00023 -0.00002 -0.00032
Br15 -0.00065 0.00003 -0.00007
Br16 0.00030 -0.00008 -0.00021
Br17 0.00020 0.00010 -0.00024
Br18 -0.00016 -0.00014 -0.00019
Br19 0.00062 -0.00001 0.00018
Br20 -0.00003 0.00008 0.00040
Br21 -0.00034 -0.00003 -0.00008
Br22 0.00029 0.00005 0.00032
Sm1 -0.00065 -0.00052 -0.00096
Sm2 0.00046 0.00061 0.00039
Sm3 0.00077 -0.00059 0.00011
Sm4 -0.00093 0.00051 -0.00074
Sm5 -0.02934 -0.00161 -0.01494
Sm6 -0.00154 0.00047 0.00070
Sm7 -0.00358 0.00041 -0.00037
Sm8 -0.01936 -0.00168 0.01809
Au1 0.00061 -0.00800 -0.00047
Au2 -0.00904 0.02201 0.00226
Au3 -0.00078 -0.00072 -0.00016
Au4 0.00135 -0.00019 -0.00014
Au5 -0.00438 -0.00312 0.00222
Au6 0.00137 0.00048 0.00007

Br3 moved by -0.00015 0.01500 0.00003; energy -197948.114431
Br1 -0.00021 -0.00020 0.00024
Br2 0.00016 0.00021 0.00015
Br3 0.01140 -0.05524 -0.00113
Br4 -0.00060 0.00359 0.00048
Br5 -0.00215 0.00265 -0.00464
Br6 0.00053 0.00030 -0.00087
Br7 -0.00003 -0.00018 -0.00064
Br8 0.00228 0.00295 0.00681
Br9 0.00000 0.00212 0.00137
Br10 -0.00105 -0.00035 0.00068
Br11 -0.00049 -0.00042 -0.00033
Br12 0.00087 0.00342 -0.00435
Br13 0.00028 0.00018 0.00011
Br14 0.00000 0.00005 -0.00020
Br15 -0.00060 -0.00004 -0.00015
Br16 0.00006 -0.00020 0.00029
Br17 0.00021 0.00013 -0.00030
Br18 -0.00019 -0.00016 -0.00022
Br19 0.00060 -0.00008 0.00013
Br20 -0.00003 0.00003 -0.00033
Br21 -0.00027 0.00002 -0.00017
Br22 0.00015 0.00041 0.00011
Sm1 -0.00056 -0.00023 0.00002
Sm2 0.00052 0.00039 0.00075
Sm3 0.00074 -0.00035 0.00031
Sm4 -0.00076 0.00049 -0.00098
Sm5 -0.00439 0.00064 -0.00313
Sm6 0.00052 0.00227 0.00234
Sm7 -0.00126 0.00172 -0.00168
Sm8 -0.00260 0.00074 0.00444
Au1 -0.00039 0.00924 -0.00053
Au2 -0.01493 0.01600 0.00171
Au3 -0.00047 0.00013 0.00204
Au4 0.00495 0.00211 -0.00045
Au5 0.00394 0.00310 -0.00214
Au6 0.00377 0.00454 0.00027

Br3 moved by 0.00015 -0.01500 -0.00003; energy -197948.114428
Br1 -0.00020 -0.00001 0.00027
Br2 0.00017 0.00008 0.00022
Br3 -0.01323 0.05599 0.00092
Br4 0.00126 -0.00355 -0.00010
Br5 0.00171 -0.00273 0.00570
Br6 -0.00007 -0.00024 -0.00004
Br7 0.00028 0.00108 -0.00080
Br8 -0.00251 -0.00383 -0.00523
Br9 0.00085 -0.00006 -0.00277
Br10 0.00021 -0.00172 0.00066
Br11 0.00003 0.00067 -0.00042
Br12 -0.00042 -0.00363 0.00502
Br13 0.00028 -0.00015 0.00014
Br14 -0.00006 -0.00010 -0.00048
Br15 -0.00059 0.00007 -0.00016
Br16 0.00010 0.00003 0.00006
Br17 0.00020 0.00007 -0.00021
Br18 -0.00014 -0.00013 -0.00016
Br19 0.00059 0.00005 0.00018
Br20 -0.00013 0.00014 -0.00002
Br21 -0.00029 -0.00005 -0.00008
Br22 -0.00010 -0.00035 0.00057
Sm1 -0.00044 -0.00068 -0.00128
Sm2 0.00048 0.00052 0.00051
Sm3 0.00084 -0.00050 0.00043
Sm4 -0.00082 0.00036 0.00025
Sm5 0.00480 -0.00125 0.00422
Sm6 0.00111 -0.00219 -0.00293
Sm7 -0.00018 -0.00181 0.00221
Sm8 0.00218 -0.00009 -0.00556
Au1 0.00047 -0.00804 0.00043
Au2 0.01781 -0.01783 -0.00265
Au3 0.00015 -0.00140 -0.00169
Au4 -0.00495 -0.00275 0.00051
Au5 -0.00576 -0.00266 0.00290
Au6 -0.00363 -0.00330 -0.00062

Br3 moved by 0.00057 0.00172 0.01489; energy -197948.114448
Br1 -0.00004 -0.00013 0.00094
Br2 0.00037 0.00016 0.00084
Br3 -0.00514 -0.00697 -0.05237
Br4 0.00447 0.00074 -0.00104
Br5 0.00207 -0.00531 0.00639
Br6 -0.00018 -0.00190 -0.00045
Br7 -0.00046 0.00232 -0.00029
Br8 0.00345 0.00643 0.01072
Br9 0.00070 0.00458 0.00343
Br10 -0.00016 0.00077 0.00055
Br11 0.00028 -0.00311 -0.00030
Br12 0.00036 -0.00558 0.00649
Br13 0.00020 0.00004 0.00060
Br14 -0.00036 -0.00005 0.00013
Br15 -0.00053 0.00000 0.00008
Br16 -0.00001 -0.00008 0.00070
Br17 0.00040 0.00010 0.00044
Br18 0.00005 -0.00013 0.00047
Br19 0.00061 -0.00006 0.00026
Br20 -0.00027 0.00008 0.00092
Br21 -0.00019 0.00002 0.00026
Br22 0.00049 0.00013 0.00076
Sm1 -0.00063 -0.00082 -0.00268
Sm2 0.00048 0.00050 -0.00083
Sm3 0.00074 -0.00046 -0.00117
Sm4 -0.00087 0.00089 -0.00276
Sm5 0.00923 0.00066 0.01068
Sm6 0.00076 0.00053 0.00386
Sm7 -0.00010 0.00092 0.00256
Sm8 -0.01098 -0.00034 0.01808
Au1 -0.00022 -0.00006 -0.00081
Au2 -0.00373 0.00533 -0.00534
Au3 -0.00086 -0.00083 0.00066
Au4 0.00026 0.00001 -0.00033
Au5 -0.00129 -0.00004 -0.00183
Au6 0.00109 0.00165 0.00038

Br3 moved by -0.00057 -0.00172 -0.01489; energy -197948.114451
Br1 -0.00037 -0.00008 -0.00043
Br2 -0.00003 0.00013 -0.00047
Br3 0.00295 0.00677 0.05261
Br4 -0.00386 -0.00067 0.00145
Br5 -0.00248 0.00511 -0.00537
Br6 0.00066 0.00202 -0.00045
Br7 0.00073 -0.00146 -0.00115
Br8 -0.00359 -0.00710 -0.00897
Br9 0.00011 -0.00266 -0.00490
Br10 -0.00067 -0.00280 0.00076
Br11 -0.00073 0.00329 -0.00047
Br12 0.00007 0.00551 -0.00589
Br13 0.00036 -0.00001 -0.00034
Br14 0.00030 -0.00001 -0.00081
Br15 -0.00065 0.00003 -0.00039
Br16 0.00017 -0.00009 -0.00035
Br17 0.00002 0.00011 -0.00094
Br18 -0.00038 -0.00015 -0.00084
Br19 0.00058 0.00002 0.00005
Br20 0.00011 0.00009 -0.00128
Br21 -0.00037 -0.00005 -0.00052
Br22 -0.00042 -0.00007 -0.00008
Sm1 -0.00037 -0.00009 0.00142
Sm2 0.00052 0.00041 0.00209
Sm3 0.00084 -0.00039 0.00190
Sm4 -0.00070 -0.00003 0.00202
Sm5 -0.00827 -0.00133 -0.00933
Sm6 0.00072 -0.00042 -0.00440
Sm7 -0.00142 -0.00102 -0.00201
Sm8 0.01149 0.00093 -0.02025
Au1 0.00020 0.00058 0.00073
Au2 0.00561 -0.00559 0.00465
Au3 0.00066 -0.00047 -0.00035
Au4 -0.00020 -0.00058 0.00040
Au5 -0.00068 0.00045 0.00262
Au6 -0.00087 -0.00038 -0.00070

Br5 moved by 0.01500 -0.00026 0.00004; energy -197948.114345
Br1 -0.00037 -0.00017 -0.00002
Br2 -0.00005 0.00023 -0.00007
Br3 -0.00133 -0.00204 0.00249
Br4 0.00015 0.00032 -0.00023
Br5 -0.06696 0.00601 0.01566
Br6 0.00027 0.00001 -0.00120
Br7 0.00016 0.00048 -0.00111
Br8 -0.00124 -0.00077 0.00170
Br9 0.00033 0.00101 -0.00074
Br10 0.00034 -0.00153 0.00133
Br11 0.01157 -0.00003 -0.00146
Br12 0.00005 -0.00020 0.00054
Br13 0.00154 0.00435 -0.00440
Br14 -0.00001 -0.00004 -0.00061
Br15 -0.00055 0.00000 -0.00025
Br16 0.00294 0.00473 0.00514
Br17 0.00020 0.00009 -0.00008
Br18 -0.00049 -0.00013 -0.00048
Br19 0.00185 -0.00400 -0.00406
Br20 -0.00006 0.00009 -0.00044
Br21 -0.00027 0.00000 -0.00028
Br22 0.00254 -0.00427 0.00501
Sm1 0.00382 -0.00050 0.00687
Sm2 0.00065 0.00035 0.00142
Sm3 0.00091 -0.00031 0.00109
Sm4 0.00224 0.00044 -0.00044
Sm5 0.01880 0.01283 -0.00863
Sm6 0.02323 -0.01745 -0.00977
Sm7 -0.00044 -0.00012 0.00099
Sm8 0.00054 0.00042 -0.00036
Au1 0.00022 0.00071 0.00021
Au2 0.00110 -0.00057 -0.00623
Au3 0.00005 -0.00075 0.00006
Au4 0.00022 -0.00027 -0.00011
Au5 -0.00165 0.00022 -0.00142
Au6 -0.00029 0.00085 -0.00012

Br5 moved by -0.01500 0.00026 -0.00004; energy -197948.114356
Br1 -0.00004 -0.00005 0.00052
Br2 0.00039 0.00007 0.00044
Br3 0.00074 0.00198 -0.00285
Br4 0.00045 -0.00026 0.00060
Br5 0.06555 -0.00581 -0.01413
Br6 0.00020 0.00005 0.00029
Br7 0.00010 0.00041 -0.00033
Br8 0.00098 -0.00012 -0.00025
Br9 0.00050 0.00103 -0.00058
Br10 -0.00116 -0.00051 -0.00002
Br11 -0.01194 0.00027 0.00061
Br12 0.00041 -0.00002 0.00022
Br13 -0.00097 -0.00437 0.00472
Br14 -0.00005 -0.00002 -0.00007
Br15 -0.00064 0.00004 -0.00006
Br16 -0.00275 -0.00483 -0.00472
Br17 0.00021 0.00011 -0.00043
Br18 0.00015 -0.00016 0.00010
Br19 -0.00065 0.00401 0.00443
Br20 -0.00010 0.00007 0.00008
Br21 -0.00028 -0.00003 0.00003
Br22 -0.00245 0.00427 -0.00428
Sm1 -0.00494 -0.00041 -0.00810
Sm2 0.00035 0.00056 -0.00014
Sm3 0.00067 -0.00053 -0.00034
Sm4 -0.00386 0.00041 -0.00029
Sm5 -0.01805 -0.01286 0.00929
Sm6 -0.02110 0.01664 0.00868
Sm7 -0.00106 0.00001 -0.00038
Sm8 -0.00095 0.00021 -0.00073
Au1 -0.00025 -0.00014 -0.00028
Au2 0.00076 0.00015 0.00556
Au3 -0.00027 -0.00055 0.00026
Au4 -0.00018 -0.00030 0.00017
Au5 -0.00028 0.00022 0.00217
Au6 0.00051 0.00044 -0.00019

Br5 moved by -0.00015 0.01500 0.00003; energy -197948.114408
Br1 -0.00021 -0.00029 0.00020
Br2 0.00018 -0.00003 0.00032
Br3 -0.00084 0.00270 -0.00577
Br4 0.00059 0.00030 -0.00185
Br5 0.00451 -0.05850 0.00190
Br6 0.00022 0.00019 -0.00031
Br7 0.00014 0.00024 -0.00072
Br8 0.00005 0.00451 0.00098
Br9 0.00058 0.00081 -0.00037
Br10 -0.00060 0.00126 0.00112
Br11 -0.00006 -0.00213 -0.00032
Br12 0.00019 0.00034 0.00041
Br13 0.00245 0.00365 -0.00462
Br14 -0.00004 -0.00002 -0.00030
Br15 -0.00058 0.00001 -0.00012
Br16 0.00495 0.00540 0.00643
Br17 0.00023 0.00064 -0.00016
Br18 -0.00015 -0.00028 -0.00014
Br19 -0.00138 0.00319 0.00438
Br20 -0.00009 0.00006 -0.00015
Br21 -0.00027 -0.00001 -0.00011
Br22 -0.00395 0.00431 -0.00458
Sm1 -0.00055 0.00396 -0.00097
Sm2 0.00052 0.00045 0.00054
Sm3 0.00077 -0.00047 0.00022
Sm4 -0.00059 -0.00265 -0.00057
Sm5 0.01048 0.01428 -0.00415
Sm6 -0.01344 0.01654 0.00417
Sm7 -0.00075 -0.00027 0.00020
Sm8 -0.00027 0.00079 -0.00007
Au1 0.00028 0.00074 0.00147
Au2 0.00045 -0.00177 0.00101
Au3 -0.00158 -0.00004 0.00114
Au4 -0.00038 0.00007 0.00072
Au5 -0.00074 0.00102 0.00036
Au6 -0.00009 0.00100 -0.00030

Br5 moved by 0.00015 -0.01500 -0.00003; energy -197948.114409
Br1 -0.00021 0.00007 0.00029
Br2 0.00015 0.00033 0.00004
Br3 0.00021 -0.00271 0.00533
Br4 0.00004 -0.00025 0.00217
Br5 -0.00668 0.05843 -0.00034
Br6 0.00025 -0.00012 -0.00060
Br7 0.00012 0.00065 -0.00073
Br8 -0.00027 -0.00540 0.00048
Br9 0.00025 0.00123 -0.00095
Br10 -0.00022 -0.00331 0.00020
Br11 -0.00042 0.00233 -0.00042
Br12 0.00026 -0.00056 0.00035
Br13 -0.00194 -0.00364 0.00495
Br14 -0.00002 -0.00004 -0.00038
Br15 -0.00061 0.00003 -0.00019
Br16 -0.00470 -0.00554 -0.00596
Br17 0.00018 -0.00044 -0.00035
Br18 -0.00019 0.00000 -0.00024
Br19 0.00252 -0.00321 -0.00400
Br20 -0.00006 0.00011 -0.00023
Br21 -0.00029 -0.00002 -0.00014
Br22 0.00408 -0.00427 0.00533
Sm1 -0.00043 -0.00486 -0.00022
Sm2 0.00048 0.00045 0.00075
Sm3 0.00082 -0.00038 0.00055
Sm4 -0.00097 0.00349 -0.00017
Sm5 -0.00940 -0.01421 0.00472
Sm6 0.01583 -0.01717 -0.00525
Sm7 -0.00075 0.00016 0.00042
Sm8 -0.00013 -0.00016 -0.00101
Au1 -0.00031 -0.00017 -0.00155
Au2 0.00147 0.00136 -0.00170
Au3 0.00138 -0.00126 -0.00085
Au4 0.00042 -0.00064 -0.00067
Au5 -0.00119 -0.00059 0.00041
Au6 0.00030 0.00029 -0.00002

Br5 moved by 0.00057 0.00172 0.01489; energy -197948.114419
Br1 0.00019 0.00146 0.00193
Br2 0.00061 -0.00137 0.00182
Br3 0.00052 -0.00485 0.00567
Br4 -0.00037 -0.00034 0.00002
Br5 0.01241 -0.00520 -0.05807
Br6 -0.00051 0.00018 0.00118
Br7 -0.00048 0.00050 0.00129
Br8 0.00073 0.00006 -0.00203
Br9 0.00194 0.00092 0.00140
Br10 -0.00154 0.00025 -0.00146
Br11 -0.00065 -0.00018 -0.00193
Br12 0.00055 -0.00033 0.00108
Br13 -0.00259 -0.00583 0.00442
Br14 -0.00046 -0.00005 0.00147
Br15 -0.00043 -0.00005 0.00067
Br16 0.00659 0.00821 0.00407
Br17 0.00059 0.00016 0.00169
Br18 0.00090 -0.00014 0.00137
Br19 -0.00269 0.00615 0.00507
Br20 -0.00044 -0.00002 0.00155
Br21 -0.00006 0.00004 0.00074
Br22 0.00502 -0.00600 0.00224
Sm1 0.00067 -0.00031 0.00146
Sm2 0.00007 0.00033 -0.00359
Sm3 0.00030 -0.00031 -0.00412
Sm4 -0.00131 0.00009 0.00001
Sm5 -0.00657 -0.00655 0.01227
Sm6 -0.01035 0.00976 0.01330
Sm7 0.00015 -0.00344 -0.00275
Sm8 0.00112 0.00352 -0.00421
Au1 0.00001 0.00177 0.00111
Au2 -0.00412 0.00171 0.01119
Au3 -0.00024 -0.00108 0.00116
Au4 0.00083 -0.00012 0.00029
Au5 -0.00082 0.00048 0.00010
Au6 0.00046 0.00059 -0.00041

Br5 moved by -0.00057 -0.00172 -0.01489; energy -197948.114409
Br1 -0.00061 -0.00163 -0.00141
Br2 -0.00027 0.00162 -0.00144
Br3 -0.00117 0.00495 -0.00612
Br4 0.00099 0.00041 0.00036
Br5 -0.01356 0.00508 0.05831
Br6 0.00098 -0.00012 -0.00206
Br7 0.00075 0.00039 -0.00273
Br8 -0.00099 -0.00095 0.00345
Br9 -0.00115 0.00112 -0.00273
Br10 0.00070 -0.00231 0.00278
Br11 0.00014 0.00040 0.00119
Br12 -0.00010 0.00011 -0.00031
Br13 0.00309 0.00575 -0.00412
Br14 0.00040 -0.00001 -0.00214
Br15 -0.00076 0.00009 -0.00098
Br16 -0.00630 -0.00824 -0.00368
Br17 -0.00018 0.00005 -0.00220
Br18 -0.00121 -0.00014 -0.00174
Br19 0.00378 -0.00604 -0.00465
Br20 0.00029 0.00018 -0.00190
Br21 -0.00050 -0.00007 -0.00099
Br22 -0.00490 0.00599 -0.00158
Sm1 -0.00151 -0.00059 -0.00158
Sm2 0.00093 0.00058 0.00483
Sm3 0.00127 -0.00054 0.00484
Sm4 -0.00028 0.00075 -0.00069
Sm5 0.00714 0.00618 -0.01122
Sm6 0.01214 -0.00997 -0.01393
Sm7 -0.00165 0.00339 0.00329
Sm8 -0.00153 -0.00296 0.00307
Au1 -0.00004 -0.00125 -0.00120
Au2 0.00623 -0.00221 -0.01245
Au3 0.00002 -0.00021 -0.00085
Au4 -0.00079 -0.00046 -0.00025
Au5 -0.00110 -0.00005 0.00071
Au6 -0.00024 0.00071 0.00008

Br7 moved by 0.01500 -0.00026 0.00004; energy -197948.114373
Br1 -0.00058 -0.00011 0.00000
Br2 0.00019 0.00012 0.00054
Br3 -0.00028 -0.00017 -0.00080
Br4 -0.00071 0.00237 0.00340
Br5 -0.00020 -0.00002 -0.00016
Br6 -0.00087 0.00009 0.00043
Br7 -0.06336 -0.00209 0.00773
Br8 -0.00007 -0.00055 0.00036
Br9 0.01203 0.00159 -0.00127
Br10 -0.00047 -0.00110 0.00082
Br11 -0.00035 0.00027 -0.00012
Br12 0.00135 0.00048 0.00136
Br13 0.00033 0.00003 0.00007
Br14 0.00243 0.00503 0.00471
Br15 0.00077 0.00447 -0.00471
Br16 0.00008 -0.00008 -0.00005
Br17 0.00007 0.00020 -0.00048
Br18 -0.00033 -0.00024 -0.00038
Br19 0.00061 -0.00003 0.00001
Br20 0.00389 -0.00670 0.00640
Br21 0.00137 -0.00489 -0.00512
Br22 0.00004 0.00004 0.00015
Sm1 -0.00036 -0.00031 0.00001
Sm2 0.00403 0.00069 0.00032
Sm3 0.00541 -0.00059 0.00811
Sm4 -0.00065 0.00029 0.00021
Sm5 0.00096 -0.00017 0.00108
Sm6 0.00131 0.00020 -0.00001
Sm7 0.01717 0.01466 -0.00911
Sm8 0.01668 -0.01280 -0.01047
Au1 0.00001 0.00033 -0.00054
Au2 0.00117 -0.00006 -0.00148
Au3 -0.00068 -0.00056 0.00001
Au4 -0.00133 -0.00073 -0.00073
Au5 -0.00107 0.00017 -0.00064
Au6 0.00141 0.00015 0.00034

Br7 moved by -0.01500 0.00026 -0.00004; energy -197948.114366
Br1 0.00017 -0.00009 0.00052
Br2 0.00014 0.00017 -0.00016
Br3 -0.00033 0.00011 0.00043
Br4 0.00129 -0.00230 -0.00305
Br5 -0.00027 -0.00004 0.00107
Br6 0.00134 -0.00003 -0.00135
Br7 0.06434 0.00309 -0.00974
Br8 -0.00019 -0.00034 0.00109
Br9 -0.01124 0.00045 0.00003
Br10 -0.00036 -0.00095 0.00050
Br11 -0.00010 -0.00005 -0.00065
Br12 -0.00090 -0.00070 -0.00060
Br13 0.00022 0.00000 0.00018
Br14 -0.00251 -0.00515 -0.00544
Br15 -0.00197 -0.00439 0.00433
Br16 0.00008 -0.00009 0.00041
Br17 0.00034 -0.00002 -0.00002
Br18 0.00000 -0.00003 0.00002
Br19 0.00058 -0.00001 0.00030
Br20 -0.00410 0.00698 -0.00687
Br21 -0.00193 0.00479 0.00478
Br22 0.00002 0.00002 0.00053
Sm1 -0.00064 -0.00060 -0.00128
Sm2 -0.00300 0.00022 0.00093
Sm3 -0.00370 -0.00026 -0.00737
Sm4 -0.00093 0.00056 -0.00096
Sm5 -0.00054 -0.00045 0.00001
Sm6 0.00020 -0.00011 -0.00060
Sm7 -0.01907 -0.01552 0.01014
Sm8 -0.01742 0.01402 0.00983
Au1 -0.00004 0.00024 0.00048
Au2 0.00075 -0.00038 0.00070
Au3 0.00046 -0.00074 0.00031
Au4 0.00135 0.00018 0.00071
Au5 -0.00085 0.00026 0.00142
Au6 -0.00120 0.00115 -0.00065

Br7 moved by -0.00015 0.01500 0.00003; energy -197948.114382
Br1 -0.00020 -0.00023 0.00020
Br2 0.00015 0.00077 0.00004
Br3 -0.00083 -0.00068 0.00185
Br4 0.00062 0.00341 0.00662
Br5 -0.00021 -0.00024 0.00055
Br6 0.00000 0.00499 -0.00053
Br7 -0.00205 -0.06262 -0.00033
Br8 -0.00023 -0.00016 0.00050
Br9 0.00027 -0.00066 -0.00062
Br10 -0.00043 -0.00059 0.00066
Br11 -0.00024 -0.00050 -0.00087
Br12 0.00038 0.00367 0.00028
Br13 0.00027 -0.00001 0.00010
Br14 0.00464 0.00528 0.00538
Br15 0.00165 0.00372 -0.00502
Br16 0.00012 -0.00004 0.00010
Br17 0.00020 -0.00022 -0.00018
Br18 -0.00018 -0.00035 -0.00039
Br19 0.00058 0.00001 0.00012
Br20 -0.00644 0.00704 -0.00806
Br21 -0.00271 0.00385 0.00475
Br22 0.00004 -0.00001 0.00026
Sm1 -0.00054 -0.00055 -0.00054
Sm2 0.00029 -0.00310 0.00086
Sm3 0.00070 0.00455 0.00132
Sm4 -0.00078 0.00048 -0.00011
Sm5 0.00038 -0.00021 -0.00022
Sm6 0.00052 -0.00009 -0.00001
Sm7 0.01355 0.01725 -0.00579
Sm8 -0.00949 0.01394 0.00556
Au1 0.00039 0.00019 -0.00167
Au2 0.00099 -0.00053 -0.00028
Au3 0.00043 -0.00127 0.00046
Au4 -0.00032 0.00187 -0.00446
Au5 -0.00076 0.00043 0.00074
Au6 -0.00078 0.00061 -0.00132

Br7 moved by 0.00015 -0.01500 -0.00003; energy -197948.114368
Br1 -0.00020 0.00003 0.00032
Br2 0.00019 -0.00048 0.00034
Br3 0.00020 0.00060 -0.00217
Br4 0.00001 -0.00333 -0.00617
Br5 -0.00026 0.00017 0.00037
Br6 0.00044 -0.00491 -0.00039
Br7 0.00399 0.06358 -0.00188
Br8 -0.00003 -0.00074 0.00095
Br9 0.00057 0.00271 -0.00072
Br10 -0.00040 -0.00145 0.00065
Br11 -0.00021 0.00072 0.00010
Br12 0.00005 -0.00390 0.00047
Br13 0.00029 0.00004 0.00015
Br14 -0.00479 -0.00536 -0.00615
Br15 -0.00279 -0.00367 0.00463
Br16 0.00004 -0.00013 0.00027
Br17 0.00022 0.00041 -0.00031
Br18 -0.00015 0.00008 0.00003
Br19 0.00061 -0.00004 0.00019
Br20 0.00615 -0.00682 0.00756
Br21 0.00221 -0.00390 -0.00509
Br22 0.00002 0.00006 0.00043
Sm1 -0.00047 -0.00036 -0.00075
Sm2 0.00069 0.00401 0.00041
Sm3 0.00087 -0.00539 -0.00063
Sm4 -0.00080 0.00037 -0.00066
Sm5 0.00002 -0.00042 0.00130
Sm6 0.00097 0.00019 -0.00062
Sm7 -0.01593 -0.01814 0.00690
Sm8 0.00845 -0.01268 -0.00613
Au1 -0.00043 0.00038 0.00162
Au2 0.00094 0.00010 -0.00049
Au3 -0.00064 -0.00002 -0.00015
Au4 0.00035 -0.00240 0.00454
Au5 -0.00118 -0.00001 0.00005
Au6 0.00099 0.00069 0.00103

Br7 moved by 0.00057 0.00172 0.01489; energy -197948.114306
Br1 0.00092 -0.00014 0.00178
Br2 0.00053 0.00022 0.00196
Br3 -0.00084 -0.00003 0.00046
Br4 0.00159 0.00662 0.01030
Br5 -0.00062 -0.00006 0.00246
Br6 0.00115 0.00087 -0.00323
Br7 0.00642 -0.00612 -0.07147
Br8 -0.00051 -0.00065 0.00240
Br9 0.00027 0.00120 -0.00247
Br10 -0.00043 -0.00121 0.00132
Br11 0.00009 0.00097 0.00151
Br12 -0.00190 0.00002 -0.00210
Br13 0.00041 0.00001 0.00087
Br14 0.00599 0.00765 0.00289
Br15 -0.00353 -0.00556 0.00362
Br16 -0.00038 -0.00010 0.00177
Br17 0.00061 -0.00176 0.00140
Br18 0.00019 0.00163 0.00142
Br19 0.00076 0.00002 0.00097
Br20 0.00597 -0.00733 0.00243
Br21 -0.00375 0.00628 0.00468
Br22 -0.00025 0.00006 0.00225
Sm1 -0.00092 -0.00032 -0.00479
Sm2 0.00010 0.00005 0.00140
Sm3 0.00306 0.00043 0.01108
Sm4 -0.00120 0.00027 -0.00446
Sm5 0.00118 -0.00096 -0.00261
Sm6 0.00201 0.00080 -0.00335
Sm7 -0.00839 -0.00532 0.01252
Sm8 -0.00865 0.00873 0.01377
Au1 -0.00013 -0.00029 0.00011
Au2 0.00021 -0.00037 0.00156
Au3 -0.00071 0.00009 -0.00018
Au4 -0.00088 -0.00624 0.00827
Au5 -0.00074 0.00052 0.00066
Au6 0.00236 0.00001 0.00078

Br7 moved by -0.00057 -0.00172 -0.01489; energy -197948.114320
Br1 -0.00135 -0.00007 -0.00128
Br2 -0.00019 0.00006 -0.00159
Br3 0.00022 -0.00003 -0.00083
Br4 -0.00091 -0.00628 -0.00964
Br5 0.00015 -0.00001 -0.00156
Br6 -0.00068 -0.00080 0.00234
Br7 -0.00557 0.00667 0.07117
Br8 0.00025 -0.00025 -0.00098
Br9 0.00060 0.00085 0.00112
Br10 -0.00040 -0.00083 -0.00001
Br11 -0.00054 -0.00075 -0.00227
Br12 0.00236 -0.00021 0.00286
Br13 0.00015 0.00002 -0.00062
Br14 -0.00618 -0.00784 -0.00361
Br15 0.00241 0.00570 -0.00398
Br16 0.00054 -0.00006 -0.00142
Br17 -0.00020 0.00201 -0.00191
Br18 -0.00052 -0.00196 -0.00180
Br19 0.00043 -0.00005 -0.00067
Br20 -0.00620 0.00758 -0.00277
Br21 0.00329 -0.00646 -0.00504
Br22 0.00031 0.00000 -0.00158
Sm1 -0.00007 -0.00059 0.00355
Sm2 0.00092 0.00086 -0.00021
Sm3 -0.00168 -0.00128 -0.01200
Sm4 -0.00037 0.00058 0.00375
Sm5 -0.00077 0.00033 0.00373
Sm6 -0.00051 -0.00070 0.00281
Sm7 0.00678 0.00508 -0.01197
Sm8 0.00786 -0.00764 -0.01464
Au1 0.00009 0.00085 -0.00019
Au2 0.00168 -0.00007 -0.00228
Au3 0.00048 -0.00139 0.00050
Au4 0.00093 0.00548 -0.00796
Au5 -0.00119 -0.00009 0.00009
Au6 -0.00210 0.00127 -0.00110

Br9 moved by 0.01500 -0.00026 0.00004; energy -197948.114402
Br1 -0.00022 -0.00007 0.00016
Br2 0.00013 0.00011 0.00005
Br3 -0.00121 -0.00049 0.00014
Br4 0.00107 -0.00059 0.00045
Br5 -0.00032 0.00013 0.00200
Br6 0.00099 -0.00019 -0.00161
Br7 0.01176 0.00044 -0.00136
Br8 -0.00018 -0.00047 0.00071
Br9 -0.06017 -0.00847 0.00271
Br10 0.00198 0.00116 -0.00152
Br11 0.00011 -0.00002 -0.00029
Br12 -0.00145 -0.00057 -0.00001
Br13 0.00025 -0.00005 0.00012
Br14 0.00142 -0.00221 -0.00292
Br15 -0.00031 -0.00015 -0.00021
Br16 0.00035 0.00015 -0.00007
Br17 0.00020 0.00009 -0.00034
Br18 -0.00008 -0.00012 -0.00022
Br19 0.00057 0.00007 0.00018
Br20 0.00226 0.00310 -0.00392
Br21 0.00049 0.00045 0.00023
Br22 0.00008 -0.00004 0.00031
Sm1 -0.00068 -0.00058 -0.00083
Sm2 0.00029 0.00028 0.00102
Sm3 0.00097 -0.00027 0.00091
Sm4 -0.00087 0.00054 -0.00010
Sm5 -0.00027 -0.00114 -0.00030
Sm6 -0.00082 0.00101 -0.00059
Sm7 0.01620 -0.01272 0.00442
Sm8 0.01875 0.01218 0.00438
Au1 0.00140 -0.00013 0.00000
Au2 0.00419 -0.00198 0.00437
Au3 -0.00185 -0.00138 0.00061
Au4 0.00170 0.00160 -0.00181
Au5 -0.00099 -0.00008 0.00276
Au6 0.00423 0.01039 -0.00943

Br9 moved by -0.01500 0.00026 -0.00004; energy -197948.114397
Br1 -0.00019 -0.00013 0.00035
Br2 0.00020 0.00018 0.00032
Br3 0.00058 0.00041 -0.00052
Br4 -0.00047 0.00068 -0.00009
Br5 -0.00015 -0.00020 -0.00109
Br6 -0.00052 0.00025 0.00070
Br7 -0.01148 0.00044 -0.00012
Br8 -0.00008 -0.00042 0.00072
Br9 0.05966 0.01081 -0.00469
Br10 -0.00281 -0.00321 0.00285
Br11 -0.00055 0.00024 -0.00048
Br12 0.00190 0.00032 0.00078
Br13 0.00031 0.00007 0.00013
Br14 -0.00150 0.00213 0.00223
Br15 -0.00089 0.00019 -0.00010
Br16 -0.00019 -0.00031 0.00043
Br17 0.00022 0.00012 -0.00017
Br18 -0.00025 -0.00017 -0.00016
Br19 0.00062 -0.00011 0.00013
Br20 -0.00238 -0.00286 0.00347
Br21 -0.00107 -0.00049 -0.00050
Br22 -0.00002 0.00009 0.00037
Sm1 -0.00032 -0.00033 -0.00043
Sm2 0.00071 0.00062 0.00024
Sm3 0.00063 -0.00057 -0.00017
Sm4 -0.00071 0.00031 -0.00063
Sm5 0.00068 0.00050 0.00140
Sm6 0.00232 -0.00090 -0.00001
Sm7 -0.01710 0.01181 -0.00356
Sm8 -0.01852 -0.01082 -0.00516
Au1 -0.00143 0.00072 -0.00010
Au2 -0.00228 0.00154 -0.00513
Au3 0.00160 0.00003 -0.00023
Au4 -0.00167 -0.00219 0.00188
Au5 -0.00094 0.00053 -0.00195
Au6 -0.00390 -0.00927 0.00930

Br9 moved by -0.00015 0.01500 0.00003; energy -197948.114369
Br1 -0.00026 -0.00016 0.00003
Br2 0.00010 0.00026 -0.00006
Br3 0.00090 0.00108 0.00332
Br4 0.00087 0.00072 0.00189
Br5 -0.00025 -0.00025 0.00036
Br6 -0.00024 0.00231 0.00059
Br7 0.00053 -0.00124 -0.00036
Br8 -0.00020 -0.00001 0.00048
Br9 -0.01035 -0.06491 0.03202
Br10 0.00178 0.00090 -0.00068
Br11 0.00017 -0.00036 -0.00046
Br12 0.00086 0.00811 0.00043
Br13 0.00024 0.00001 0.00005
Br14 -0.00343 0.00276 0.00367
Br15 -0.00092 0.00050 -0.00037
Br16 0.00029 0.00009 -0.00017
Br17 0.00023 0.00012 -0.00063
Br18 -0.00032 -0.00012 -0.00031
Br19 0.00057 0.00001 0.00004
Br20 0.00451 0.00403 -0.00559
Br21 0.00005 0.00038 0.00025
Br22 0.00012 0.00000 0.00019
Sm1 -0.00056 -0.00056 -0.00017
Sm2 0.00042 -0.00105 0.00077
Sm3 0.00063 0.00079 0.00101
Sm4 -0.00075 0.00054 0.00029
Sm5 -0.00099 -0.00108 -0.00025
Sm6 0.00035 0.00101 -0.00016
Sm7 -0.01334 0.01392 -0.00403
Sm8 0.00645 0.00843 0.00142
Au1 0.00101 0.00048 -0.00310
Au2 -0.00157 -0.00092 -0.00215
Au3 -0.00239 -0.00376 -0.00074
Au4 0.00004 -0.00012 -0.00134
Au5 -0.00106 0.00168 0.00059
Au6 0.01649 0.02641 -0.02684

Br9 moved by 0.00015 -0.01500 -0.00003; energy -197948.114336
Br1 -0.00015 -0.00005 0.00047
Br2 0.00023 0.00003 0.00043
Br3 -0.00150 -0.00113 -0.00363
Br4 -0.00024 -0.00067 -0.00150
Br5 -0.00022 0.00017 0.00053
Br6 0.00072 -0.00225 -0.00152
Br7 -0.00031 0.00212 -0.00106
Br8 -0.00006 -0.00088 0.00096
Br9 0.01018 0.06753 -0.03501
Br10 -0.00261 -0.00296 0.00200
Br11 -0.00062 0.00058 -0.00030
Br12 -0.00037 -0.00816 0.00035
Br13 0.00032 0.00002 0.00020
Br14 0.00341 -0.00282 -0.00441
Br15 -0.00028 -0.00046 0.00005
Br16 -0.00013 -0.00025 0.00053
Br17 0.00018 0.00008 0.00011
Br18 -0.00002 -0.00017 -0.00007
Br19 0.00062 -0.00004 0.00027
Br20 -0.00455 -0.00380 0.00510
Br21 -0.00061 -0.00040 -0.00051
Br22 -0.00006 0.00006 0.00048
Sm1 -0.00044 -0.00034 -0.00108
Sm2 0.00057 0.00193 0.00050
Sm3 0.00094 -0.00162 -0.00029
Sm4 -0.00082 0.00031 -0.00102
Sm5 0.00140 0.00047 0.00135
Sm6 0.00117 -0.00092 -0.00043
Sm7 0.01265 -0.01480 0.00487
Sm8 -0.00630 -0.00732 -0.00229
Au1 -0.00102 0.00006 0.00308
Au2 0.00346 0.00051 0.00134
Au3 0.00212 0.00246 0.00115
Au4 0.00003 -0.00043 0.00142
Au5 -0.00087 -0.00125 0.00020
Au6 -0.01684 -0.02561 0.02772

Br9 moved by 0.00057 0.00172 0.01489; energy -197948.114261
Br1 0.00000 -0.00010 0.00067
Br2 0.00039 0.00015 0.00091
Br3 0.00120 0.00220 0.00418
Br4 0.00040 0.00010 0.00028
Br5 -0.00032 0.00023 0.00254
Br6 0.00089 0.00077 -0.00257
Br7 -0.00002 0.00030 -0.00245
Br8 0.00002 -0.00039 0.00134
Br9 0.00166 0.02719 -0.08168
Br10 -0.00227 -0.00207 0.00234
Br11 -0.00017 0.00003 -0.00033
Br12 -0.00060 0.00067 -0.00048
Br13 0.00035 -0.00004 0.00044
Br14 -0.00462 0.00447 0.00379
Br15 -0.00050 -0.00013 0.00001
Br16 -0.00013 -0.00019 0.00082
Br17 0.00035 0.00019 0.00046
Br18 0.00002 -0.00024 0.00059
Br19 0.00064 0.00005 0.00048
Br20 -0.00475 -0.00452 0.00441
Br21 0.00028 0.00048 0.00041
Br22 -0.00011 0.00010 0.00090
Sm1 -0.00072 -0.00029 -0.00242
Sm2 0.00138 0.00002 0.00080
Sm3 0.00114 -0.00012 -0.00054
Sm4 -0.00091 0.00030 -0.00198
Sm5 -0.00035 -0.00022 -0.00020
Sm6 0.00010 0.00040 -0.00113
Sm7 0.00728 -0.00707 0.00801
Sm8 0.01206 0.01090 0.00918
Au1 -0.00093 -0.00125 0.00174
Au2 0.00828 -0.00188 0.00610
Au3 0.00191 -0.00174 -0.00255
Au4 -0.00179 -0.00049 0.00089
Au5 -0.00100 0.00019 0.00004
Au6 -0.01916 -0.02800 0.04498

Br9 moved by -0.00057 -0.00172 -0.01489; energy -197948.114285
Br1 -0.00042 -0.00011 -0.00017
Br2 -0.00006 0.00014 -0.00055
Br3 -0.00177 -0.00215 -0.00439
Br4 0.00020 -0.00003 0.00008
Br5 -0.00015 -0.00030 -0.00163
Br6 -0.00043 -0.00068 0.00168
Br7 0.00025 0.00059 0.00106
Br8 -0.00028 -0.00050 0.00008
Br9 -0.00022 -0.02369 0.07865
Br10 0.00143 0.00002 -0.00100
Br11 -0.00028 0.00018 -0.00045
Br12 0.00106 -0.00090 0.00126
Br13 0.00021 0.00006 -0.00019
Br14 0.00468 -0.00466 -0.00455
Br15 -0.00071 0.00018 -0.00033
Br16 0.00029 0.00003 -0.00047
Br17 0.00006 0.00001 -0.00098
Br18 -0.00036 -0.00005 -0.00098
Br19 0.00055 -0.00009 -0.00017
Br20 0.00471 0.00481 -0.00486
Br21 -0.00087 -0.00053 -0.00068
Br22 0.00017 -0.00004 -0.00023
Sm1 -0.00028 -0.00062 0.00119
Sm2 -0.00039 0.00088 0.00045
Sm3 0.00045 -0.00073 0.00127
Sm4 -0.00066 0.00055 0.00127
Sm5 0.00075 -0.00041 0.00132
Sm6 0.00139 -0.00028 0.00057
Sm7 -0.00884 0.00701 -0.00758
Sm8 -0.01228 -0.01009 -0.01034
Au1 0.00091 0.00177 -0.00179
Au2 -0.00617 0.00141 -0.00671
Au3 -0.00219 0.00033 0.00287
Au4 0.00181 -0.00009 -0.00081
Au5 -0.00092 0.00023 0.00071
Au6 0.01837 0.02773 -0.04357

Br11 moved by 0.01500 -0.00026 0.00004; energy -197948.114290
Br1 -0.00001 -0.00011 0.00042
Br2 0.00026 0.00014 0.00037
Br3 0.00128 -0.00026 0.00035
Br4 -0.00125 0.00056 0.00046
Br5 0.01149 0.00029 -0.00041
Br6 0.00006 -0.00001 -0.00011
Br7 0.00000 0.00043 -0.00040
Br8 0.00099 -0.00033 -0.00148
Br9 0.00076 0.00143 -0.00066
Br10 -0.00207 -0.00058 -0.00018
Br11 -0.07388 -0.00290 -0.01594
Br12 0.00055 -0.00019 0.00052
Br13 0.00077 -0.00019 0.00000
Br14 -0.00007 -0.00002 -0.00016
Br15 -0.00058 0.00002 -0.00010
Br16 0.00240 -0.00292 -0.00398
Br17 0.00022 0.00008 -0.00026
Br18 -0.00014 -0.00014 -0.00011
Br19 0.00144 0.00044 0.00036
Br20 -0.00008 0.00007 -0.00009
Br21 -0.00026 -0.00002 -0.00005
Br22 0.00078 0.00158 -0.00172
Sm1 -0.00084 -0.00058 -0.00026
Sm2 0.00042 0.00051 0.00029
Sm3 0.00071 -0.00048 0.00002
Sm4 -0.00138 0.00053 0.00009
Sm5 0.02994 -0.02148 0.01010
Sm6 0.02651 0.02252 0.00654
Sm7 -0.00065 0.00005 0.00031
Sm8 -0.00009 0.00060 -0.00115
Au1 0.00034 0.00058 0.00048
Au2 0.00131 -0.00022 0.00170
Au3 -0.00043 -0.00049 0.00021
Au4 0.00083 0.00076 0.00345
Au5 0.00001 0.00014 0.00187
Au6 0.00065 0.00019 -0.00046

Br11 moved by -0.01500 0.00026 -0.00004; energy -197948.114287
Br1 -0.00040 -0.00010 0.00009
Br2 0.00007 0.00014 0.00001
Br3 -0.00186 0.00021 -0.00072
Br4 0.00188 -0.00054 -0.00005
Br5 -0.01203 -0.00039 0.00136
Br6 0.00041 0.00008 -0.00080
Br7 0.00026 0.00045 -0.00103
Br8 -0.00126 -0.00056 0.00294
Br9 0.00007 0.00062 -0.00065
Br10 0.00124 -0.00149 0.00150
Br11 0.07528 0.00298 0.01583
Br12 -0.00010 -0.00003 0.00025
Br13 -0.00019 0.00022 0.00026
Br14 0.00001 -0.00003 -0.00052
Br15 -0.00060 0.00001 -0.00022
Br16 -0.00222 0.00279 0.00438
Br17 0.00019 0.00013 -0.00025
Br18 -0.00020 -0.00015 -0.00026
Br19 -0.00023 -0.00047 -0.00003
Br20 -0.00007 0.00009 -0.00027
Br21 -0.00029 -0.00001 -0.00020
Br22 -0.00068 -0.00152 0.00239
Sm1 -0.00020 -0.00033 -0.00101
Sm2 0.00058 0.00040 0.00097
Sm3 0.00087 -0.00036 0.00071
Sm4 -0.00024 0.00032 -0.00082
Sm5 -0.03066 0.02214 -0.00955
Sm6 -0.02571 -0.02359 -0.00742
Sm7 -0.00088 -0.00016 0.00029
Sm8 -0.00033 0.00003 0.00006
Au1 -0.00038 -0.00001 -0.00055
Au2 0.00060 -0.00021 -0.00249
Au3 0.00021 -0.00074 0.00014
Au4 -0.00075 -0.00132 -0.00339
Au5 -0.00193 0.00030 -0.00111
Au6 -0.00043 0.00111 0.00015

Br11 moved by -0.00015 0.01500 0.00003; energy -197948.114359
Br1 -0.00028 -0.00009 0.00067
Br2 0.00032 0.00016 0.00016
Br3 -0.00224 -0.00060 -0.00329
Br4 -0.00214 0.00353 -0.00575
Br5 -0.00052 -0.00226 0.00043
Br6 0.00015 0.00048 -0.00073
Br7 0.00028 -0.00016 0.00021
Br8 0.00051 0.00334 0.00040
Br9 0.00028 0.00055 -0.00068
Br10 -0.00071 0.00718 0.00052
Br11 -0.00232 -0.06524 -0.00249
Br12 0.00015 0.00040 0.00058
Br13 0.00012 0.00026 0.00016
Br14 -0.00007 0.00000 -0.00023
Br15 -0.00059 -0.00003 -0.00006
Br16 -0.00488 0.00360 0.00650
Br17 0.00025 0.00029 -0.00007
Br18 -0.00012 -0.00023 -0.00006
Br19 0.00094 0.00041 0.00039
Br20 -0.00008 0.00001 0.00000
Br21 -0.00026 0.00002 -0.00009
Br22 0.00351 0.00291 -0.00395
Sm1 -0.00040 0.00176 -0.00092
Sm2 0.00056 0.00052 0.00041
Sm3 0.00068 -0.00052 -0.00024
Sm4 -0.00068 -0.00198 -0.00041
Sm5 -0.01269 0.01793 -0.00427
Sm6 0.02004 0.02260 0.00373
Sm7 -0.00172 -0.00035 -0.00037
Sm8 0.00050 0.00022 0.00042
Au1 0.00135 0.00005 0.00169
Au2 0.00118 -0.00078 -0.00069
Au3 -0.00200 0.00241 0.00346
Au4 0.00165 0.00229 0.00430
Au5 -0.00079 -0.00013 -0.00027
Au6 0.00001 0.00147 0.00053

Br11 moved by 0.00015 -0.01500 -0.00003; energy -197948.114354
Br1 -0.00014 -0.00012 -0.00016
Br2 0.00001 0.00013 0.00021
Br3 0.00159 0.00052 0.00289
Br4 0.00274 -0.00346 0.00602
Br5 0.00010 0.00221 0.00048
Br6 0.00032 -0.00042 -0.00018
Br7 -0.00002 0.00105 -0.00165
Br8 -0.00079 -0.00424 0.00106
Br9 0.00056 0.00150 -0.00064
Br10 -0.00014 -0.00907 0.00079
Br11 0.00435 0.06574 0.00250
Br12 0.00030 -0.00062 0.00018
Br13 0.00043 -0.00023 0.00009
Br14 0.00001 -0.00006 -0.00045
Br15 -0.00060 0.00007 -0.00026
Br16 0.00497 -0.00375 -0.00603
Br17 0.00016 -0.00008 -0.00044
Br18 -0.00021 -0.00005 -0.00032
Br19 0.00024 -0.00045 -0.00008
Br20 -0.00007 0.00016 -0.00036
Br21 -0.00030 -0.00005 -0.00017
Br22 -0.00350 -0.00287 0.00470
Sm1 -0.00060 -0.00267 -0.00032
Sm2 0.00044 0.00039 0.00086
Sm3 0.00090 -0.00032 0.00098
Sm4 -0.00090 0.00283 -0.00032
Sm5 0.01207 -0.01769 0.00497
Sm6 -0.01983 -0.02371 -0.00464
Sm7 0.00021 0.00024 0.00098
Sm8 -0.00091 0.00041 -0.00151
Au1 -0.00141 0.00051 -0.00178
Au2 0.00075 0.00035 -0.00007
Au3 0.00185 -0.00379 -0.00321
Au4 -0.00163 -0.00284 -0.00430
Au5 -0.00115 0.00055 0.00104
Au6 0.00021 -0.00018 -0.00086

Br11 moved by 0.00057 0.00172 0.01489; energy -197948.114537
Br1 -0.00005 -0.00018 0.00112
Br2 0.00031 0.00022 0.00097
Br3 0.00003 -0.00006 -0.00044
Br4 0.00210 -0.00411 0.00607
Br5 -0.00080 -0.00023 -0.00113
Br6 0.00037 0.00011 0.00022
Br7 0.00039 -0.00010 0.00133
Br8 0.00097 -0.00008 -0.00192
Br9 0.00050 0.00090 -0.00059
Br10 -0.00090 -0.00003 -0.00026
Br11 -0.01911 -0.01010 -0.03948
Br12 0.00036 0.00014 0.00044
Br13 0.00017 0.00006 0.00001
Br14 -0.00016 -0.00002 0.00036
Br15 -0.00053 -0.00006 0.00023
Br16 -0.00574 0.00544 0.00608
Br17 0.00044 0.00009 0.00057
Br18 0.00004 -0.00011 0.00029
Br19 0.00094 0.00037 0.00048
Br20 -0.00014 -0.00005 0.00050
Br21 -0.00021 0.00002 0.00018
Br22 -0.00352 -0.00376 0.00335
Sm1 0.00012 -0.00011 -0.00167
Sm2 0.00037 0.00043 -0.00113
Sm3 0.00057 -0.00047 -0.00174
Sm4 0.00027 0.00014 -0.00007
Sm5 0.01070 -0.00859 0.00982
Sm6 0.01269 0.01274 0.00860
Sm7 -0.00284 -0.00058 -0.00057
Sm8 -0.00121 0.00047 -0.00142
Au1 -0.00003 0.00033 -0.00036
Au2 0.00192 -0.00050 0.00082
Au3 -0.00141 0.00255 0.00234
Au4 0.00428 0.00407 0.00640
Au5 -0.00111 -0.00022 -0.00005
Au6 0.00022 0.00127 0.00067

Br11 moved by -0.00057 -0.00172 -0.01489; energy -197948.114548
Br1 -0.00036 -0.00003 -0.00061
Br2 0.00002 0.00007 -0.00060
Br3 -0.00063 0.00000 0.00010
Br4 -0.00153 0.00433 -0.00587
Br5 0.00038 0.00017 0.00200
Br6 0.00009 -0.00004 -0.00112
Br7 -0.00014 0.00100 -0.00278
Br8 -0.00122 -0.00081 0.00334
Br9 0.00033 0.00114 -0.00072
Br10 0.00007 -0.00201 0.00156
Br11 0.01896 0.01037 0.03873
Br12 0.00009 -0.00037 0.00033
Br13 0.00039 -0.00003 0.00024
Br14 0.00009 -0.00004 -0.00103
Br15 -0.00066 0.00009 -0.00055
Br16 0.00575 -0.00545 -0.00558
Br17 -0.00002 0.00011 -0.00107
Br18 -0.00037 -0.00018 -0.00067
Br19 0.00027 -0.00039 -0.00015
Br20 -0.00002 0.00021 -0.00086
Br21 -0.00034 -0.00005 -0.00043
Br22 0.00352 0.00374 -0.00263
Sm1 -0.00112 -0.00079 0.00043
Sm2 0.00063 0.00047 0.00239
Sm3 0.00100 -0.00037 0.00247
Sm4 -0.00184 0.00070 -0.00065
Sm5 -0.01029 0.00800 -0.00861
Sm6 -0.01125 -0.01273 -0.00905
Sm7 0.00137 0.00048 0.00115
Sm8 0.00081 0.00016 0.00031
Au1 0.00000 0.00024 0.00031
Au2 -0.00002 0.00007 -0.00160
Au3 0.00123 -0.00395 -0.00205
Au4 -0.00438 -0.00478 -0.00658
Au5 -0.00082 0.00066 0.00084
Au6 0.00000 0.00001 -0.00101

Br13 moved by 0.01500 -0.00026 0.00004; energy -197948.114264
Br1 -0.00037 -0.00006 0.00226
Br2 0.00750 0.00021 0.01212
Br3 -0.00029 -0.00003 -0.00026
Br4 0.00037 0.00004 0.00026
Br5 0.00096 0.00211 -0.00259
Br6 0.00024 0.00005 -0.00023
Br7 0.00018 0.00043 -0.00058
Br8 0.00155 -0.00295 -0.00271
Br9 0.00039 0.00098 -0.00058
Br10 0.00036 -0.00070 0.00115
Br11 0.00025 -0.00005 -0.00050
Br12 0.00024 -0.00009 0.00045
Br13 -0.07835 -0.00131 -0.02166
Br14 0.00016 0.00017 -0.00006
Br15 -0.00049 -0.00005 -0.00009
Br16 0.00139 -0.00008 -0.00260
Br17 0.00187 0.00109 -0.00088
Br18 0.00084 -0.00073 -0.00031
Br19 -0.00220 -0.00031 -0.00064
Br20 0.00011 -0.00011 0.00005
Br21 -0.00020 0.00004 -0.00006
Br22 0.01233 0.00002 -0.00144
Sm1 0.02782 0.01886 0.00846
Sm2 -0.00129 0.00057 0.00119
Sm3 0.00030 -0.00056 0.00075
Sm4 0.02701 -0.01764 0.00835
Sm5 -0.00038 -0.00026 0.00101
Sm6 0.00060 0.00006 0.00032
Sm7 -0.00077 -0.00002 -0.00014
Sm8 -0.00026 0.00029 -0.00087
Au1 0.00001 0.00026 0.00000
Au2 0.00097 -0.00023 -0.00027
Au3 -0.00005 -0.00060 -0.00007
Au4 0.00003 -0.00027 -0.00001
Au5 -0.00096 0.00017 0.00037
Au6 0.00014 0.00071 -0.00019

Br13 moved by -0.01500 0.00026 -0.00004; energy -197948.114265
Br1 -0.00006 -0.00015 -0.00173
Br2 -0.00715 0.00008 -0.01157
Br3 -0.00033 -0.00003 -0.00009
Br4 0.00024 0.00002 0.00009
Br5 -0.00146 -0.00216 0.00349
Br6 0.00023 0.00002 -0.00067
Br7 0.00008 0.00046 -0.00085
Br8 -0.00183 0.00203 0.00413
Br9 0.00044 0.00106 -0.00073
Br10 -0.00120 -0.00135 0.00014
Br11 -0.00071 0.00027 -0.00027
Br12 0.00021 -0.00013 0.00032
Br13 0.07717 0.00140 0.02106
Br14 -0.00022 -0.00023 -0.00062
Br15 -0.00069 0.00008 -0.00023
Br16 -0.00122 -0.00009 0.00295
Br17 -0.00150 -0.00091 0.00040
Br18 -0.00120 0.00046 -0.00006
Br19 0.00339 0.00027 0.00095
Br20 -0.00027 0.00028 -0.00041
Br21 -0.00036 -0.00007 -0.00019
Br22 -0.01219 0.00005 0.00207
Sm1 -0.02801 -0.01864 -0.00936
Sm2 0.00230 0.00034 0.00007
Sm3 0.00127 -0.00028 -0.00004
Sm4 -0.02766 0.01732 -0.00871
Sm5 0.00081 -0.00036 0.00009
Sm6 0.00094 0.00005 -0.00091
Sm7 -0.00073 -0.00008 0.00074
Sm8 -0.00014 0.00033 -0.00023
Au1 -0.00005 0.00030 -0.00006
Au2 0.00096 -0.00020 -0.00050
Au3 -0.00017 -0.00070 0.00038
Au4 0.00001 -0.00029 0.00008
Au5 -0.00097 0.00026 0.00040
Au6 0.00007 0.00059 -0.00012

Br13 moved by -0.00015 0.01500 0.00003; energy -197948.114489
Br1 -0.00024 0.00328 0.00032
Br2 0.00005 -0.00451 -0.00002
Br3 -0.00030 0.00013 -0.00017
Br4 0.00032 0.00007 0.00021
Br5 0.00422 0.00365 -0.00599
Br6 0.00025 0.00004 -0.00040
Br7 0.00014 0.00042 -0.00072
Br8 -0.00491 0.00339 0.00687
Br9 0.00035 0.00101 -0.00070
Br10 0.00005 -0.00063 0.00109
Br11 -0.00043 0.00035 -0.00036
Br12 0.00022 -0.00007 0.00041
Br13 -0.00221 -0.04793 -0.00074
Br14 -0.00012 -0.00008 -0.00049
Br15 -0.00067 0.00004 -0.00048
Br16 0.00024 0.00582 -0.00004
Br17 -0.00012 0.00019 -0.00231
Br18 0.00062 -0.00019 0.00156
Br19 0.00048 0.01071 0.00018
Br20 0.00002 0.00006 -0.00007
Br21 -0.00022 0.00000 0.00021
Br22 -0.00017 -0.00298 0.00026
Sm1 0.01281 0.01470 0.00573
Sm2 0.00059 0.00164 0.00061
Sm3 0.00079 -0.00173 0.00039
Sm4 -0.01179 0.01271 -0.00546
Sm5 0.00027 -0.00245 0.00053
Sm6 0.00073 0.00194 -0.00037
Sm7 -0.00079 0.00022 0.00035
Sm8 -0.00025 0.00009 -0.00054
Au1 -0.00009 0.00024 -0.00016
Au2 0.00118 -0.00016 -0.00021
Au3 -0.00005 -0.00055 0.00009
Au4 -0.00007 -0.00029 0.00008
Au5 -0.00093 0.00019 0.00046
Au6 0.00004 0.00067 -0.00016

Br13 moved by 0.00015 -0.01500 -0.00003; energy -197948.114488
Br1 -0.00017 -0.00349 0.00020
Br2 0.00016 0.00480 0.00028
Br3 -0.00031 -0.00020 -0.00019
Br4 0.00029 -0.00001 0.00015
Br5 -0.00462 -0.00369 0.00679
Br6 0.00022 0.00003 -0.00050
Br7 0.00012 0.00047 -0.00071
Br8 0.00472 -0.00431 -0.00554
Br9 0.00047 0.00103 -0.00061
Br10 -0.00088 -0.00141 0.00021
Br11 -0.00002 -0.00013 -0.00041
Br12 0.00023 -0.00014 0.00036
Br13 0.00064 0.04789 0.00064
Br14 0.00006 0.00002 -0.00019
Br15 -0.00051 0.00000 0.00017
Br16 -0.00007 -0.00598 0.00037
Br17 0.00055 0.00003 0.00184
Br18 -0.00093 -0.00010 -0.00190
Br19 0.00075 -0.01075 0.00014
Br20 -0.00018 0.00011 -0.00029
Br21 -0.00033 -0.00003 -0.00046
Br22 0.00019 0.00303 0.00041
Sm1 -0.01276 -0.01460 -0.00665
Sm2 0.00043 -0.00073 0.00065
Sm3 0.00079 0.00088 0.00033
Sm4 0.01120 -0.01280 0.00503
Sm5 0.00014 0.00183 0.00057
Sm6 0.00077 -0.00185 -0.00026
Sm7 -0.00071 -0.00032 0.00025
Sm8 -0.00016 0.00054 -0.00056
Au1 0.00006 0.00032 0.00009
Au2 0.00075 -0.00028 -0.00057
Au3 -0.00016 -0.00075 0.00022
Au4 0.00010 -0.00027 -0.00001
Au5 -0.00100 0.00024 0.00032
Au6 0.00017 0.00063 -0.00016

Br13 moved by 0.00057 0.00172 0.01489; energy -197948.114539
Br1 -0.00016 0.00030 -0.00010
Br2 0.01738 -0.00045 0.01681
Br3 -0.00033 -0.00003 0.00029
Br4 0.00027 -0.00001 0.00058
Br5 -0.00426 -0.00428 0.00456
Br6 0.00008 0.00005 0.00043
Br7 0.00008 0.00041 0.00003
Br8 -0.00539 0.00466 0.00573
Br9 0.00040 0.00095 -0.00033
Br10 0.00003 -0.00060 0.00120
Br11 -0.00036 0.00016 -0.00050
Br12 0.00030 -0.00006 0.00069
Br13 -0.02437 -0.00644 -0.03990
Br14 -0.00008 0.00040 0.00039
Br15 -0.00053 -0.00031 -0.00018
Br16 0.00150 0.00073 -0.00227
Br17 -0.00072 -0.00057 -0.00038
Br18 -0.00053 0.00026 -0.00006
Br19 -0.00034 0.00126 -0.00033
Br20 -0.00013 -0.00040 0.00057
Br21 -0.00020 0.00032 -0.00002
Br22 -0.00059 -0.00042 -0.00062
Sm1 0.01025 0.00854 0.00967
Sm2 -0.00193 0.00062 -0.00112
Sm3 0.00072 -0.00059 -0.00011
Sm4 0.00676 -0.00453 0.00861
Sm5 0.00134 -0.00063 0.00045
Sm6 0.00143 0.00028 -0.00102
Sm7 -0.00066 -0.00009 -0.00121
Sm8 -0.00011 0.00034 -0.00192
Au1 -0.00001 0.00031 -0.00012
Au2 0.00093 -0.00023 -0.00023
Au3 -0.00011 -0.00056 -0.00004
Au4 0.00005 -0.00033 0.00005
Au5 -0.00092 0.00016 0.00068
Au6 0.00021 0.00079 -0.00029

Br13 moved by -0.00057 -0.00172 -0.01489; energy -197948.114535
Br1 -0.00026 -0.00050 0.00058
Br2 -0.01657 0.00071 -0.01599
Br3 -0.00028 -0.00003 -0.00065
Br4 0.00034 0.00007 -0.00023
Br5 0.00387 0.00431 -0.00373
Br6 0.00039 0.00002 -0.00134
Br7 0.00018 0.00048 -0.00148
Br8 0.00527 -0.00569 -0.00440
Br9 0.00042 0.00110 -0.00098
Br10 -0.00088 -0.00147 0.00008
Br11 -0.00009 0.00006 -0.00026
Br12 0.00015 -0.00015 0.00008
Br13 0.02432 0.00638 0.04014
Br14 0.00002 -0.00045 -0.00107
Br15 -0.00065 0.00034 -0.00014
Br16 -0.00135 -0.00088 0.00264
Br17 0.00111 0.00077 -0.00014
Br18 0.00017 -0.00054 -0.00033
Br19 0.00153 -0.00129 0.00065
Br20 -0.00003 0.00056 -0.00093
Br21 -0.00035 -0.00035 -0.00023
Br22 0.00059 0.00047 0.00133
Sm1 -0.01112 -0.00930 -0.01104
Sm2 0.00290 0.00029 0.00239
Sm3 0.00086 -0.00026 0.00086
Sm4 -0.00839 0.00538 -0.00948
Sm5 -0.00094 0.00001 0.00064
Sm6 0.00008 -0.00018 0.00041
Sm7 -0.00084 -0.00001 0.00181
Sm8 -0.00030 0.00029 0.00083
Au1 -0.00002 0.00026 0.00006
Au2 0.00100 -0.00020 -0.00054
Au3 -0.00010 -0.00074 0.00036
Au4 -0.00002 -0.00024 0.00001
Au5 -0.00101 0.00027 0.00009
Au6 0.00000 0.00051 -0.00002

Br14 moved by 0.01500 -0.00026 0.00004; energy -197948.114329
Br1 -0.00061 -0.00275 0.00369
Br2 -0.00046 0.00259 0.00337
Br3 -0.00056 -0.00001 -0.00050
Br4 0.00004 0.00015 0.00063
Br5 -0.00021 -0.00004 0.00002
Br6 0.00275 -0.00409 0.00506
Br7 0.00260 0.00513 0.00467
Br8 -0.00011 -0.00044 0.00044
Br9 0.00185 -0.00238 -0.00503
Br10 -0.00036 -0.00093 0.00050
Br11 -0.00027 0.00007 -0.00050
Br12 0.00101 0.00333 -0.00349
Br13 0.00046 -0.00008 0.00007
Br14 -0.06923 0.00170 0.00756
Br15 0.00079 -0.00033 0.00120
Br16 -0.00004 -0.00003 -0.00017
Br17 -0.00092 -0.00011 -0.00244
Br18 0.00072 -0.00003 -0.00344
Br19 0.00081 0.00009 0.00014
Br20 -0.00148 -0.00015 0.00101
Br21 0.01203 -0.00001 -0.00123
Br22 -0.00008 -0.00001 0.00000
Sm1 -0.00002 -0.00051 -0.00007
Sm2 0.02312 -0.01558 -0.01147
Sm3 0.02104 0.01443 -0.01020
Sm4 0.00003 0.00049 0.00000
Sm5 0.00043 -0.00030 0.00113
Sm6 0.00080 0.00003 0.00038
Sm7 0.00372 0.00003 0.01045
Sm8 0.00259 0.00015 -0.00113
Au1 0.00000 0.00032 0.00010
Au2 0.00094 -0.00027 -0.00048
Au3 -0.00017 -0.00070 0.00030
Au4 -0.00026 -0.00030 -0.00037
Au5 -0.00104 0.00032 -0.00029
Au6 0.00011 0.00022 0.00006

Br14 moved by -0.01500 0.00026 -0.00004; energy -197948.114335
Br1 0.00022 0.00255 -0.00320
Br2 0.00082 -0.00230 -0.00301
Br3 -0.00004 -0.00006 0.00015
Br4 0.00057 -0.00008 -0.00028
Br5 -0.00026 -0.00003 0.00087
Br6 -0.00225 0.00409 -0.00590
Br7 -0.00232 -0.00417 -0.00607
Br8 -0.00014 -0.00045 0.00099
Br9 -0.00103 0.00448 0.00380
Br10 -0.00047 -0.00111 0.00081
Br11 -0.00019 0.00015 -0.00027
Br12 -0.00054 -0.00359 0.00432
Br13 0.00009 0.00011 0.00018
Br14 0.06825 -0.00165 -0.00737
Br15 -0.00198 0.00036 -0.00151
Br16 0.00020 -0.00013 0.00052
Br17 0.00132 0.00030 0.00190
Br18 -0.00105 -0.00026 0.00305
Br19 0.00038 -0.00012 0.00017
Br20 0.00133 0.00031 -0.00136
Br21 -0.01249 0.00000 0.00090
Br22 0.00015 0.00007 0.00066
Sm1 -0.00098 -0.00040 -0.00117
Sm2 -0.02159 0.01564 0.01222
Sm3 -0.01907 -0.01455 0.01052
Sm4 -0.00160 0.00036 -0.00071
Sm5 -0.00002 -0.00033 -0.00002
Sm6 0.00070 0.00007 -0.00096
Sm7 -0.00539 -0.00013 -0.00991
Sm8 -0.00304 0.00048 0.00004
Au1 -0.00003 0.00025 -0.00017
Au2 0.00099 -0.00016 -0.00031
Au3 -0.00005 -0.00060 0.00001
Au4 0.00029 -0.00026 0.00043
Au5 -0.00089 0.00011 0.00106
Au6 0.00011 0.00108 -0.00039

Br14 moved by -0.00015 0.01500 0.00003; energy -197948.114382
Br1 -0.00193 0.00438 -0.00716
Br2 0.00187 0.00464 0.00785
Br3 -0.00032 0.00004 -0.00020
Br4 0.00029 0.00041 0.00024
Br5 -0.00024 -0.00002 0.00043
Br6 -0.00393 0.00431 -0.00683
Br7 0.00533 0.00578 0.00627
Br8 -0.00012 -0.00048 0.00075
Br9 -0.00177 0.00384 0.00380
Br10 -0.00048 -0.00105 0.00073
Br11 -0.00022 0.00014 -0.00038
Br12 0.00180 0.00275 -0.00371
Br13 0.00047 -0.00003 0.00055
Br14 0.00045 -0.06210 -0.00225
Br15 -0.00072 0.00567 -0.00016
Br16 0.00010 0.00000 0.00028
Br17 0.00021 0.00334 -0.00021
Br18 -0.00011 -0.00218 -0.00018
Br19 0.00039 -0.00007 -0.00026
Br20 -0.00014 0.00679 -0.00020
Br21 -0.00048 -0.00302 -0.00020
Br22 -0.00001 0.00011 0.00027
Sm1 -0.00052 0.00091 -0.00063
Sm2 -0.01201 0.01284 0.00849
Sm3 0.01283 0.01232 -0.00715
Sm4 -0.00078 -0.00133 -0.00039
Sm5 0.00026 -0.00032 0.00053
Sm6 0.00077 0.00016 -0.00035
Sm7 -0.00075 0.00448 0.00051
Sm8 0.00000 -0.00250 -0.00048
Au1 -0.00012 0.00028 0.00033
Au2 0.00090 -0.00036 -0.00068
Au3 -0.00012 -0.00066 0.00008
Au4 -0.00014 -0.00035 -0.00037
Au5 -0.00090 0.00017 0.00094
Au6 0.00014 0.00109 -0.00027

Br14 moved by 0.00015 -0.01500 -0.00003; energy -197948.114383
Br1 0.00148 -0.00454 0.00753
Br2 -0.00157 -0.00440 -0.00761
Br3 -0.00030 -0.00011 -0.00015
Br4 0.00032 -0.00034 0.00012
Br5 -0.00022 -0.00004 0.00046
Br6 0.00447 -0.00426 0.00602
Br7 -0.00497 -0.00486 -0.00760
Br8 -0.00014 -0.00041 0.00067
Br9 0.00254 -0.00177 -0.00503
Br10 -0.00035 -0.00099 0.00058
Br11 -0.00024 0.00008 -0.00039
Br12 -0.00140 -0.00299 0.00455
Br13 0.00008 0.00006 -0.00030
Br14 -0.00218 0.06202 0.00260
Br15 -0.00044 -0.00564 -0.00013
Br16 0.00006 -0.00016 0.00007
Br17 0.00018 -0.00314 -0.00033
Br18 -0.00023 0.00189 -0.00020
Br19 0.00079 0.00003 0.00056
Br20 0.00001 -0.00666 -0.00015
Br21 -0.00009 0.00299 -0.00002
Br22 0.00007 -0.00006 0.00039
Sm1 -0.00048 -0.00182 -0.00061
Sm2 0.01385 -0.01264 -0.00779
Sm3 -0.01045 -0.01242 0.00735
Sm4 -0.00079 0.00218 -0.00032
Sm5 0.00015 -0.00030 0.00058
Sm6 0.00073 -0.00006 -0.00023
Sm7 -0.00075 -0.00457 0.00007
Sm8 -0.00040 0.00312 -0.00063
Au1 0.00009 0.00029 -0.00040
Au2 0.00103 -0.00008 -0.00010
Au3 -0.00009 -0.00064 0.00023
Au4 0.00017 -0.00022 0.00043
Au5 -0.00103 0.00027 -0.00018
Au6 0.00007 0.00021 -0.00004

Br14 moved by 0.00057 0.00172 0.01489; energy -197948.114238
Br1 0.00187 -0.00620 0.00779
Br2 0.00270 0.00780 0.01028
Br3 -0.00033 0.00012 0.00026
Br4 0.00031 -0.00016 0.00064
Br5 -0.00051 0.00000 0.00225
Br6 0.00440 -0.00454 0.00132
Br7 0.00601 0.00707 0.00270
Br8 -0.00032 -0.00054 0.00265
Br9 -0.00231 0.00525 0.00354
Br10 -0.00045 -0.00117 0.00125
Br11 -0.00005 0.00022 0.00029
Br12 -0.00170 -0.00400 0.00335
Br13 0.00058 -0.00014 0.00092
Br14 0.00471 -0.00920 -0.08093
Br15 -0.00332 0.00075 -0.00232
Br16 -0.00031 -0.00006 0.00151
Br17 0.00063 0.00049 0.00033
Br18 -0.00387 -0.00049 0.00679
Br19 0.00079 0.00010 0.00084
Br20 0.00105 0.00096 -0.00195
Br21 -0.00158 -0.00045 -0.00107
Br22 -0.00031 -0.00003 0.00170
Sm1 -0.00115 -0.00025 -0.00382
Sm2 -0.00765 0.00544 0.01274
Sm3 -0.00370 -0.00215 0.01033
Sm4 -0.00031 0.00012 -0.00392
Sm5 0.00021 -0.00035 -0.00218
Sm6 0.00075 0.00000 -0.00315
Sm7 0.00365 0.00045 0.02388
Sm8 -0.00019 0.00018 0.00033
Au1 -0.00062 -0.00013 0.00107
Au2 0.00122 0.00043 0.00079
Au3 0.00016 -0.00041 -0.00022
Au4 0.00044 0.00003 0.00056
Au5 -0.00078 -0.00027 0.00147
Au6 0.00001 0.00112 -0.00002

Br14 moved by -0.00057 -0.00172 -0.01489; energy -197948.114257
Br1 -0.00233 0.00616 -0.00739
Br2 -0.00246 -0.00777 -0.01016
Br3 -0.00028 -0.00017 -0.00062
Br4 0.00030 0.00021 -0.00029
Br5 0.00004 -0.00007 -0.00133
Br6 -0.00387 0.00455 -0.00223
Br7 -0.00563 -0.00607 -0.00409
Br8 0.00006 -0.00036 -0.00120
Br9 0.00306 -0.00308 -0.00475
Br10 -0.00038 -0.00088 0.00007
Br11 -0.00040 0.00000 -0.00105
Br12 0.00212 0.00370 -0.00253
Br13 -0.00002 0.00017 -0.00066
Br14 -0.00530 0.00937 0.07849
Br15 0.00213 -0.00074 0.00200
Br16 0.00047 -0.00011 -0.00114
Br17 -0.00021 -0.00029 -0.00080
Br18 0.00367 0.00021 -0.00735
Br19 0.00040 -0.00014 -0.00051
Br20 -0.00120 -0.00079 0.00157
Br21 0.00097 0.00042 0.00084
Br22 0.00037 0.00008 -0.00101
Sm1 0.00015 -0.00066 0.00250
Sm2 0.00891 -0.00486 -0.01153
Sm3 0.00533 0.00143 -0.00955
Sm4 -0.00128 0.00074 0.00314
Sm5 0.00019 -0.00028 0.00325
Sm6 0.00075 0.00010 0.00252
Sm7 -0.00491 -0.00055 -0.02124
Sm8 -0.00023 0.00044 -0.00138
Au1 0.00058 0.00069 -0.00111
Au2 0.00072 -0.00085 -0.00154
Au3 -0.00037 -0.00088 0.00053
Au4 -0.00040 -0.00060 -0.00048
Au5 -0.00115 0.00070 -0.00067
Au6 0.00020 0.00018 -0.00029

Br15 moved by 0.01500 -0.00026 0.00004; energy -197948.114242
Br1 0.00093 -0.00080 0.00004
Br2 0.00198 0.00122 -0.00052
Br3 -0.00024 -0.00003 -0.00012
Br4 0.00028 0.00003 0.00019
Br5 -0.00019 -0.00002 0.00062
Br6 0.00153 -0.00194 -0.00362
Br7 0.00147 0.00260 -0.00390
Br8 -0.00012 -0.00046 0.00089
Br9 0.00070 0.00069 -0.00051
Br10 -0.00044 -0.00104 0.00071
Br11 -0.00022 0.00011 -0.00032
Br12 0.00107 0.00025 0.00065
Br13 0.00038 -0.00006 0.00020
Br14 0.00137 -0.00025 -0.00312
Br15 -0.07979 0.00010 -0.02099
Br16 0.00029 0.00012 0.00044
Br17 0.00768 0.00029 0.01164
Br18 -0.00028 -0.00023 0.00171
Br19 0.00067 0.00005 0.00021
Br20 0.01220 0.00028 -0.00199
Br21 -0.00307 -0.00036 -0.00094
Br22 0.00024 -0.00017 0.00054
Sm1 -0.00097 -0.00059 -0.00020
Sm2 0.02903 -0.01750 0.00911
Sm3 0.02852 0.01716 0.00859
Sm4 -0.00260 0.00051 0.00022
Sm5 0.00018 -0.00035 0.00020
Sm6 0.00069 0.00006 -0.00068
Sm7 -0.00111 -0.00012 0.00104
Sm8 -0.00051 0.00041 -0.00010
Au1 0.00000 0.00030 -0.00008
Au2 0.00100 -0.00027 -0.00038
Au3 -0.00005 -0.00061 0.00013
Au4 0.00006 -0.00026 0.00003
Au5 -0.00091 0.00017 0.00051
Au6 0.00021 0.00071 -0.00021

Br15 moved by -0.01500 0.00026 -0.00004; energy -197948.114251
Br1 -0.00132 0.00058 0.00045
Br2 -0.00161 -0.00090 0.00086
Br3 -0.00037 -0.00003 -0.00024
Br4 0.00033 0.00003 0.00016
Br5 -0.00027 -0.00005 0.00028
Br6 -0.00104 0.00202 0.00273
Br7 -0.00118 -0.00173 0.00247
Br8 -0.00014 -0.00043 0.00055
Br9 0.00013 0.00134 -0.00079
Br10 -0.00039 -0.00100 0.00060
Br11 -0.00024 0.00010 -0.00045
Br12 -0.00060 -0.00045 0.00014
Br13 0.00018 0.00009 0.00005
Br14 -0.00143 0.00019 0.00246
Br15 0.08049 -0.00017 0.02153
Br16 -0.00013 -0.00029 -0.00008
Br17 -0.00728 -0.00009 -0.01233
Br18 -0.00003 -0.00005 -0.00211
Br19 0.00051 -0.00008 0.00010
Br20 -0.01247 -0.00013 0.00168
Br21 0.00252 0.00033 0.00069
Br22 -0.00017 0.00022 0.00013
Sm1 -0.00002 -0.00032 -0.00104
Sm2 -0.02903 0.01964 -0.00824
Sm3 -0.02781 -0.01914 -0.00821
Sm4 0.00101 0.00033 -0.00095
Sm5 0.00022 -0.00028 0.00090
Sm6 0.00081 0.00004 0.00009
Sm7 -0.00042 0.00002 -0.00044
Sm8 0.00007 0.00021 -0.00099
Au1 -0.00004 0.00027 0.00002
Au2 0.00093 -0.00016 -0.00040
Au3 -0.00016 -0.00068 0.00019
Au4 -0.00002 -0.00030 0.00003
Au5 -0.00102 0.00027 0.00026
Au6 0.00000 0.00059 -0.00010

Br15 moved by -0.00015 0.01500 0.00003; energy -197948.114493
Br1 0.00046 -0.00006 0.00210
Br2 -0.00013 0.00026 -0.00196
Br3 -0.00032 -0.00008 -0.00019
Br4 0.00030 -0.00003 0.00015
Br5 -0.00026 -0.00004 0.00038
Br6 -0.00378 0.00322 0.00556
Br7 0.00459 0.00415 -0.00691
Br8 -0.00014 -0.00042 0.00075
Br9 0.00025 0.00150 -0.00086
Br10 -0.00032 -0.00100 0.00072
Br11 -0.00022 0.00006 -0.00045
Br12 0.00068 0.00032 0.00070
Br13 0.00021 0.00003 -0.00020
Br14 -0.00029 0.00563 -0.00019
Br15 0.00057 -0.04733 0.00093
Br16 -0.00001 -0.00013 0.00005
Br17 0.00034 -0.00460 -0.00021
Br18 -0.00023 0.00327 -0.00020
Br19 0.00066 0.00001 0.00049
Br20 -0.00042 -0.00322 -0.00011
Br21 -0.00038 0.01072 -0.00007
Br22 0.00013 -0.00002 0.00046
Sm1 -0.00047 -0.00182 -0.00060
Sm2 -0.01264 0.01498 -0.00528
Sm3 0.01228 0.01307 0.00550
Sm4 -0.00074 0.00161 -0.00045
Sm5 0.00024 -0.00001 0.00052
Sm6 0.00075 -0.00026 -0.00031
Sm7 -0.00078 -0.00200 0.00031
Sm8 -0.00026 0.00216 -0.00050
Au1 0.00014 0.00032 -0.00010
Au2 0.00092 -0.00017 -0.00050
Au3 -0.00004 -0.00068 0.00016
Au4 0.00014 -0.00018 0.00023
Au5 -0.00120 0.00020 0.00017
Au6 -0.00003 0.00057 -0.00010

Br15 moved by 0.00015 -0.01500 -0.00003; energy -197948.114492
Br1 -0.00090 -0.00014 -0.00163
Br2 0.00044 0.00002 0.00230
Br3 -0.00029 0.00002 -0.00017
Br4 0.00031 0.00010 0.00021
Br5 -0.00021 -0.00002 0.00052
Br6 0.00419 -0.00313 -0.00637
Br7 -0.00439 -0.00329 0.00557
Br8 -0.00012 -0.00047 0.00069
Br9 0.00058 0.00054 -0.00044
Br10 -0.00050 -0.00105 0.00059
Br11 -0.00023 0.00016 -0.00031
Br12 -0.00023 -0.00054 0.00007
Br13 0.00034 -0.00001 0.00045
Br14 0.00022 -0.00568 -0.00046
Br15 0.00038 0.04738 -0.00090
Br16 0.00018 -0.00003 0.00031
Br17 0.00019 0.00481 -0.00019
Br18 -0.00010 -0.00355 -0.00018
Br19 0.00053 -0.00004 -0.00019
Br20 0.00031 0.00339 -0.00024
Br21 -0.00022 -0.01074 -0.00018
Br22 -0.00007 0.00007 0.00021
Sm1 -0.00052 0.00091 -0.00064
Sm2 0.01260 -0.01312 0.00623
Sm3 -0.01171 -0.01487 -0.00506
Sm4 -0.00086 -0.00077 -0.00029
Sm5 0.00017 -0.00061 0.00058
Sm6 0.00075 0.00036 -0.00029
Sm7 -0.00073 0.00191 0.00028
Sm8 -0.00015 -0.00154 -0.00058
Au1 -0.00018 0.00025 0.00004
Au2 0.00100 -0.00026 -0.00027
Au3 -0.00017 -0.00062 0.00015
Au4 -0.00011 -0.00038 -0.00017
Au5 -0.00074 0.00024 0.00060
Au6 0.00024 0.00073 -0.00021

Br15 moved by 0.00057 0.00172 0.01489; energy -197948.114541
Br1 -0.00063 0.00035 0.00042
Br2 -0.00083 -0.00055 0.00010
Br3 -0.00039 -0.00003 0.00006
Br4 0.00028 0.00000 0.00028
Br5 -0.00033 0.00000 0.00128
Br6 -0.00439 0.00449 0.00471
Br7 -0.00392 -0.00393 0.00300
Br8 -0.00028 -0.00048 0.00156
Br9 0.00035 0.00085 -0.00047
Br10 -0.00038 -0.00113 0.00100
Br11 -0.00017 0.00020 -0.00001
Br12 0.00052 0.00019 0.00072
Br13 0.00034 -0.00031 0.00011
Br14 0.00135 0.00061 -0.00265
Br15 -0.02445 -0.00462 -0.03952
Br16 0.00004 0.00033 0.00088
Br17 0.01705 -0.00030 0.01593
Br18 -0.00012 0.00025 -0.00052
Br19 0.00067 0.00033 0.00025
Br20 -0.00091 -0.00029 -0.00111
Br21 -0.00119 0.00122 -0.00062
Br22 0.00003 -0.00039 0.00109
Sm1 -0.00058 -0.00060 -0.00111
Sm2 0.00817 -0.00471 0.00927
Sm3 0.01098 0.00776 0.01026
Sm4 -0.00320 0.00051 -0.00213
Sm5 0.00032 -0.00015 -0.00076
Sm6 0.00087 -0.00013 -0.00177
Sm7 0.00029 -0.00025 0.00091
Sm8 0.00040 0.00055 -0.00126
Au1 0.00006 0.00028 0.00004
Au2 0.00102 -0.00024 -0.00017
Au3 -0.00004 -0.00048 0.00000
Au4 -0.00002 -0.00029 0.00000
Au5 -0.00108 0.00023 0.00039
Au6 0.00017 0.00073 -0.00017

Br15 moved by -0.00057 -0.00172 -0.01489; energy -197948.114546
Br1 0.00025 -0.00056 0.00010
Br2 0.00119 0.00084 0.00029
Br3 -0.00022 -0.00003 -0.00042
Br4 0.00033 0.00006 0.00007
Br5 -0.00014 -0.00007 -0.00037
Br6 0.00474 -0.00430 -0.00550
Br7 0.00410 0.00473 -0.00438
Br8 0.00002 -0.00041 -0.00012
Br9 0.00048 0.00118 -0.00083
Br10 -0.00044 -0.00091 0.00031
Br11 -0.00029 0.00002 -0.00075
Br12 -0.00005 -0.00040 0.00007
Br13 0.00022 0.00034 0.00015
Br14 -0.00140 -0.00069 0.00196
Br15 0.02382 0.00476 0.03921
Br16 0.00012 -0.00050 -0.00052
Br17 -0.01712 0.00052 -0.01688
Br18 -0.00022 -0.00054 0.00017
Br19 0.00052 -0.00037 0.00006
Br20 0.00082 0.00046 0.00071
Br21 0.00062 -0.00125 0.00036
Br22 0.00003 0.00045 -0.00041
Sm1 -0.00042 -0.00031 -0.00017
Sm2 -0.00710 0.00559 -0.00787
Sm3 -0.00951 -0.00873 -0.00942
Sm4 0.00165 0.00034 0.00139
Sm5 0.00009 -0.00047 0.00185
Sm6 0.00064 0.00023 0.00116
Sm7 -0.00179 0.00014 -0.00030
Sm8 -0.00081 0.00008 0.00018
Au1 -0.00009 0.00029 -0.00010
Au2 0.00091 -0.00019 -0.00060
Au3 -0.00017 -0.00081 0.00031
Au4 0.00006 -0.00027 0.00006
Au5 -0.00085 0.00021 0.00038
Au6 0.00004 0.00057 -0.00014

Br16 moved by 0.01500 -0.00026 0.00004; energy -197948.114301
Br1 0.00045 -0.00008 -0.00266
Br2 -0.00106 0.00019 -0.00223
Br3 -0.00053 -0.00005 -0.00025
Br4 0.00025 0.00008 -0.00001
Br5 0.00260 0.00470 0.00612
Br6 0.00025 0.00002 -0.00081
Br7 0.00013 0.00049 -0.00118
Br8 0.00385 -0.00681 0.00753
Br9 0.00069 0.00123 -0.00090
Br10 0.00194 0.00349 -0.00467
Br11 0.00205 -0.00487 -0.00582
Br12 0.00022 -0.00011 0.00033
Br13 0.00158 0.00008 0.00148
Br14 -0.00015 -0.00001 -0.00072
Br15 -0.00039 -0.00008 -0.00019
Br16 -0.07286 0.00185 0.01416
Br17 -0.00040 0.00240 0.00276
Br18 -0.00067 -0.00246 0.00280
Br19 0.01285 -0.00020 -0.00113
Br20 -0.00019 0.00008 -0.00057
Br21 -0.00008 0.00009 -0.00018
Br22 -0.00138 -0.00018 0.00152
Sm1 0.02137 0.01529 -0.01299
Sm2 0.00137 0.00039 0.00109
Sm3 0.00130 -0.00033 0.00097
Sm4 0.02131 -0.01508 -0.01222
Sm5 0.00394 -0.00013 0.00689
Sm6 0.00303 0.00036 -0.00091
Sm7 -0.00062 0.00001 0.00103
Sm8 -0.00015 0.00036 0.00003
Au1 -0.00006 0.00025 -0.00023
Au2 0.00084 -0.00030 -0.00079
Au3 -0.00047 -0.00109 0.00137
Au4 0.00013 -0.00035 0.00013
Au5 -0.00093 0.00027 0.00035
Au6 -0.00023 0.00052 -0.00012

Br16 moved by -0.01500 0.00026 -0.00004; energy -197948.114294
Br1 -0.00086 -0.00012 0.00318
Br2 0.00140 0.00010 0.00263
Br3 -0.00008 -0.00001 -0.00010
Br4 0.00035 -0.00002 0.00037
Br5 -0.00309 -0.00483 -0.00527
Br6 0.00021 0.00005 -0.00009
Br7 0.00013 0.00041 -0.00026
Br8 -0.00415 0.00601 -0.00617
Br9 0.00014 0.00081 -0.00042
Br10 -0.00276 -0.00547 0.00589
Br11 -0.00251 0.00501 0.00495
Br12 0.00023 -0.00011 0.00044
Br13 -0.00101 -0.00005 -0.00123
Br14 0.00008 -0.00004 0.00005
Br15 -0.00080 0.00011 -0.00012
Br16 0.07399 -0.00207 -0.01453
Br17 0.00080 -0.00220 -0.00326
Br18 0.00032 0.00217 -0.00317
Br19 -0.01181 0.00015 0.00152
Br20 0.00002 0.00008 0.00022
Br21 -0.00048 -0.00011 -0.00007
Br22 0.00144 0.00024 -0.00086
Sm1 -0.02277 -0.01698 0.01221
Sm2 -0.00037 0.00052 0.00015
Sm3 0.00029 -0.00051 -0.00024
Sm4 -0.02336 0.01675 0.01198
Sm5 -0.00343 -0.00050 -0.00587
Sm6 -0.00149 -0.00025 0.00029
Sm7 -0.00088 -0.00011 -0.00044
Sm8 -0.00025 0.00027 -0.00114
Au1 0.00002 0.00032 0.00017
Au2 0.00108 -0.00013 0.00002
Au3 0.00025 -0.00021 -0.00104
Au4 -0.00010 -0.00021 -0.00006
Au5 -0.00099 0.00016 0.00043
Au6 0.00044 0.00078 -0.00019

Br16 moved by -0.00015 0.01500 0.00003; energy -197948.114345
Br1 -0.00016 -0.00234 0.00006
Br2 0.00008 0.00395 0.00012
Br3 -0.00030 -0.00014 -0.00015
Br4 0.00030 -0.00003 0.00019
Br5 0.00456 0.00542 0.00780
Br6 0.00024 0.00001 -0.00054
Br7 0.00013 0.00049 -0.00073
Br8 -0.00692 0.00650 -0.00746
Br9 0.00064 0.00119 -0.00079
Br10 0.00265 0.00289 -0.00460
Br11 -0.00303 0.00381 0.00481
Br12 0.00022 -0.00018 0.00027
Br13 0.00036 0.00591 0.00022
Br14 0.00002 0.00005 -0.00032
Br15 -0.00039 -0.00003 0.00026
Br16 0.00255 -0.06696 0.00115
Br17 0.00175 0.00411 0.00664
Br18 -0.00182 0.00376 -0.00693
Br19 0.00062 -0.00332 0.00015
Br20 -0.00008 0.00017 -0.00035
Br21 -0.00047 -0.00004 -0.00060
Br22 -0.00008 0.00674 0.00043
Sm1 0.01240 0.01285 -0.00959
Sm2 0.00053 -0.00143 0.00077
Sm3 0.00082 0.00104 0.00054
Sm4 -0.01436 0.01492 0.00833
Sm5 0.00038 0.00344 0.00010
Sm6 0.00071 -0.00260 -0.00059
Sm7 -0.00095 -0.00023 0.00051
Sm8 -0.00026 0.00043 -0.00054
Au1 0.00018 0.00057 0.00040
Au2 0.00095 -0.00029 -0.00078
Au3 -0.00054 -0.00119 0.00102
Au4 0.00020 -0.00024 -0.00028
Au5 -0.00094 0.00021 0.00050
Au6 0.00002 0.00056 -0.00005

Br16 moved by 0.00015 -0.01500 -0.00003; energy -197948.114347
Br1 -0.00024 0.00214 0.00045
Br2 0.00028 -0.00366 0.00028
Br3 -0.00030 0.00008 -0.00019
Br4 0.00030 0.00009 0.00018
Br5 -0.00511 -0.00551 -0.00701
Br6 0.00022 0.00006 -0.00035
Br7 0.00012 0.00040 -0.00070
Br8 0.00654 -0.00735 0.00876
Br9 0.00018 0.00085 -0.00052
Br10 -0.00342 -0.00491 0.00582
Br11 0.00263 -0.00359 -0.00566
Br12 0.00024 -0.00003 0.00050
Br13 0.00018 -0.00589 0.00001
Br14 -0.00008 -0.00011 -0.00035
Br15 -0.00080 0.00007 -0.00057
Br16 -0.00059 0.06679 -0.00170
Br17 -0.00131 -0.00387 -0.00703
Br18 0.00152 -0.00408 0.00666
Br19 0.00058 0.00328 0.00013
Br20 -0.00008 -0.00001 0.00000
Br21 -0.00008 0.00001 0.00035
Br22 0.00012 -0.00672 0.00024
Sm1 -0.01426 -0.01454 0.00894
Sm2 0.00046 0.00234 0.00047
Sm3 0.00076 -0.00188 0.00019
Sm4 0.01191 -0.01328 -0.00846
Sm5 0.00001 -0.00406 0.00087
Sm6 0.00078 0.00269 0.00000
Sm7 -0.00056 0.00013 0.00007
Sm8 -0.00015 0.00020 -0.00058
Au1 -0.00021 -0.00001 -0.00046
Au2 0.00098 -0.00014 0.00002
Au3 0.00033 -0.00011 -0.00071
Au4 -0.00017 -0.00033 0.00035
Au5 -0.00099 0.00022 0.00028
Au6 0.00020 0.00074 -0.00027

Br16 moved by 0.00057 0.00172 0.01489; energy -197948.114418
Br1 -0.00371 -0.00032 0.00690
Br2 0.00055 0.00053 0.00067
Br3 0.00007 0.00007 0.00031
Br4 -0.00027 -0.00013 0.00130
Br5 0.00537 0.00692 0.00448
Br6 -0.00002 0.00006 0.00125
Br7 -0.00010 0.00036 0.00087
Br8 0.00567 -0.00756 0.00330
Br9 0.00019 0.00070 0.00001
Br10 -0.00371 -0.00570 0.00521
Br11 -0.00446 0.00643 0.00521
Br12 0.00031 0.00006 0.00102
Br13 -0.00242 0.00048 -0.00213
Br14 -0.00038 0.00008 0.00097
Br15 -0.00031 -0.00012 0.00060
Br16 0.01200 -0.00615 -0.05754
Br17 0.00249 0.00689 0.00864
Br18 0.00190 -0.00601 0.00718
Br19 -0.00071 -0.00036 -0.00075
Br20 -0.00048 -0.00009 0.00110
Br21 -0.00007 0.00010 0.00054
Br22 0.00114 0.00079 -0.00140
Sm1 -0.00722 -0.00460 0.01113
Sm2 0.00100 0.00034 -0.00267
Sm3 0.00015 -0.00034 -0.00285
Sm4 -0.01003 0.00725 0.01315
Sm5 0.00174 -0.00017 -0.00128
Sm6 0.00101 -0.00051 0.00065
Sm7 -0.00060 -0.00017 -0.00256
Sm8 -0.00012 0.00040 -0.00300
Au1 0.00004 0.00030 -0.00003
Au2 0.00136 0.00002 0.00002
Au3 0.00020 -0.00033 -0.00069
Au4 0.00009 -0.00043 -0.00006
Au5 -0.00103 0.00007 0.00081
Au6 0.00037 0.00113 -0.00037

Br16 moved by -0.00057 -0.00172 -0.01489; energy -197948.114411
Br1 0.00319 0.00010 -0.00621
Br2 -0.00023 -0.00024 -0.00033
Br3 -0.00070 -0.00013 -0.00068
Br4 0.00090 0.00020 -0.00097
Br5 -0.00595 -0.00711 -0.00362
Br6 0.00049 0.00000 -0.00217
Br7 0.00036 0.00053 -0.00232
Br8 -0.00598 0.00673 -0.00185
Br9 0.00063 0.00135 -0.00133
Br10 0.00295 0.00375 -0.00397
Br11 0.00413 -0.00637 -0.00612
Br12 0.00014 -0.00028 -0.00026
Br13 0.00297 -0.00043 0.00238
Br14 0.00032 -0.00014 -0.00166
Br15 -0.00088 0.00015 -0.00091
Br16 -0.01140 0.00580 0.05840
Br17 -0.00200 -0.00647 -0.00893
Br18 -0.00218 0.00558 -0.00745
Br19 0.00195 0.00032 0.00104
Br20 0.00033 0.00025 -0.00147
Br21 -0.00050 -0.00013 -0.00080
Br22 -0.00108 -0.00073 0.00209
Sm1 0.00613 0.00353 -0.01247
Sm2 0.00002 0.00056 0.00397
Sm3 0.00143 -0.00050 0.00364
Sm4 0.00815 -0.00603 -0.01383
Sm5 -0.00145 -0.00045 0.00168
Sm6 0.00050 0.00061 -0.00129
Sm7 -0.00090 0.00007 0.00318
Sm8 -0.00029 0.00023 0.00193
Au1 -0.00007 0.00026 -0.00004
Au2 0.00056 -0.00046 -0.00081
Au3 -0.00041 -0.00096 0.00101
Au4 -0.00005 -0.00014 0.00013
Au5 -0.00089 0.00037 -0.00005
Au6 -0.00016 0.00016 0.00005

Sm1 moved by 0.01500 -0.00026 0.00004; energy -197948.114112
Br1 0.00624 -0.00206 0.00023
Br2 0.00635 0.00106 0.00111
Br3 -0.00015 -0.00009 -0.00031
Br4 0.00035 0.00005 0.00015
Br5 0.00419 -0.00013 0.00139
Br6 0.00038 0.00005 -0.00090
Br7 0.00027 0.00041 -0.00116
Br8 0.00338 -0.00055 0.00022
Br9 0.00024 0.00096 -0.00087
Br10 -0.00062 -0.00108 0.00157
Br11 -0.00053 0.00017 0.00024
Br12 0.00014 -0.00005 0.00025
Br13 0.02769 0.01232 0.00805
Br14 0.00046 -0.00007 -0.00103
Br15 -0.00107 0.00006 -0.00023
Br16 0.02232 0.01361 -0.00902
Br17 0.00147 0.00024 -0.00044
Br18 0.01018 -0.00007 -0.00191
Br19 0.02923 -0.01205 0.00812
Br20 0.00081 0.00016 0.00028
Br21 -0.00207 0.00003 -0.00250
Br22 0.02272 -0.01328 -0.00765
Sm1 -0.09767 0.00126 0.00324
Sm2 -0.00146 -0.00518 0.00402
Sm3 -0.00163 0.00510 0.00376
Sm4 -0.02772 -0.00112 0.00090
Sm5 -0.00146 -0.00100 -0.00296
Sm6 -0.00103 0.00072 -0.00577
Sm7 -0.00082 0.00021 0.00104
Sm8 -0.00039 0.00006 -0.00019
Au1 0.00011 0.00036 0.00008
Au2 0.00137 -0.00024 -0.00017
Au3 -0.00016 -0.00046 0.00000
Au4 -0.00021 -0.00034 0.00014
Au5 -0.00096 0.00031 0.00043
Au6 0.00007 0.00062 -0.00010

Sm1 moved by -0.01500 0.00026 -0.00004; energy -197948.114128
Br1 -0.00660 0.00188 0.00028
Br2 -0.00597 -0.00080 -0.00074
Br3 -0.00046 0.00003 -0.00005
Br4 0.00026 0.00001 0.00021
Br5 -0.00461 0.00006 -0.00048
Br6 0.00008 0.00001 0.00000
Br7 -0.00001 0.00047 -0.00027
Br8 -0.00364 -0.00035 0.00127
Br9 0.00059 0.00108 -0.00044
Br10 -0.00020 -0.00097 -0.00026
Br11 0.00009 0.00005 -0.00100
Br12 0.00031 -0.00017 0.00052
Br13 -0.02794 -0.01332 -0.00812
Br14 -0.00051 0.00001 0.00034
Br15 -0.00013 -0.00003 -0.00009
Br16 -0.02171 -0.01300 0.00899
Br17 -0.00104 -0.00003 -0.00008
Br18 -0.00956 -0.00022 0.00194
Br19 -0.02904 0.01315 -0.00816
Br20 -0.00094 0.00001 -0.00061
Br21 0.00151 -0.00006 0.00225
Br22 -0.02206 0.01250 0.00791
Sm1 0.09638 -0.00220 -0.00365
Sm2 0.00240 0.00601 -0.00272
Sm3 0.00315 -0.00587 -0.00298
Sm4 0.02617 0.00196 -0.00148
Sm5 0.00186 0.00036 0.00402
Sm6 0.00253 -0.00061 0.00512
Sm7 -0.00068 -0.00031 -0.00045
Sm8 -0.00002 0.00056 -0.00093
Au1 -0.00014 0.00021 -0.00014
Au2 0.00056 -0.00019 -0.00058
Au3 -0.00005 -0.00084 0.00032
Au4 0.00024 -0.00023 -0.00008
Au5 -0.00097 0.00013 0.00036
Au6 0.00014 0.00068 -0.00022

Sm1 moved by -0.00015 0.01500 0.00003; energy -197948.113798
Br1 -0.00508 0.01177 0.01141
Br2 0.00481 0.01092 -0.00995
Br3 -0.00023 0.00020 -0.00058
Br4 0.00015 -0.00003 0.00024
Br5 -0.00022 0.00437 0.00000
Br6 0.00013 0.00003 -0.00058
Br7 0.00027 0.00035 -0.00058
Br8 0.00000 -0.00400 0.00074
Br9 0.00029 0.00091 -0.00048
Br10 -0.00060 -0.00251 0.00039
Br11 -0.00030 0.00233 -0.00028
Br12 0.00028 -0.00004 0.00035
Br13 0.01850 0.01421 0.00643
Br14 -0.00007 0.00133 -0.00030
Br15 -0.00074 -0.00135 -0.00015
Br16 0.01661 0.01405 -0.00629
Br17 0.00017 -0.00385 -0.00018
Br18 -0.00007 0.00642 -0.00003
Br19 -0.01850 0.01447 -0.00615
Br20 -0.00018 -0.00180 -0.00007
Br21 -0.00011 0.00117 -0.00006
Br22 -0.01525 0.01237 0.00455
Sm1 0.00003 -0.13958 -0.00059
Sm2 -0.00505 -0.00012 -0.00312
Sm3 0.00640 -0.00039 0.00387
Sm4 -0.00144 0.05887 0.00018
Sm5 -0.00072 -0.00048 -0.00622
Sm6 0.00160 -0.00009 0.00875
Sm7 -0.00070 0.00012 0.00021
Sm8 -0.00020 0.00023 -0.00046
Au1 -0.00013 0.00017 -0.00015
Au2 0.00102 0.00000 -0.00061
Au3 0.00014 -0.00066 -0.00017
Au4 0.00015 -0.00019 -0.00020
Au5 -0.00102 0.00001 0.00020
Au6 0.00008 0.00078 -0.00013

Sm1 moved by 0.00015 -0.01500 -0.00003; energy -197948.113811
Br1 0.00462 -0.01125 -0.01014
Br2 -0.00451 -0.01137 0.01107
Br3 -0.00038 -0.00026 0.00022
Br4 0.00047 0.00009 0.00012
Br5 -0.00021 -0.00444 0.00076
Br6 0.00034 0.00004 -0.00032
Br7 -0.00001 0.00054 -0.00086
Br8 -0.00027 0.00310 0.00074
Br9 0.00054 0.00113 -0.00084
Br10 -0.00022 0.00047 0.00092
Br11 -0.00014 -0.00210 -0.00045
Br12 0.00017 -0.00017 0.00041
Br13 -0.01894 -0.01521 -0.00652
Br14 -0.00001 -0.00139 -0.00040
Br15 -0.00044 0.00138 -0.00018
Br16 -0.01568 -0.01339 0.00614
Br17 0.00022 0.00405 -0.00036
Br18 -0.00016 -0.00671 -0.00024
Br19 0.01869 -0.01352 0.00615
Br20 0.00003 0.00197 -0.00028
Br21 -0.00043 -0.00120 -0.00015
Br22 0.01606 -0.01307 -0.00431
Sm1 -0.00059 0.13863 -0.00057
Sm2 0.00609 0.00109 0.00438
Sm3 -0.00478 -0.00051 -0.00314
Sm4 -0.00017 -0.05799 -0.00088
Sm5 0.00109 -0.00018 0.00727
Sm6 -0.00013 0.00022 -0.00941
Sm7 -0.00080 -0.00021 0.00040
Sm8 -0.00021 0.00039 -0.00064
Au1 0.00009 0.00040 0.00009
Au2 0.00091 -0.00044 -0.00015
Au3 -0.00035 -0.00064 0.00049
Au4 -0.00012 -0.00038 0.00026
Au5 -0.00091 0.00043 0.00058
Au6 0.00013 0.00052 -0.00019

Sm1 moved by 0.00057 0.00172 0.01489; energy -197948.114171
Br1 -0.00342 0.01162 0.02574
Br2 -0.00157 -0.00857 0.02243
Br3 0.00005 0.00064 -0.00237
Br4 0.00053 0.00015 -0.00130
Br5 0.00727 0.00016 0.00114
Br6 0.00101 -0.00005 -0.00472
Br7 0.00081 0.00055 -0.00493
Br8 -0.00028 -0.00064 0.00147
Br9 0.00021 0.00146 -0.00249
Br10 -0.00006 -0.00105 0.00079
Br11 0.00012 0.00007 -0.00138
Br12 -0.00011 -0.00032 -0.00135
Br13 0.01236 0.00833 0.01051
Br14 0.00053 0.00013 -0.00354
Br15 -0.00021 -0.00012 -0.00064
Br16 -0.00983 -0.00722 0.01248
Br17 -0.00171 -0.00039 0.00288
Br18 0.00282 0.00073 0.00167
Br19 0.00809 -0.00451 0.00870
Br20 0.00042 0.00003 -0.00349
Br21 0.00024 0.00012 -0.00198
Br22 -0.01237 0.00874 0.01216
Sm1 -0.00086 -0.01626 -0.08849
Sm2 0.00304 -0.00355 0.00788
Sm3 0.00477 0.00352 0.00871
Sm4 -0.00076 0.00700 -0.02541
Sm5 -0.00406 -0.00624 0.00515
Sm6 -0.00349 0.00629 0.00616
Sm7 -0.00130 0.00121 0.00816
Sm8 -0.00103 -0.00071 0.00638
Au1 -0.00022 0.00005 -0.00062
Au2 0.00110 0.00007 0.00045
Au3 -0.00024 -0.00106 0.00013
Au4 -0.00037 -0.00018 -0.00015
Au5 -0.00108 0.00022 -0.00071
Au6 -0.00044 -0.00020 0.00056

Sm1 moved by -0.00057 -0.00172 -0.01489; energy -197948.114196
Br1 0.00296 -0.01068 -0.02407
Br2 0.00191 0.00811 -0.02138
Br3 -0.00067 -0.00071 0.00201
Br4 0.00008 -0.00009 0.00165
Br5 -0.00792 -0.00025 -0.00137
Br6 -0.00054 0.00012 0.00381
Br7 -0.00054 0.00034 0.00349
Br8 0.00002 -0.00025 -0.00007
Br9 0.00062 0.00059 0.00118
Br10 -0.00077 -0.00098 0.00049
Br11 -0.00058 0.00014 0.00061
Br12 0.00055 0.00011 0.00211
Br13 -0.01200 -0.00851 -0.01020
Br14 -0.00060 -0.00018 0.00287
Br15 -0.00097 0.00015 0.00033
Br16 0.01010 0.00726 -0.01211
Br17 0.00211 0.00059 -0.00339
Br18 -0.00287 -0.00100 -0.00188
Br19 -0.00689 0.00452 -0.00830
Br20 -0.00058 0.00013 0.00316
Br21 -0.00077 -0.00014 0.00175
Br22 0.01276 -0.00905 -0.01158
Sm1 -0.00056 0.01533 0.08642
Sm2 -0.00204 0.00444 -0.00664
Sm3 -0.00316 -0.00435 -0.00797
Sm4 -0.00087 -0.00617 0.02455
Sm5 0.00452 0.00569 -0.00404
Sm6 0.00506 -0.00627 -0.00675
Sm7 -0.00020 -0.00132 -0.00755
Sm8 0.00062 0.00133 -0.00749
Au1 0.00018 0.00052 0.00056
Au2 0.00082 -0.00051 -0.00122
Au3 0.00002 -0.00025 0.00020
Au4 0.00042 -0.00039 0.00021
Au5 -0.00085 0.00021 0.00149
Au6 0.00065 0.00150 -0.00087

Sm3 moved by 0.01500 -0.00026 0.00004; energy -197948.114155
Br1 0.01023 -0.00020 -0.00166
Br2 0.00140 0.00021 0.00009
Br3 -0.00029 -0.00008 -0.00023
Br4 0.00045 0.00006 0.00007
Br5 -0.00011 -0.00006 -0.00006
Br6 0.00330 0.00031 -0.00114
Br7 0.00466 0.00032 0.00149
Br8 0.00001 -0.00043 0.00029
Br9 0.00057 0.00085 -0.00030
Br10 -0.00049 -0.00099 0.00052
Br11 -0.00031 0.00000 -0.00059
Br12 -0.00035 0.00003 0.00146
Br13 -0.00020 0.00004 0.00007
Br14 0.01975 0.01124 -0.00678
Br15 0.02790 0.01257 0.00773
Br16 0.00058 -0.00007 -0.00049
Br17 0.00617 0.00165 0.00026
Br18 0.00606 -0.00202 -0.00001
Br19 -0.00121 0.00001 -0.00222
Br20 0.02203 -0.01262 -0.00857
Br21 0.02763 -0.01201 0.00805
Br22 0.00083 0.00007 0.00077
Sm1 -0.00287 0.00507 0.00274
Sm2 -0.02647 -0.00148 0.00170
Sm3 -0.09315 0.00247 0.00084
Sm4 -0.00269 -0.00505 0.00314
Sm5 0.00012 -0.00031 0.00124
Sm6 0.00064 0.00008 -0.00001
Sm7 -0.00248 -0.00117 -0.00438
Sm8 -0.00192 0.00129 -0.00420
Au1 -0.00010 0.00025 0.00005
Au2 0.00093 -0.00011 -0.00048
Au3 -0.00012 -0.00067 0.00023
Au4 0.00018 -0.00022 0.00014
Au5 -0.00078 0.00020 0.00052
Au6 0.00009 0.00077 -0.00027

Sm3 moved by -0.01500 0.00026 -0.00004; energy -197948.114129
Br1 -0.01164 -0.00001 0.00173
Br2 -0.00109 0.00007 0.00030
Br3 -0.00032 0.00002 -0.00013
Br4 0.00016 0.00001 0.00029
Br5 -0.00035 -0.00001 0.00095
Br6 -0.00282 -0.00024 0.00018
Br7 -0.00448 0.00057 -0.00297
Br8 -0.00027 -0.00046 0.00115
Br9 0.00024 0.00120 -0.00101
Br10 -0.00033 -0.00106 0.00078
Br11 -0.00014 0.00022 -0.00018
Br12 0.00079 -0.00025 -0.00069
Br13 0.00077 -0.00001 0.00018
Br14 -0.02024 -0.01200 0.00643
Br15 -0.02822 -0.01150 -0.00774
Br16 -0.00043 -0.00009 0.00086
Br17 -0.00580 -0.00145 -0.00075
Br18 -0.00644 0.00171 -0.00036
Br19 0.00239 -0.00004 0.00253
Br20 -0.02271 0.01361 0.00861
Br21 -0.02726 0.01092 -0.00796
Br22 -0.00079 -0.00001 -0.00012
Sm1 0.00192 -0.00606 -0.00405
Sm2 0.02743 0.00238 -0.00058
Sm3 0.09503 -0.00337 -0.00080
Sm4 0.00117 0.00597 -0.00392
Sm5 0.00029 -0.00032 -0.00013
Sm6 0.00086 0.00002 -0.00056
Sm7 0.00099 0.00109 0.00501
Sm8 0.00153 -0.00068 0.00314
Au1 0.00006 0.00031 -0.00011
Au2 0.00099 -0.00032 -0.00029
Au3 -0.00009 -0.00063 0.00009
Au4 -0.00015 -0.00035 -0.00008
Au5 -0.00115 0.00024 0.00026
Au6 0.00012 0.00053 -0.00004

Sm3 moved by -0.00015 0.01500 0.00003; energy -197948.113809
Br1 -0.00041 0.00644 0.00001
Br2 0.00009 -0.00377 0.00019
Br3 -0.00013 0.00005 -0.00023
Br4 0.00021 0.00010 0.00064
Br5 -0.00012 -0.00008 0.00056
Br6 0.00016 -0.00304 -0.00045
Br7 -0.00001 0.00541 -0.00037
Br8 -0.00027 -0.00039 0.00056
Br9 0.00059 0.00223 -0.00052
Br10 -0.00029 -0.00090 0.00051
Br11 -0.00029 0.00001 -0.00042
Br12 0.00029 -0.00251 0.00037
Br13 0.00012 -0.00129 0.00012
Br14 0.01412 0.01197 -0.00387
Br15 0.01800 0.01454 0.00590
Br16 0.00020 0.00138 0.00009
Br17 0.00486 0.01250 -0.01153
Br18 -0.00505 0.01126 0.01082
Br19 0.00071 0.00117 0.00010
Br20 -0.01640 0.01457 0.00586
Br21 -0.01732 0.01220 -0.00582
Br22 0.00005 -0.00173 0.00021
Sm1 0.00499 -0.00037 0.00309
Sm2 0.00028 0.05891 0.00047
Sm3 0.00206 -0.13800 -0.00131
Sm4 -0.00629 -0.00027 -0.00376
Sm5 0.00021 -0.00020 0.00046
Sm6 0.00065 -0.00017 -0.00011
Sm7 -0.00164 -0.00003 -0.00866
Sm8 0.00079 -0.00001 0.00604
Au1 -0.00016 0.00020 0.00020
Au2 0.00100 -0.00004 -0.00021
Au3 -0.00006 -0.00080 0.00015
Au4 0.00023 0.00001 0.00013
Au5 -0.00103 -0.00004 0.00060
Au6 -0.00015 0.00066 0.00014

Sm3 moved by 0.00015 -0.01500 -0.00003; energy -197948.113823
Br1 -0.00009 -0.00665 0.00039
Br2 0.00026 0.00406 0.00022
Br3 -0.00048 -0.00011 -0.00013
Br4 0.00040 -0.00003 -0.00027
Br5 -0.00034 0.00001 0.00034
Br6 0.00031 0.00311 -0.00050
Br7 0.00022 -0.00452 -0.00094
Br8 0.00001 -0.00050 0.00088
Br9 0.00024 -0.00019 -0.00083
Br10 -0.00053 -0.00114 0.00080
Br11 -0.00016 0.00021 -0.00035
Br12 0.00015 0.00230 0.00040
Br13 0.00043 0.00132 0.00014
Br14 -0.01488 -0.01282 0.00360
Br15 -0.01822 -0.01352 -0.00591
Br16 -0.00003 -0.00154 0.00028
Br17 -0.00441 -0.01157 0.01025
Br18 0.00478 -0.01228 -0.01198
Br19 0.00045 -0.00121 0.00017
Br20 0.01548 -0.01358 -0.00574
Br21 0.01771 -0.01319 0.00587
Br22 0.00000 0.00179 0.00045
Sm1 -0.00603 -0.00048 -0.00435
Sm2 0.00076 -0.05797 0.00076
Sm3 -0.00093 0.13706 0.00208
Sm4 0.00468 0.00106 0.00303
Sm5 0.00020 -0.00043 0.00063
Sm6 0.00085 0.00027 -0.00049
Sm7 0.00016 -0.00003 0.00931
Sm8 -0.00116 0.00058 -0.00709
Au1 0.00012 0.00036 -0.00027
Au2 0.00093 -0.00039 -0.00057
Au3 -0.00015 -0.00049 0.00016
Au4 -0.00020 -0.00058 -0.00008
Au5 -0.00090 0.00048 0.00017
Au6 0.00036 0.00063 -0.00045

Sm3 moved by 0.00057 0.00172 0.01489; energy -197948.114120
Br1 0.00293 0.00061 0.00215
Br2 -0.00178 -0.00033 0.00321
Br3 -0.00003 -0.00008 -0.00172
Br4 0.00068 -0.00056 -0.00211
Br5 0.00050 -0.00019 -0.00405
Br6 0.00026 -0.00051 -0.00008
Br7 0.00808 0.00205 0.01136
Br8 0.00045 -0.00016 -0.00347
Br9 0.00099 0.00180 -0.00162
Br10 -0.00012 -0.00035 -0.00108
Br11 -0.00058 -0.00051 -0.00242
Br12 0.00066 -0.00042 0.00072
Br13 0.00063 -0.00010 -0.00038
Br14 -0.00805 -0.00553 0.01015
Br15 0.01109 0.00751 0.00969
Br16 0.00073 0.00027 -0.00315
Br17 -0.00188 -0.00767 0.02167
Br18 -0.00321 0.01052 0.02444
Br19 0.00110 0.00005 -0.00173
Br20 -0.01311 0.00958 0.01321
Br21 0.00714 -0.00417 0.00879
Br22 0.00042 -0.00020 -0.00322
Sm1 0.00341 0.00326 0.00774
Sm2 0.00069 0.00770 -0.02437
Sm3 -0.00152 -0.01769 -0.09593
Sm4 0.00193 -0.00321 0.00731
Sm5 -0.00047 -0.00020 0.00752
Sm6 -0.00003 -0.00004 0.00751
Sm7 -0.00518 -0.00614 0.00469
Sm8 -0.00479 0.00621 0.00551
Au1 0.00011 0.00051 -0.00060
Au2 0.00079 -0.00005 -0.00167
Au3 -0.00041 -0.00177 0.00104
Au4 0.00052 -0.00007 0.00121
Au5 -0.00136 0.00016 -0.00076
Au6 -0.00060 -0.00032 0.00043

Sm3 moved by -0.00057 -0.00172 -0.01489; energy -197948.114108
Br1 -0.00364 -0.00083 -0.00182
Br2 0.00213 0.00063 -0.00283
Br3 -0.00058 0.00001 0.00137
Br4 -0.00006 0.00062 0.00247
Br5 -0.00097 0.00012 0.00495
Br6 0.00020 0.00057 -0.00078
Br7 -0.00760 -0.00114 -0.01113
Br8 -0.00071 -0.00074 0.00491
Br9 -0.00016 0.00024 0.00031
Br10 -0.00070 -0.00170 0.00239
Br11 0.00013 0.00073 0.00165
Br12 -0.00020 0.00021 0.00009
Br13 -0.00008 0.00013 0.00063
Br14 0.00791 0.00533 -0.01084
Br15 -0.01211 -0.00730 -0.01007
Br16 -0.00056 -0.00044 0.00350
Br17 0.00229 0.00865 -0.02292
Br18 0.00293 -0.01196 -0.02599
Br19 0.00006 -0.00009 0.00201
Br20 0.01260 -0.00899 -0.01345
Br21 -0.00770 0.00407 -0.00912
Br22 -0.00037 0.00026 0.00386
Sm1 -0.00444 -0.00419 -0.00900
Sm2 0.00036 -0.00679 0.02575
Sm3 0.00348 0.01683 0.09701
Sm4 -0.00350 0.00408 -0.00803
Sm5 0.00087 -0.00042 -0.00643
Sm6 0.00153 0.00013 -0.00809
Sm7 0.00362 0.00594 -0.00412
Sm8 0.00433 -0.00551 -0.00661
Au1 -0.00014 0.00006 0.00053
Au2 0.00113 -0.00039 0.00090
Au3 0.00020 0.00047 -0.00073
Au4 -0.00049 -0.00049 -0.00115
Au5 -0.00057 0.00027 0.00153
Au6 0.00082 0.00162 -0.00076

Sm5 moved by 0.01500 -0.00026 0.00004; energy -197948.114011
Br1 0.00001 -0.00017 0.00019
Br2 0.00028 0.00020 0.00027
Br3 0.02920 -0.00429 0.00751
Br4 0.01981 -0.00213 -0.01190
Br5 0.01795 0.00956 -0.00797
Br6 0.00097 -0.00005 0.00078
Br7 0.00088 0.00063 0.00022
Br8 0.01677 -0.00915 -0.00712
Br9 -0.00008 -0.00017 -0.00105
Br10 0.01844 0.00573 0.01150
Br11 0.03080 -0.01288 0.01086
Br12 0.00035 0.00060 -0.00072
Br13 -0.00032 0.00011 0.00130
Br14 0.00020 0.00003 -0.00035
Br15 -0.00061 0.00005 -0.00005
Br16 0.00375 0.00007 0.00168
Br17 0.00033 0.00009 -0.00001
Br18 -0.00007 -0.00012 0.00005
Br19 0.00030 -0.00011 0.00078
Br20 -0.00003 0.00003 -0.00010
Br21 -0.00034 -0.00006 -0.00003
Br22 0.00286 0.00031 0.00020
Sm1 -0.00215 -0.00136 -0.00464
Sm2 0.00032 0.00046 -0.00015
Sm3 0.00071 -0.00042 -0.00029
Sm4 -0.00250 0.00139 -0.00508
Sm5 -0.11171 0.00305 -0.00105
Sm6 -0.01893 -0.00390 -0.00040
Sm7 -0.00340 0.00187 0.00154
Sm8 -0.00937 0.00004 0.00448
Au1 -0.00085 -0.00168 0.00109
Au2 0.00599 0.00708 0.00200
Au3 0.00143 0.00134 -0.00308
Au4 -0.00189 -0.00130 -0.00051
Au5 0.00067 0.00330 -0.00019
Au6 0.00023 0.00188 0.00023

Sm5 moved by -0.01500 0.00026 -0.00004; energy -197948.114003
Br1 -0.00043 -0.00004 0.00031
Br2 0.00006 0.00009 0.00009
Br3 -0.03136 0.00436 -0.00882
Br4 -0.01879 0.00220 0.01159
Br5 -0.01880 -0.01021 0.00925
Br6 -0.00050 0.00010 -0.00171
Br7 -0.00062 0.00027 -0.00165
Br8 -0.01747 0.00884 0.00896
Br9 0.00089 0.00221 -0.00025
Br10 -0.01862 -0.00710 -0.00979
Br11 -0.03012 0.01195 -0.01114
Br12 0.00009 -0.00084 0.00150
Br13 0.00087 -0.00007 -0.00104
Br14 -0.00026 -0.00008 -0.00033
Br15 -0.00058 -0.00001 -0.00027
Br16 -0.00364 -0.00024 -0.00119
Br17 0.00008 0.00012 -0.00050
Br18 -0.00027 -0.00017 -0.00042
Br19 0.00088 0.00007 -0.00048
Br20 -0.00013 0.00013 -0.00026
Br21 -0.00022 0.00003 -0.00023
Br22 -0.00279 -0.00025 0.00043
Sm1 0.00118 0.00050 0.00341
Sm2 0.00068 0.00045 0.00142
Sm3 0.00087 -0.00042 0.00102
Sm4 0.00094 -0.00058 0.00438
Sm5 0.11239 -0.00321 0.00234
Sm6 0.02038 0.00396 -0.00032
Sm7 0.00191 -0.00199 -0.00092
Sm8 0.00901 0.00060 -0.00560
Au1 0.00083 0.00226 -0.00114
Au2 -0.00408 -0.00766 -0.00290
Au3 -0.00161 -0.00260 0.00337
Au4 0.00192 0.00076 0.00059
Au5 -0.00266 -0.00283 0.00086
Au6 -0.00004 -0.00060 -0.00058

Sm5 moved by -0.00015 0.01500 0.00003; energy -197948.114031
Br1 -0.00016 0.00035 0.00037
Br2 0.00020 -0.00030 0.00030
Br3 0.00071 0.00096 0.00054
Br4 0.00200 0.00052 -0.00045
Br5 0.01235 0.01388 -0.00776
Br6 0.00033 0.00051 0.00274
Br7 0.00027 0.00055 -0.00141
Br8 -0.01385 0.01316 0.00832
Br9 -0.00042 0.00024 -0.00043
Br10 0.01133 0.00718 0.00992
Br11 -0.02147 0.01742 -0.00984
Br12 0.00051 -0.00020 0.00054
Br13 0.00029 -0.00213 0.00004
Br14 -0.00002 -0.00004 -0.00038
Br15 -0.00062 0.00032 -0.00003
Br16 0.00028 0.00367 -0.00012
Br17 0.00012 0.00029 0.00020
Br18 -0.00006 -0.00010 -0.00043
Br19 0.00073 0.00184 0.00016
Br20 -0.00003 0.00020 -0.00011
Br21 -0.00030 -0.00024 -0.00008
Br22 -0.00021 -0.00279 0.00053
Sm1 -0.00115 -0.00059 -0.00653
Sm2 0.00025 0.00037 -0.00036
Sm3 0.00080 -0.00031 0.00049
Sm4 0.00020 0.00012 0.00561
Sm5 0.00255 -0.10843 -0.00206
Sm6 0.00258 0.03713 0.00023
Sm7 -0.00324 0.00631 0.00068
Sm8 -0.00048 -0.00588 -0.00063
Au1 -0.00361 0.00066 0.00041
Au2 0.00934 0.00925 0.00177
Au3 0.00076 0.00210 -0.00325
Au4 -0.00447 0.00022 0.00156
Au5 0.00578 0.00380 0.00029
Au6 -0.00128 -0.00004 -0.00082

Sm5 moved by 0.00015 -0.01500 -0.00003; energy -197948.114038
Br1 -0.00026 -0.00055 0.00013
Br2 0.00013 0.00059 0.00007
Br3 -0.00125 -0.00104 -0.00100
Br4 -0.00154 -0.00042 0.00077
Br5 -0.01348 -0.01469 0.00917
Br6 0.00013 -0.00043 -0.00363
Br7 -0.00001 0.00034 -0.00004
Br8 0.01294 -0.01336 -0.00637
Br9 0.00125 0.00179 -0.00087
Br10 -0.01154 -0.00865 -0.00831
Br11 0.02207 -0.01802 0.00947
Br12 -0.00005 0.00000 0.00022
Br13 0.00026 0.00215 0.00022
Br14 -0.00004 -0.00002 -0.00030
Br15 -0.00056 -0.00028 -0.00028
Br16 -0.00016 -0.00383 0.00052
Br17 0.00029 -0.00008 -0.00071
Br18 -0.00028 -0.00019 0.00005
Br19 0.00045 -0.00187 0.00013
Br20 -0.00012 -0.00004 -0.00025
Br21 -0.00026 0.00021 -0.00017
Br22 0.00028 0.00284 0.00012
Sm1 0.00017 -0.00029 0.00530
Sm2 0.00075 0.00053 0.00162
Sm3 0.00078 -0.00054 0.00025
Sm4 -0.00175 0.00071 -0.00630
Sm5 -0.00223 0.10829 0.00210
Sm6 -0.00105 -0.03712 -0.00079
Sm7 0.00171 -0.00642 -0.00012
Sm8 0.00009 0.00651 -0.00044
Au1 0.00352 -0.00010 -0.00045
Au2 -0.00771 -0.01007 -0.00287
Au3 -0.00096 -0.00338 0.00356
Au4 0.00455 -0.00078 -0.00151
Au5 -0.00759 -0.00311 0.00020
Au6 0.00148 0.00134 0.00048

Sm5 moved by 0.00057 0.00172 0.01489; energy -197948.114240
Br1 -0.00034 -0.00006 -0.00281
Br2 -0.00050 0.00010 -0.00209
Br3 0.01655 -0.00356 0.00993
Br4 -0.01715 0.00470 0.01845
Br5 -0.00708 -0.00261 0.01178
Br6 0.00048 0.00056 -0.00375
Br7 0.00070 -0.00028 -0.00386
Br8 -0.01119 0.00662 0.01529
Br9 -0.00056 0.00008 -0.00128
Br10 0.00649 0.00213 0.01152
Br11 0.00812 -0.00288 0.00827
Br12 -0.00032 0.00086 -0.00059
Br13 0.00072 -0.00024 0.00007
Br14 0.00056 -0.00004 -0.00308
Br15 -0.00094 0.00003 -0.00143
Br16 0.00665 0.00005 -0.00112
Br17 -0.00048 -0.00059 -0.00333
Br18 -0.00083 0.00057 -0.00326
Br19 0.00105 0.00024 -0.00056
Br20 0.00051 0.00012 -0.00265
Br21 -0.00060 -0.00003 -0.00148
Br22 -0.00047 -0.00022 0.00124
Sm1 -0.00427 -0.00729 0.00403
Sm2 0.00081 0.00052 0.00740
Sm3 0.00145 -0.00050 0.00731
Sm4 -0.00431 0.00694 0.00558
Sm5 -0.00538 -0.01475 -0.08010
Sm6 0.00171 0.00264 -0.01922
Sm7 -0.00048 0.00002 0.00602
Sm8 0.00430 -0.00048 0.01808
Au1 0.00140 -0.00187 0.00008
Au2 0.00618 0.00867 0.00452
Au3 0.00072 0.00084 -0.00355
Au4 -0.00221 0.00237 0.00121
Au5 -0.00185 -0.00544 0.00322
Au6 0.00055 0.00276 0.00017

Sm5 moved by -0.00057 -0.00172 -0.01489; energy -197948.114220
Br1 -0.00007 -0.00015 0.00331
Br2 0.00083 0.00018 0.00246
Br3 -0.01772 0.00356 -0.01049
Br4 0.01866 -0.00471 -0.01916
Br5 0.00650 0.00234 -0.01081
Br6 -0.00001 -0.00049 0.00282
Br7 -0.00044 0.00117 0.00243
Br8 0.01057 -0.00707 -0.01363
Br9 0.00138 0.00196 -0.00004
Br10 -0.00709 -0.00394 -0.01013
Br11 -0.00855 0.00301 -0.00908
Br12 0.00077 -0.00108 0.00136
Br13 -0.00015 0.00027 0.00022
Br14 -0.00062 -0.00001 0.00240
Br15 -0.00024 0.00001 0.00112
Br16 -0.00637 -0.00020 0.00221
Br17 0.00089 0.00079 0.00282
Br18 0.00050 -0.00085 0.00288
Br19 0.00015 -0.00027 0.00087
Br20 -0.00067 0.00004 0.00230
Br21 0.00004 0.00000 0.00123
Br22 0.00053 0.00027 -0.00054
Sm1 0.00321 0.00629 -0.00531
Sm2 0.00019 0.00038 -0.00613
Sm3 0.00014 -0.00035 -0.00657
Sm4 0.00268 -0.00601 -0.00632
Sm5 0.00591 0.01389 0.08213
Sm6 -0.00018 -0.00251 0.01872
Sm7 -0.00102 -0.00013 -0.00543
Sm8 -0.00481 0.00113 -0.01959
Au1 -0.00145 0.00243 -0.00012
Au2 -0.00443 -0.00945 -0.00560
Au3 -0.00095 -0.00214 0.00389
Au4 0.00224 -0.00295 -0.00113
Au5 -0.00005 0.00604 -0.00258
Au6 -0.00036 -0.00147 -0.00050

Sm6 moved by 0.01500 -0.00026 0.00004; energy -197948.114103
Br1 -0.00012 -0.00009 0.00035
Br2 0.00043 0.00014 -0.00001
Br3 0.00200 -0.00032 -0.00019
Br4 0.00313 -0.00052 0.00081
Br5 0.02163 -0.01424 -0.00998
Br6 0.00055 0.00003 0.00047
Br7 0.00068 0.00023 0.00053
Br8 0.01776 0.01381 -0.00902
Br9 -0.00119 0.00057 -0.00120
Br10 0.01650 -0.01453 0.00993
Br11 0.02615 0.02043 0.00829
Br12 0.00033 -0.00107 -0.00162
Br13 0.00010 -0.00004 0.00081
Br14 0.00002 -0.00001 -0.00035
Br15 -0.00065 0.00002 -0.00004
Br16 0.00233 -0.00005 0.00034
Br17 0.00029 0.00008 0.00000
Br18 -0.00008 -0.00012 0.00006
Br19 0.00024 -0.00002 0.00122
Br20 0.00004 -0.00011 -0.00002
Br21 -0.00030 -0.00006 -0.00004
Br22 0.00455 -0.00001 0.00452
Sm1 -0.00226 0.00041 -0.00504
Sm2 0.00043 0.00050 0.00008
Sm3 0.00068 -0.00052 -0.00038
Sm4 -0.00250 -0.00049 -0.00449
Sm5 -0.01938 0.00066 0.00201
Sm6 -0.10011 -0.00478 0.00601
Sm7 -0.00553 -0.00006 0.00175
Sm8 -0.00293 -0.00228 0.00013
Au1 0.01327 0.00959 0.00831
Au2 0.00942 -0.00812 0.00650
Au3 0.01121 -0.00198 -0.00761
Au4 0.00080 0.00636 -0.00792
Au5 -0.00172 -0.00341 -0.00469
Au6 0.00424 -0.00001 0.00048

Sm6 moved by -0.01500 0.00026 -0.00004; energy -197948.114081
Br1 -0.00030 -0.00012 0.00015
Br2 -0.00011 0.00015 0.00038
Br3 -0.00263 0.00028 -0.00013
Br4 -0.00252 0.00058 -0.00041
Br5 -0.02280 0.01509 0.01129
Br6 -0.00008 0.00003 -0.00143
Br7 -0.00042 0.00067 -0.00198
Br8 -0.01847 -0.01543 0.01078
Br9 0.00200 0.00146 -0.00010
Br10 -0.01675 0.01167 -0.00834
Br11 -0.02595 -0.01916 -0.00885
Br12 0.00012 0.00085 0.00239
Br13 0.00044 0.00007 -0.00057
Br14 -0.00009 -0.00004 -0.00033
Br15 -0.00053 0.00001 -0.00027
Br16 -0.00217 -0.00011 -0.00002
Br17 0.00012 0.00012 -0.00051
Br18 -0.00026 -0.00016 -0.00043
Br19 0.00094 -0.00002 -0.00091
Br20 -0.00020 0.00027 -0.00034
Br21 -0.00026 0.00003 -0.00022
Br22 -0.00459 0.00007 -0.00386
Sm1 0.00130 -0.00136 0.00382
Sm2 0.00058 0.00040 0.00120
Sm3 0.00090 -0.00033 0.00112
Sm4 0.00096 0.00138 0.00378
Sm5 0.01977 -0.00127 -0.00098
Sm6 0.10163 0.00463 -0.00647
Sm7 0.00407 -0.00006 -0.00120
Sm8 0.00254 0.00295 -0.00125
Au1 -0.01371 -0.00930 -0.00882
Au2 -0.00751 0.00788 -0.00755
Au3 -0.01087 0.00049 0.00756
Au4 -0.00081 -0.00691 0.00789
Au5 -0.00033 0.00387 0.00541
Au6 -0.00403 0.00133 -0.00082

Sm6 moved by -0.00015 0.01500 0.00003; energy -197948.113862
Br1 -0.00025 -0.00055 0.00003
Br2 0.00010 0.00053 -0.00001
Br3 -0.00073 0.00224 0.00009
Br4 -0.00014 0.00177 0.00098
Br5 -0.01769 0.01717 0.00947
Br6 0.00017 -0.00017 -0.00388
Br7 0.00027 0.00031 0.00002
Br8 0.01468 0.01684 -0.00684
Br9 0.00139 0.00201 -0.00047
Br10 -0.01219 0.01297 -0.00758
Br11 0.02357 0.02385 0.00891
Br12 0.00032 -0.00039 -0.00011
Br13 0.00032 0.00191 0.00011
Br14 -0.00005 0.00008 -0.00041
Br15 -0.00059 -0.00030 -0.00031
Br16 0.00032 -0.00273 -0.00010
Br17 0.00024 0.00021 -0.00093
Br18 -0.00028 0.00016 0.00011
Br19 0.00049 -0.00197 0.00018
Br20 -0.00003 -0.00009 -0.00029
Br21 -0.00024 0.00025 -0.00021
Br22 0.00013 0.00455 0.00030
Sm1 0.00017 -0.00063 0.00576
Sm2 0.00076 0.00062 0.00190
Sm3 0.00082 -0.00064 0.00033
Sm4 -0.00187 0.00044 -0.00633
Sm5 -0.00292 0.03681 -0.00115
Sm6 -0.00522 -0.13163 -0.00443
Sm7 -0.00082 -0.00653 0.00067
Sm8 0.00187 0.00673 -0.00127
Au1 0.00943 0.00362 0.00492
Au2 -0.01065 0.00464 -0.00599
Au3 -0.00212 -0.00372 0.00353
Au4 0.00817 0.00296 -0.01231
Au5 -0.00931 0.00830 0.01396
Au6 0.00187 0.00042 0.00134

Sm6 moved by 0.00015 -0.01500 -0.00003; energy -197948.113861
Br1 -0.00016 0.00035 0.00047
Br2 0.00022 -0.00024 0.00038
Br3 0.00009 -0.00223 -0.00040
Br4 0.00079 -0.00175 -0.00059
Br5 0.01635 -0.01648 -0.00812
Br6 0.00030 0.00025 0.00297
Br7 -0.00002 0.00058 -0.00148
Br8 -0.01575 -0.01857 0.00871
Br9 -0.00057 0.00004 -0.00086
Br10 0.01213 -0.01579 0.00913
Br11 -0.02281 -0.02250 -0.00940
Br12 0.00013 0.00017 0.00085
Br13 0.00023 -0.00188 0.00011
Br14 -0.00001 -0.00014 -0.00027
Br15 -0.00060 0.00033 -0.00001
Br16 -0.00015 0.00256 0.00044
Br17 0.00017 -0.00001 0.00042
Br18 -0.00006 -0.00044 -0.00048
Br19 0.00069 0.00194 0.00013
Br20 -0.00013 0.00026 -0.00007
Br21 -0.00032 -0.00028 -0.00005
Br22 -0.00013 -0.00450 0.00036
Sm1 -0.00114 -0.00033 -0.00698
Sm2 0.00024 0.00029 -0.00063
Sm3 0.00076 -0.00020 0.00041
Sm4 0.00033 0.00046 0.00564
Sm5 0.00324 -0.03735 0.00208
Sm6 0.00666 0.13149 0.00367
Sm7 -0.00070 0.00643 -0.00010
Sm8 -0.00228 -0.00610 0.00020
Au1 -0.00957 -0.00303 -0.00510
Au2 0.01237 -0.00494 0.00490
Au3 0.00197 0.00235 -0.00326
Au4 -0.00808 -0.00361 0.01221
Au5 0.00742 -0.00802 -0.01364
Au6 -0.00161 0.00090 -0.00165

Sm6 moved by 0.00057 0.00172 0.01489; energy -197948.113878
Br1 -0.00088 -0.00016 -0.00236
Br2 0.00006 0.00020 -0.00330
Br3 -0.00121 0.00281 0.00374
Br4 0.00100 -0.00173 0.00279
Br5 -0.01055 0.00599 0.01450
Br6 0.00093 -0.00009 -0.00388
Br7 0.00047 0.00074 -0.00375
Br8 -0.00740 -0.00430 0.01277
Br9 0.00017 0.00125 -0.00152
Br10 0.00272 -0.00428 0.00818
Br11 0.01050 0.00782 0.00902
Br12 0.00023 -0.00085 -0.00055
Br13 0.00089 0.00019 -0.00058
Br14 0.00064 -0.00006 -0.00321
Br15 -0.00097 -0.00003 -0.00163
Br16 -0.00041 -0.00069 0.00119
Br17 -0.00051 0.00095 -0.00390
Br18 -0.00089 -0.00100 -0.00372
Br19 0.00131 -0.00022 0.00079
Br20 0.00067 0.00028 -0.00311
Br21 -0.00071 0.00006 -0.00163
Br22 0.01042 0.00083 0.02367
Sm1 -0.00579 0.00857 0.00558
Sm2 0.00125 0.00037 0.00862
Sm3 0.00105 -0.00027 0.00812
Sm4 -0.00585 -0.00865 0.00442
Sm5 -0.00089 0.00453 -0.01857
Sm6 0.00259 -0.01892 -0.12774
Sm7 0.00050 -0.00041 0.00953
Sm8 0.00113 0.00133 0.00502
Au1 0.01487 0.00995 0.01102
Au2 0.01095 -0.01108 0.00763
Au3 -0.00486 0.00201 -0.00047
Au4 -0.00925 -0.01342 0.01900
Au5 -0.01214 0.01815 0.02400
Au6 -0.00004 0.00012 0.00032

Sm6 moved by -0.00057 -0.00172 -0.01489; energy -197948.113881
Br1 0.00046 -0.00005 0.00285
Br2 0.00027 0.00008 0.00365
Br3 0.00058 -0.00287 -0.00404
Br4 -0.00035 0.00177 -0.00241
Br5 0.00984 -0.00585 -0.01356
Br6 -0.00045 0.00015 0.00290
Br7 -0.00022 0.00017 0.00224
Br8 0.00706 0.00330 -0.01137
Br9 0.00064 0.00079 0.00019
Br10 -0.00352 0.00221 -0.00692
Br11 -0.01087 -0.00750 -0.00990
Br12 0.00020 0.00063 0.00128
Br13 -0.00032 -0.00015 0.00083
Br14 -0.00070 0.00001 0.00252
Br15 -0.00021 0.00006 0.00130
Br16 0.00057 0.00052 -0.00081
Br17 0.00092 -0.00073 0.00337
Br18 0.00056 0.00070 0.00332
Br19 -0.00011 0.00019 -0.00045
Br20 -0.00083 -0.00012 0.00274
Br21 0.00015 -0.00009 0.00137
Br22 -0.01008 -0.00078 -0.02093
Sm1 0.00472 -0.00936 -0.00679
Sm2 -0.00024 0.00054 -0.00731
Sm3 0.00053 -0.00057 -0.00734
Sm4 0.00420 0.00938 -0.00513
Sm5 0.00134 -0.00518 0.01974
Sm6 -0.00098 0.01926 0.12817
Sm7 -0.00199 0.00032 -0.00902
Sm8 -0.00156 -0.00074 -0.00613
Au1 -0.01555 -0.00971 -0.01152
Au2 -0.00927 0.01104 -0.00880
Au3 0.00473 -0.00335 0.00083
Au4 0.00978 0.01339 -0.01987
Au5 0.01049 -0.01866 -0.02436
Au6 0.00021 0.00119 -0.00064

Au1 moved by 0.01500 -0.00026 0.00004; energy -197948.113568
Br1 -0.00022 -0.00004 0.00024
Br2 0.00017 0.00006 0.00018
Br3 -0.00107 -0.00061 -0.00030
Br4 -0.00091 0.00488 -0.00013
Br5 0.00000 0.00025 0.00040
Br6 0.00042 -0.00037 0.00039
Br7 0.00015 0.00085 -0.00087
Br8 -0.00146 -0.00083 -0.00001
Br9 0.00185 0.00207 -0.00175
Br10 0.00122 -0.00102 -0.00119
Br11 0.00016 0.00151 -0.00057
Br12 0.00106 0.00151 0.00448
Br13 0.00031 -0.00006 0.00014
Br14 -0.00002 -0.00013 -0.00092
Br15 -0.00057 0.00018 -0.00010
Br16 0.00004 0.00011 0.00022
Br17 0.00019 0.00012 -0.00023
Br18 -0.00016 -0.00015 -0.00019
Br19 0.00064 0.00011 0.00010
Br20 0.00004 0.00027 -0.00014
Br21 -0.00027 -0.00010 -0.00008
Br22 -0.00025 -0.00013 0.00079
Sm1 -0.00037 -0.00056 -0.00082
Sm2 0.00028 0.00058 0.00022
Sm3 0.00070 -0.00056 0.00051
Sm4 -0.00062 0.00064 0.00011
Sm5 -0.00065 -0.00390 0.00249
Sm6 0.01449 0.00980 0.01357
Sm7 0.00011 0.00810 -0.01009
Sm8 -0.00216 -0.00423 -0.00225
Au1 -0.17045 0.02344 0.00897
Au2 0.00195 0.00966 -0.00266
Au3 0.06078 -0.00571 -0.01358
Au4 0.00236 0.00125 -0.00063
Au5 0.07891 -0.02667 -0.01447
Au6 0.01336 -0.02028 0.01817

Au1 moved by -0.01500 0.00026 -0.00004; energy -197948.113572
Br1 -0.00020 -0.00017 0.00026
Br2 0.00017 0.00023 0.00019
Br3 0.00053 0.00057 -0.00008
Br4 0.00155 -0.00490 0.00046
Br5 -0.00047 -0.00033 0.00049
Br6 0.00005 0.00044 -0.00132
Br7 0.00009 0.00003 -0.00057
Br8 0.00121 -0.00004 0.00136
Br9 -0.00103 0.00002 0.00039
Br10 -0.00209 -0.00105 0.00256
Br11 -0.00061 -0.00128 -0.00019
Br12 -0.00054 -0.00171 -0.00368
Br13 0.00025 0.00009 0.00011
Br14 -0.00004 0.00008 0.00025
Br15 -0.00062 -0.00014 -0.00021
Br16 0.00012 -0.00028 0.00015
Br17 0.00022 0.00009 -0.00028
Br18 -0.00017 -0.00013 -0.00019
Br19 0.00055 -0.00014 0.00021
Br20 -0.00020 -0.00010 -0.00022
Br21 -0.00029 0.00007 -0.00017
Br22 0.00031 0.00019 -0.00010
Sm1 -0.00062 -0.00035 -0.00044
Sm2 0.00072 0.00033 0.00104
Sm3 0.00087 -0.00028 0.00022
Sm4 -0.00095 0.00021 -0.00084
Sm5 0.00109 0.00327 -0.00135
Sm6 -0.01247 -0.00935 -0.01354
Sm7 -0.00156 -0.00803 0.01042
Sm8 0.00177 0.00484 0.00112
Au1 0.16976 -0.02326 -0.00865
Au2 -0.00023 -0.01001 0.00187
Au3 -0.06578 0.00512 0.01514
Au4 -0.00224 -0.00176 0.00064
Au5 -0.07569 0.02533 0.01399
Au6 -0.01346 0.02242 -0.01904

Au1 moved by -0.00015 0.01500 0.00003; energy -197948.114206
Br1 -0.00022 -0.00006 0.00019
Br2 0.00014 0.00007 0.00013
Br3 0.00801 0.00837 -0.00181
Br4 0.00027 0.00236 0.00020
Br5 0.00020 0.00042 0.00192
Br6 0.00025 0.00039 -0.00034
Br7 0.00016 0.00034 -0.00128
Br8 -0.00050 0.00171 -0.00533
Br9 -0.00001 0.00124 -0.00222
Br10 0.00147 -0.00085 0.00039
Br11 0.00006 -0.00014 -0.00031
Br12 0.00130 0.00247 0.00443
Br13 0.00025 -0.00002 0.00016
Br14 0.00000 -0.00003 -0.00075
Br15 -0.00058 0.00005 -0.00016
Br16 0.00005 0.00020 0.00017
Br17 0.00018 0.00011 -0.00028
Br18 -0.00017 -0.00014 -0.00024
Br19 0.00061 0.00008 0.00013
Br20 -0.00015 0.00012 -0.00033
Br21 -0.00027 -0.00002 -0.00017
Br22 0.00001 -0.00004 0.00065
Sm1 -0.00043 -0.00056 -0.00085
Sm2 0.00045 0.00055 0.00073
Sm3 0.00076 -0.00050 0.00060
Sm4 -0.00072 0.00072 -0.00020
Sm5 -0.00171 0.00011 -0.00160
Sm6 0.01022 0.00334 0.00879
Sm7 0.00602 0.00318 -0.01382
Sm8 -0.00119 0.00087 0.00211
Au1 0.02339 -0.08609 0.01280
Au2 0.01104 0.03764 -0.00006
Au3 -0.01725 0.00052 0.00806
Au4 0.00157 0.00198 -0.00206
Au5 -0.02162 0.00087 0.00434
Au6 -0.02159 0.02073 -0.01401

Au1 moved by 0.00015 -0.01500 -0.00003; energy -197948.114209
Br1 -0.00019 -0.00015 0.00031
Br2 0.00019 0.00022 0.00025
Br3 -0.00885 -0.00909 0.00150
Br4 0.00037 -0.00239 0.00015
Br5 -0.00067 -0.00049 -0.00098
Br6 0.00021 -0.00032 -0.00058
Br7 0.00008 0.00054 -0.00015
Br8 0.00027 -0.00256 0.00689
Br9 0.00086 0.00085 0.00081
Br10 -0.00228 -0.00119 0.00094
Br11 -0.00051 0.00035 -0.00044
Br12 -0.00085 -0.00266 -0.00373
Br13 0.00030 0.00006 0.00009
Br14 -0.00007 -0.00003 0.00007
Br15 -0.00061 -0.00002 -0.00015
Br16 0.00011 -0.00037 0.00019
Br17 0.00023 0.00009 -0.00023
Br18 -0.00016 -0.00014 -0.00014
Br19 0.00057 -0.00012 0.00018
Br20 -0.00001 0.00004 -0.00003
Br21 -0.00029 -0.00001 -0.00008
Br22 0.00005 0.00010 0.00001
Sm1 -0.00057 -0.00034 -0.00040
Sm2 0.00055 0.00036 0.00053
Sm3 0.00082 -0.00034 0.00013
Sm4 -0.00086 0.00012 -0.00054
Sm5 0.00218 -0.00069 0.00270
Sm6 -0.00850 -0.00329 -0.00925
Sm7 -0.00740 -0.00337 0.01418
Sm8 0.00082 -0.00020 -0.00326
Au1 -0.02373 0.08420 -0.01188
Au2 -0.00845 -0.03571 -0.00085
Au3 0.01712 -0.00206 -0.00781
Au4 -0.00148 -0.00256 0.00210
Au5 0.01993 -0.00018 -0.00362
Au6 0.02079 -0.01865 0.01308

Au1 moved by 0.00057 0.00172 0.01489; energy -197948.114459
Br1 -0.00018 -0.00011 0.00034
Br2 0.00017 0.00019 0.00037
Br3 0.00107 0.00048 -0.00109
Br4 0.00041 -0.00001 -0.00015
Br5 0.00009 0.00154 0.00161
Br6 0.00012 0.00074 -0.00022
Br7 -0.00039 -0.00117 -0.00044
Br8 -0.00104 -0.00479 0.00877
Br9 0.00041 -0.00194 0.00122
Br10 -0.00198 -0.00241 0.00164
Br11 0.00037 0.00188 -0.00094
Br12 0.00377 0.00448 0.00676
Br13 0.00030 -0.00012 0.00005
Br14 0.00011 0.00033 0.00062
Br15 -0.00064 -0.00004 -0.00007
Br16 -0.00012 0.00039 0.00014
Br17 0.00024 0.00006 -0.00013
Br18 -0.00016 -0.00010 -0.00011
Br19 0.00060 0.00021 0.00010
Br20 0.00000 -0.00021 -0.00025
Br21 -0.00032 0.00003 -0.00011
Br22 -0.00039 -0.00039 0.00098
Sm1 -0.00037 -0.00059 -0.00124
Sm2 0.00059 0.00025 0.00047
Sm3 0.00087 -0.00020 -0.00019
Sm4 -0.00066 0.00057 0.00087
Sm5 0.00108 0.00001 0.00037
Sm6 0.01120 0.00602 0.01182
Sm7 -0.00785 -0.01141 0.01905
Sm8 -0.00091 0.00170 0.00070
Au1 0.00481 0.00347 -0.05276
Au2 -0.00021 -0.00049 -0.00447
Au3 -0.00418 0.00464 0.00160
Au4 -0.00039 -0.00202 0.00074
Au5 -0.01465 0.00393 -0.00036
Au6 0.00824 -0.00490 0.00430

Au1 moved by -0.00057 -0.00172 -0.01489; energy -197948.114459
Br1 -0.00023 -0.00009 0.00016
Br2 0.00016 0.00010 0.00000
Br3 -0.00167 -0.00053 0.00075
Br4 0.00020 0.00000 0.00051
Br5 -0.00056 -0.00158 -0.00066
Br6 0.00035 -0.00068 -0.00070
Br7 0.00067 0.00209 -0.00101
Br8 0.00078 0.00373 -0.00708
Br9 0.00043 0.00407 -0.00259
Br10 0.00117 0.00033 -0.00032
Br11 -0.00081 -0.00163 0.00017
Br12 -0.00345 -0.00483 -0.00623
Br13 0.00026 0.00014 0.00019
Br14 -0.00018 -0.00039 -0.00132
Br15 -0.00055 0.00008 -0.00024
Br16 0.00027 -0.00054 0.00021
Br17 0.00017 0.00014 -0.00038
Br18 -0.00018 -0.00018 -0.00027
Br19 0.00059 -0.00023 0.00021
Br20 -0.00016 0.00039 -0.00010
Br21 -0.00024 -0.00006 -0.00014
Br22 0.00045 0.00044 -0.00030
Sm1 -0.00062 -0.00032 -0.00002
Sm2 0.00041 0.00066 0.00080
Sm3 0.00071 -0.00065 0.00094
Sm4 -0.00091 0.00028 -0.00154
Sm5 -0.00063 -0.00067 0.00071
Sm6 -0.00915 -0.00560 -0.01204
Sm7 0.00677 0.01178 -0.01924
Sm8 0.00053 -0.00110 -0.00181
Au1 -0.00534 -0.00360 0.05289
Au2 0.00210 -0.00010 0.00370
Au3 0.00391 -0.00588 -0.00132
Au4 0.00041 0.00147 -0.00067
Au5 0.01263 -0.00342 0.00131
Au6 -0.00829 0.00637 -0.00457

Au2 moved by 0.01500 -0.00026 0.00004; energy -197948.113793
Br1 -0.00019 -0.00015 0.00035
Br2 0.00018 0.00019 0.00026
Br3 0.00983 -0.01643 -0.00347
Br4 0.00381 0.00492 -0.00083
Br5 -0.00003 -0.00051 -0.00467
Br6 -0.00046 0.00024 -0.00031
Br7 0.00033 0.00048 -0.00146
Br8 -0.00023 -0.00024 0.00092
Br9 0.00365 -0.00144 0.00676
Br10 -0.00043 -0.00115 0.00064
Br11 0.00015 0.00034 0.00057
Br12 0.00122 0.00009 0.00018
Br13 0.00029 0.00022 0.00007
Br14 -0.00006 -0.00009 -0.00008
Br15 -0.00056 -0.00002 -0.00010
Br16 -0.00004 -0.00010 0.00059
Br17 0.00023 0.00010 -0.00017
Br18 -0.00018 -0.00014 -0.00011
Br19 0.00065 -0.00024 0.00007
Br20 -0.00005 0.00011 -0.00025
Br21 -0.00027 0.00002 -0.00008
Br22 -0.00005 0.00009 0.00053
Sm1 -0.00010 -0.00040 -0.00054
Sm2 0.00050 0.00040 0.00051
Sm3 0.00076 -0.00039 0.00018
Sm4 -0.00060 0.00036 -0.00077
Sm5 0.00525 0.00819 0.00468
Sm6 0.00916 -0.01163 0.01129
Sm7 -0.00157 -0.00856 -0.01041
Sm8 0.00149 0.00702 -0.00224
Au1 0.00116 0.00945 -0.00229
Au2 -0.14178 0.02500 0.00505
Au3 0.00012 0.00046 -0.00042
Au4 0.07989 -0.02106 -0.01507
Au5 0.00103 -0.00304 -0.00059
Au6 0.02693 0.00790 0.01124

Au2 moved by -0.01500 0.00026 -0.00004; energy -197948.113780
Br1 -0.00022 -0.00005 0.00016
Br2 0.00015 0.00009 0.00012
Br3 -0.01033 0.01665 0.00312
Br4 -0.00312 -0.00474 0.00116
Br5 -0.00037 0.00044 0.00566
Br6 0.00091 -0.00017 -0.00059
Br7 -0.00008 0.00042 0.00002
Br8 -0.00002 -0.00065 0.00052
Br9 -0.00278 0.00352 -0.00820
Br10 -0.00040 -0.00091 0.00069
Br11 -0.00058 -0.00012 -0.00132
Br12 -0.00075 -0.00031 0.00059
Br13 0.00027 -0.00020 0.00018
Br14 -0.00001 0.00004 -0.00058
Br15 -0.00062 0.00006 -0.00021
Br16 0.00020 -0.00006 -0.00023
Br17 0.00018 0.00011 -0.00033
Br18 -0.00014 -0.00015 -0.00026
Br19 0.00054 0.00022 0.00025
Br20 -0.00011 0.00006 -0.00010
Br21 -0.00028 -0.00005 -0.00017
Br22 0.00012 -0.00004 0.00015
Sm1 -0.00091 -0.00051 -0.00077
Sm2 0.00049 0.00051 0.00074
Sm3 0.00082 -0.00046 0.00054
Sm4 -0.00098 0.00048 0.00003
Sm5 -0.00485 -0.00862 -0.00339
Sm6 -0.00763 0.01145 -0.01153
Sm7 -0.00005 0.00835 0.01089
Sm8 -0.00196 -0.00627 0.00103
Au1 -0.00100 -0.00877 0.00223
Au2 0.14045 -0.02336 -0.00386
Au3 -0.00035 -0.00183 0.00077
Au4 -0.07491 0.01889 0.01393
Au5 -0.00297 0.00347 0.00136
Au6 -0.02870 -0.00748 -0.01261

Au2 moved by -0.00015 0.01500 0.00003; energy -197948.114216
Br1 -0.00023 -0.00013 0.00024
Br2 0.00018 0.00018 0.00014
Br3 -0.02309 0.01752 0.00437
Br4 0.00372 0.00291 -0.00054
Br5 -0.00062 -0.00162 0.00265
Br6 0.00026 0.00084 -0.00028
Br7 0.00028 0.00013 -0.00084
Br8 -0.00017 -0.00023 0.00100
Br9 -0.00135 0.00028 -0.00217
Br10 -0.00068 0.00044 0.00048
Br11 -0.00025 -0.00045 -0.00061
Br12 0.00013 -0.00045 -0.00001
Br13 0.00027 0.00007 0.00010
Br14 -0.00009 -0.00017 0.00032
Br15 -0.00065 0.00006 -0.00018
Br16 -0.00001 -0.00016 0.00043
Br17 0.00020 0.00014 -0.00031
Br18 -0.00019 -0.00018 -0.00021
Br19 0.00054 -0.00004 0.00017
Br20 -0.00002 0.00007 -0.00034
Br21 -0.00032 -0.00004 -0.00018
Br22 0.00013 -0.00002 -0.00014
Sm1 -0.00052 -0.00024 -0.00036
Sm2 0.00059 0.00025 0.00066
Sm3 0.00090 -0.00025 0.00052
Sm4 -0.00081 0.00017 -0.00039
Sm5 0.00785 0.00951 0.00844
Sm6 -0.00704 0.00477 -0.01158
Sm7 -0.00422 0.00802 0.01788
Sm8 0.00298 0.00388 -0.00702
Au1 0.01007 0.03573 -0.00475
Au2 0.02569 -0.08362 -0.01639
Au3 0.00261 -0.00053 -0.00132
Au4 -0.02685 0.00033 0.00487
Au5 -0.00415 0.00322 0.00181
Au6 0.01487 -0.00040 0.00352

Au2 moved by 0.00015 -0.01500 -0.00003; energy -197948.114219
Br1 -0.00018 -0.00007 0.00026
Br2 0.00015 0.00011 0.00023
Br3 0.02146 -0.01619 -0.00453
Br4 -0.00305 -0.00282 0.00089
Br5 0.00019 0.00151 -0.00183
Br6 0.00022 -0.00076 -0.00063
Br7 -0.00002 0.00076 -0.00061
Br8 -0.00008 -0.00067 0.00044
Br9 0.00223 0.00170 0.00096
Br10 -0.00013 -0.00249 0.00084
Br11 -0.00021 0.00069 -0.00015
Br12 0.00031 0.00024 0.00078
Br13 0.00029 -0.00004 0.00015
Br14 0.00003 0.00011 -0.00101
Br15 -0.00054 -0.00003 -0.00013
Br16 0.00016 -0.00001 -0.00007
Br17 0.00021 0.00007 -0.00020
Br18 -0.00014 -0.00010 -0.00017
Br19 0.00065 0.00000 0.00014
Br20 -0.00013 0.00009 -0.00003
Br21 -0.00024 0.00001 -0.00008
Br22 -0.00008 0.00008 0.00083
Sm1 -0.00047 -0.00067 -0.00090
Sm2 0.00041 0.00066 0.00061
Sm3 0.00068 -0.00060 0.00022
Sm4 -0.00076 0.00068 -0.00034
Sm5 -0.00710 -0.00977 -0.00691
Sm6 0.00888 -0.00491 0.01139
Sm7 0.00287 -0.00838 -0.01788
Sm8 -0.00326 -0.00299 0.00555
Au1 -0.01090 -0.03765 0.00491
Au2 -0.02272 0.08391 0.01539
Au3 -0.00287 -0.00075 0.00164
Au4 0.02676 -0.00059 -0.00477
Au5 0.00230 -0.00284 -0.00106
Au6 -0.01491 0.00173 -0.00394

Au2 moved by 0.00057 0.00172 0.01489; energy -197948.114420
Br1 -0.00010 -0.00015 0.00072
Br2 0.00024 0.00017 0.00065
Br3 -0.00501 0.00339 -0.00497
Br4 -0.00109 -0.00195 -0.00178
Br5 -0.00624 0.00105 0.01264
Br6 -0.00155 0.00009 -0.00066
Br7 -0.00092 0.00051 0.00116
Br8 -0.00116 -0.00008 0.00105
Br9 0.00493 -0.00082 0.00578
Br10 0.00192 -0.00064 0.00017
Br11 0.00187 -0.00023 0.00080
Br12 0.00171 -0.00079 -0.00010
Br13 0.00040 0.00021 0.00025
Br14 -0.00013 -0.00034 0.00093
Br15 -0.00059 -0.00009 0.00007
Br16 -0.00035 -0.00049 0.00070
Br17 0.00032 0.00008 0.00015
Br18 -0.00007 -0.00010 0.00032
Br19 0.00071 -0.00025 0.00017
Br20 -0.00011 0.00019 0.00021
Br21 -0.00030 0.00005 0.00016
Br22 -0.00062 0.00058 0.00133
Sm1 -0.00028 -0.00066 0.00031
Sm2 0.00054 0.00025 -0.00044
Sm3 0.00071 -0.00023 -0.00091
Sm4 -0.00065 0.00061 -0.00155
Sm5 0.00382 0.00368 0.00646
Sm6 0.00713 -0.00538 0.00757
Sm7 -0.00592 0.01376 0.02420
Sm8 -0.00033 0.00106 0.00149
Au1 -0.00097 0.00530 -0.00472
Au2 0.00258 -0.02433 -0.05434
Au3 0.00138 -0.00245 0.00017
Au4 -0.01415 0.00284 -0.00064
Au5 -0.00221 0.00187 -0.00108
Au6 0.01448 0.00327 0.00372

Au2 moved by -0.00057 -0.00172 -0.01489; energy -197948.114430
Br1 -0.00032 -0.00005 -0.00022
Br2 0.00009 0.00012 -0.00028
Br3 0.00450 -0.00348 0.00454
Br4 0.00161 0.00203 0.00218
Br5 0.00556 -0.00108 -0.01125
Br6 0.00206 -0.00003 -0.00024
Br7 0.00121 0.00040 -0.00266
Br8 0.00090 -0.00082 0.00040
Br9 -0.00425 0.00293 -0.00728
Br10 -0.00270 -0.00141 0.00112
Br11 -0.00230 0.00047 -0.00155
Br12 -0.00129 0.00055 0.00086
Br13 0.00016 -0.00018 -0.00001
Br14 0.00007 0.00029 -0.00164
Br15 -0.00059 0.00013 -0.00038
Br16 0.00050 0.00032 -0.00035
Br17 0.00009 0.00013 -0.00067
Br18 -0.00026 -0.00019 -0.00070
Br19 0.00048 0.00020 0.00013
Br20 -0.00005 -0.00003 -0.00058
Br21 -0.00026 -0.00008 -0.00041
Br22 0.00068 -0.00052 -0.00065
Sm1 -0.00070 -0.00026 -0.00148
Sm2 0.00045 0.00067 0.00172
Sm3 0.00087 -0.00063 0.00167
Sm4 -0.00092 0.00024 0.00083
Sm5 -0.00322 -0.00385 -0.00502
Sm6 -0.00540 0.00511 -0.00782
Sm7 0.00463 -0.01468 -0.02466
Sm8 -0.00012 -0.00032 -0.00277
Au1 0.00100 -0.00463 0.00466
Au2 -0.00043 0.02436 0.05373
Au3 -0.00157 0.00119 0.00015
Au4 0.01400 -0.00330 0.00086
Au5 0.00026 -0.00140 0.00186
Au6 -0.01474 -0.00219 -0.00410

Au3 moved by 0.01500 -0.00026 0.00004; energy -197948.113856
Br1 -0.00014 -0.00012 0.00052
Br2 0.00025 0.00016 0.00043
Br3 0.00035 -0.00033 -0.00092
Br4 -0.00087 0.00363 0.00077
Br5 -0.00010 -0.00151 0.00050
Br6 -0.00017 -0.00017 -0.00008
Br7 -0.00042 0.00099 -0.00136
Br8 0.00117 -0.00132 0.00303
Br9 -0.00134 -0.00115 0.00167
Br10 0.00386 0.01503 -0.01947
Br11 -0.00056 -0.00188 -0.00152
Br12 0.00076 -0.00021 0.00047
Br13 0.00034 0.00006 0.00011
Br14 -0.00009 -0.00005 -0.00007
Br15 -0.00054 0.00008 -0.00010
Br16 -0.00028 -0.00052 0.00054
Br17 0.00027 0.00014 -0.00003
Br18 -0.00010 -0.00019 0.00004
Br19 0.00069 -0.00015 0.00023
Br20 -0.00041 -0.00001 0.00010
Br21 -0.00025 -0.00008 -0.00001
Br22 0.00004 0.00006 0.00023
Sm1 -0.00055 -0.00021 -0.00078
Sm2 0.00047 0.00042 0.00010
Sm3 0.00078 -0.00037 0.00007
Sm4 -0.00081 0.00017 -0.00102
Sm5 0.00169 0.00050 0.00120
Sm6 0.01144 -0.00169 -0.00521
Sm7 0.00341 0.00175 -0.00020
Sm8 -0.00013 -0.00106 0.00001
Au1 0.06539 -0.01660 -0.00532
Au2 0.00119 0.00254 0.00078
Au3 -0.13301 -0.02648 0.04324
Au4 0.01327 -0.02137 0.01018
Au5 0.02594 0.01493 0.01172
Au6 0.00848 0.03499 -0.03988

Au3 moved by -0.01500 0.00026 -0.00004; energy -197948.113868
Br1 -0.00028 -0.00008 -0.00001
Br2 0.00008 0.00012 -0.00006
Br3 -0.00098 0.00029 0.00059
Br4 0.00153 -0.00361 -0.00043
Br5 -0.00038 0.00147 0.00041
Br6 0.00064 0.00024 -0.00086
Br7 0.00069 -0.00011 -0.00004
Br8 -0.00142 0.00043 -0.00159
Br9 0.00217 0.00330 -0.00313
Br10 -0.00455 -0.01741 0.02117
Br11 0.00014 0.00207 0.00075
Br12 -0.00033 0.00000 0.00029
Br13 0.00022 -0.00004 0.00014
Br14 0.00003 -0.00001 -0.00061
Br15 -0.00065 -0.00005 -0.00021
Br16 0.00043 0.00034 -0.00018
Br17 0.00014 0.00007 -0.00048
Br18 -0.00023 -0.00010 -0.00042
Br19 0.00049 0.00011 0.00008
Br20 0.00026 0.00017 -0.00047
Br21 -0.00031 0.00005 -0.00024
Br22 0.00002 0.00000 0.00045
Sm1 -0.00044 -0.00070 -0.00048
Sm2 0.00053 0.00048 0.00117
Sm3 0.00080 -0.00047 0.00066
Sm4 -0.00076 0.00068 0.00031
Sm5 -0.00129 -0.00114 -0.00010
Sm6 -0.01060 0.00203 0.00497
Sm7 -0.00496 -0.00184 0.00077
Sm8 -0.00031 0.00168 -0.00114
Au1 -0.06073 0.01648 0.00407
Au2 0.00068 -0.00293 -0.00160
Au3 0.13098 0.02547 -0.04007
Au4 -0.01359 0.02152 -0.01061
Au5 -0.02996 -0.01546 -0.01198
Au6 -0.00806 -0.03308 0.03889

Au3 moved by -0.00015 0.01500 0.00003; energy -197948.114005
Br1 -0.00011 -0.00010 0.00064
Br2 0.00026 0.00013 0.00058
Br3 -0.00022 0.00077 -0.00044
Br4 0.00057 0.00387 0.00071
Br5 -0.00032 0.00059 -0.00004
Br6 0.00045 0.00039 -0.00057
Br7 0.00021 -0.00018 0.00010
Br8 -0.00064 -0.00048 0.00008
Br9 -0.00030 -0.00207 -0.00138
Br10 0.00955 0.02470 -0.02991
Br11 -0.00003 0.00325 0.00259
Br12 -0.00022 0.00070 0.00094
Br13 0.00033 0.00011 0.00020
Br14 -0.00008 -0.00003 -0.00010
Br15 -0.00056 -0.00001 0.00001
Br16 -0.00037 -0.00063 0.00058
Br17 0.00029 0.00008 0.00011
Br18 -0.00006 -0.00012 0.00022
Br19 0.00065 -0.00009 0.00024
Br20 -0.00021 -0.00001 0.00032
Br21 -0.00022 0.00001 0.00001
Br22 -0.00038 0.00046 0.00078
Sm1 -0.00031 -0.00046 -0.00104
Sm2 0.00048 0.00058 -0.00023
Sm3 0.00077 -0.00058 -0.00073
Sm4 -0.00066 0.00044 -0.00134
Sm5 0.00219 0.00246 0.00165
Sm6 -0.00071 -0.00295 0.00283
Sm7 -0.00148 -0.00029 -0.00018
Sm8 0.00100 -0.00039 0.00158
Au1 -0.00623 0.00180 0.00537
Au2 0.00209 -0.00012 -0.00230
Au3 -0.02647 -0.11252 0.09061
Au4 -0.02155 0.01977 -0.00750
Au5 0.00635 -0.00091 0.00282
Au6 0.03594 0.06183 -0.06721

Au3 moved by 0.00015 -0.01500 -0.00003; energy -197948.114034
Br1 -0.00031 -0.00011 -0.00014
Br2 0.00007 0.00015 -0.00021
Br3 -0.00038 -0.00077 0.00009
Br4 0.00005 -0.00390 -0.00040
Br5 -0.00014 -0.00067 0.00097
Br6 0.00002 -0.00033 -0.00034
Br7 0.00005 0.00108 -0.00154
Br8 0.00038 -0.00040 0.00134
Br9 0.00119 0.00413 -0.00002
Br10 -0.01107 -0.02721 0.03246
Br11 -0.00039 -0.00299 -0.00326
Br12 0.00068 -0.00094 -0.00018
Br13 0.00023 -0.00008 0.00005
Br14 0.00002 -0.00002 -0.00058
Br15 -0.00063 0.00005 -0.00032
Br16 0.00051 0.00044 -0.00021
Br17 0.00012 0.00012 -0.00062
Br18 -0.00028 -0.00017 -0.00059
Br19 0.00054 0.00006 0.00007
Br20 0.00005 0.00017 -0.00068
Br21 -0.00034 -0.00004 -0.00026
Br22 0.00045 -0.00041 -0.00011
Sm1 -0.00069 -0.00044 -0.00021
Sm2 0.00052 0.00032 0.00149
Sm3 0.00081 -0.00027 0.00147
Sm4 -0.00091 0.00040 0.00061
Sm5 -0.00180 -0.00303 -0.00052
Sm6 0.00214 0.00310 -0.00348
Sm7 -0.00004 0.00023 0.00078
Sm8 -0.00144 0.00095 -0.00273
Au1 0.00590 -0.00101 -0.00546
Au2 -0.00022 -0.00032 0.00150
Au3 0.02698 0.10927 -0.08787
Au4 0.02066 -0.01960 0.00694
Au5 -0.00843 0.00137 -0.00209
Au6 -0.03429 -0.05916 0.06405

Au3 moved by 0.00057 0.00172 0.01489; energy -197948.113930
Br1 -0.00025 -0.00010 -0.00007
Br2 0.00004 0.00015 -0.00011
Br3 0.00007 0.00192 0.00004
Br4 0.00009 0.00106 0.00076
Br5 -0.00032 0.00095 0.00130
Br6 0.00027 -0.00008 -0.00069
Br7 -0.00003 0.00070 -0.00102
Br8 0.00033 -0.00164 0.00179
Br9 0.00071 -0.00030 -0.00328
Br10 -0.00950 -0.02546 0.04496
Br11 -0.00013 0.00371 0.00172
Br12 -0.00009 0.00066 0.00122
Br13 0.00006 -0.00003 -0.00005
Br14 0.00010 -0.00010 -0.00067
Br15 -0.00062 0.00002 -0.00029
Br16 0.00122 0.00071 -0.00075
Br17 0.00014 0.00008 -0.00049
Br18 -0.00024 -0.00010 -0.00047
Br19 0.00055 0.00002 0.00015
Br20 -0.00007 0.00018 -0.00034
Br21 -0.00031 -0.00002 -0.00024
Br22 0.00020 -0.00003 0.00052
Sm1 -0.00064 -0.00077 -0.00068
Sm2 0.00055 0.00049 0.00122
Sm3 0.00085 -0.00044 0.00111
Sm4 -0.00088 0.00070 0.00006
Sm5 -0.00274 -0.00334 -0.00249
Sm6 -0.00652 0.00294 -0.00086
Sm7 0.00000 0.00151 0.00052
Sm8 0.00030 -0.00050 0.00010
Au1 -0.01243 0.00754 0.00154
Au2 0.00048 -0.00158 -0.00036
Au3 0.03505 0.07395 -0.13321
Au4 0.01620 -0.01200 0.00485
Au5 0.01264 0.00444 0.00412
Au6 -0.03511 -0.05525 0.08009

Au3 moved by -0.00057 -0.00172 -0.01489; energy -197948.113925
Br1 -0.00016 -0.00011 0.00057
Br2 0.00029 0.00014 0.00048
Br3 -0.00070 -0.00194 -0.00040
Br4 0.00054 -0.00101 -0.00040
Br5 -0.00015 -0.00104 -0.00038
Br6 0.00019 0.00013 -0.00023
Br7 0.00028 0.00020 -0.00042
Br8 -0.00059 0.00076 -0.00037
Br9 0.00021 0.00245 0.00191
Br10 0.00760 0.02181 -0.04182
Br11 -0.00032 -0.00347 -0.00248
Br12 0.00055 -0.00089 -0.00046
Br13 0.00049 0.00006 0.00030
Br14 -0.00017 0.00005 0.00000
Br15 -0.00057 0.00001 -0.00002
Br16 -0.00107 -0.00088 0.00112
Br17 0.00027 0.00013 -0.00001
Br18 -0.00010 -0.00018 0.00010
Br19 0.00064 -0.00006 0.00016
Br20 -0.00009 -0.00001 -0.00002
Br21 -0.00025 -0.00001 -0.00001
Br22 -0.00014 0.00009 0.00015
Sm1 -0.00035 -0.00013 -0.00058
Sm2 0.00045 0.00041 0.00003
Sm3 0.00073 -0.00040 -0.00038
Sm4 -0.00069 0.00013 -0.00079
Sm5 0.00318 0.00277 0.00360
Sm6 0.00788 -0.00280 0.00030
Sm7 -0.00151 -0.00155 0.00010
Sm8 -0.00076 0.00105 -0.00124
Au1 0.01221 -0.00693 -0.00156
Au2 0.00142 0.00114 -0.00042
Au3 -0.03495 -0.07696 0.13420
Au4 -0.01643 0.01167 -0.00483
Au5 -0.01503 -0.00414 -0.00340
Au6 0.03709 0.05953 -0.08280
```

The force constants are Φ(iα, jβ) = −ΔF(jβ)/Δu(iα), with the forces at rest taken off. In the first cell the force on Br1 changes by -0.05121 eV/Å along its shift, so its spring that way is 0.05121/0.015 = 3.414 eV/Å² from this one sense. The two senses are averaged, and symmetry supplies the other atoms.

An exact Φ is symmetric, and each row sums to zero over the atoms, since moving the whole crystal costs nothing. The raw one is asymmetric by 0.00012 eV/Å² in root mean square and 0.0027 at most, and its sums miss zero by up to 0.00011. Both faults were taken out. That repair, weighted by the masses and applied to a mode's eigenvector, measures the mode's noise, which is taken as no less than the root-mean-square asymmetry divided by the mode's mean mass, weighted by the squared displacements. For the lowest mode its size is 1.75e-06 eV/Å²/amu, which is worth 521.47 × √1.75e-06 = 0.7 cm⁻¹. A mode whose frequency is under its own noise can't be told from zero.

Each site's own block of Φ gives the springs that hold it when all other atoms stand still, and the frequencies at which it would rattle alone:

| Site | Atoms | Principal springs (eV/Å²) | Lone frequencies (cm⁻¹) |
| --- | --- | --- | --- |
| Br1 | 2 | 3.21 3.67 5.69 | 104 112 139 |
| Br2 | 2 | 3.14 3.69 5.74 | 103 112 140 |
| Br3 | 2 | 3.31 3.58 5.55 | 106 110 137 |
| Br5 | 2 | 3.06 3.96 5.25 | 102 116 134 |
| Br7 | 2 | 3.81 4.25 5.23 | 114 120 133 |
| Br9 | 2 | 2.59 3.99 7.50 | 94 117 160 |
| Br11 | 2 | 2.17 4.28 5.46 | 86 121 136 |
| Br13 | 2 | 2.00 3.19 5.82 | 82 104 141 |
| Br14 | 2 | 4.12 4.34 5.62 | 118 121 138 |
| Br15 | 2 | 2.00 3.16 5.94 | 82 104 142 |
| Br16 | 2 | 3.33 4.47 5.50 | 106 123 137 |
| Sm1 | 2 | 5.80 6.56 9.28 | 102 109 130 |
| Sm3 | 2 | 6.25 6.49 9.17 | 106 108 129 |
| Sm5 | 2 | 5.41 7.21 7.50 | 99 114 116 |
| Sm6 | 2 | 6.52 8.61 8.96 | 109 125 127 |
| Au1 | 2 | 3.21 5.74 11.69 | 67 89 127 |
| Au2 | 2 | 3.06 5.44 9.97 | 65 87 117 |
| Au3 | 2 | 2.46 7.28 16.30 | 58 100 150 |

### The modes

Dividing Φ by the square roots of the two masses gives the dynamical matrix, whose eigenvalues are the squared frequencies. Three are the crystal's rigid translations, which leaves 105 optical modes. The matrix was first split by the point group's representations, so that each mode has a label however close two frequencies lie. By symmetry the optical modes are 54Ag, allowed in Raman spectra alone; 51Au, allowed in infrared spectra alone.

For the highest mode the eigenvalue is 0.1677 eV/Å²/amu, and 521.47 × √0.1677 = 213.6 cm⁻¹. These are transverse frequencies, without the field of a long polar wave. The number of atoms that take part is the inverse of the sum of the squares of their shares of the kinetic energy.

| Mode | cm⁻¹ | THz | Symmetry | Allowed in | Atoms taking part | Kinetic energy and motion |
| --- | --- | --- | --- | --- | --- | --- |
| 1 | 23.0 | 0.69 | Au | infrared | 22.0 | Br 38%, Au 37%, Sm 25% |
| 2 | 27.5 | 0.82 | Ag | Raman | 26.9 | Br 59%, Sm 36% |
| 3 | 33.3 | 1.00 | Au | infrared | 18.3 | Au 44%, Br 33%, Sm 23% |
| 4 | 35.0 | 1.05 | Ag | Raman | 24.1 | Br 38%, Sm 33%, Au 29% |
| 5 | 42.7 | 1.28 | Au | infrared | 16.8 | Br 38%, Sm 32%, Au 30% |
| 6 | 42.9 | 1.28 | Au | infrared | 11.0 | Au 44%, Br 31%, Sm 25% |
| 7 | 46.2 | 1.38 | Ag | Raman | 8.3 | Au 71%, Br 17% |
| 8 | 46.6 | 1.40 | Au | infrared | 20.0 | Br 50%, Sm 32%, Au 18% |
| 9 | 49.1 | 1.47 | Ag | Raman | 11.9 | Au 59%, Sm 21%, Br 20% |
| 10 | 51.5 | 1.54 | Ag | Raman | 18.5 | Br 56%, Sm 36% |
| 11 | 51.6 | 1.55 | Au | infrared | 15.3 | Au 55%, Sm 25%, Br 21% |
| 12 | 54.1 | 1.62 | Ag | Raman | 12.8 | Au 59%, Sm 21%, Br 20% |
| 13 | 54.5 | 1.63 | Au | infrared | 9.1 | Au 78%, Br 16% |
| 14 | 55.6 | 1.67 | Au | infrared | 22.8 | Sm 37%, Br 37%, Au 25% |
| 15 | 57.2 | 1.71 | Ag | Raman | 17.5 | Br 48%, Sm 40% |
| 16 | 57.8 | 1.73 | Ag | Raman | 23.5 | Br 49%, Sm 31%, Au 20% |
| 17 | 59.1 | 1.77 | Au | infrared | 21.1 | Sm 41%, Br 34%, Au 25% |
| 18 | 60.5 | 1.81 | Ag | Raman | 16.1 | Br 62%, Sm 25% |
| 19 | 60.8 | 1.82 | Au | infrared | 16.4 | Br 74% |
| 20 | 63.2 | 1.89 | Ag | Raman | 20.7 | Sm 41%, Br 34%, Au 25% |
| 21 | 64.1 | 1.92 | Au | infrared | 24.2 | Br 48%, Sm 42% |
| 22 | 67.5 | 2.02 | Ag | Raman | 15.7 | Au 44%, Br 29%, Sm 27% |
| 23 | 69.2 | 2.07 | Ag | Raman | 16.1 | Br 39%, Au 37%, Sm 24% |
| 24 | 70.2 | 2.10 | Au | infrared | 12.5 | Br 64%, Sm 30% |
| 25 | 71.2 | 2.13 | Ag | Raman | 11.7 | Au 44%, Br 31%, Sm 25% |
| 26 | 72.0 | 2.16 | Au | infrared | 14.1 | Br 46%, Au 32%, Sm 22% |
| 27 | 73.0 | 2.19 | Ag | Raman | 22.0 | Br 60%, Sm 29% |
| 28 | 75.1 | 2.25 | Au | infrared | 10.0 | Au 50%, Br 32%, Sm 18% |
| 29 | 77.1 | 2.31 | Ag | Raman | 10.6 | Sm 47%, Br 27%, Au 26% |
| 30 | 78.2 | 2.35 | Ag | Raman | 24.1 | Br 59%, Sm 22%, Au 19% |
| 31 | 81.8 | 2.45 | Au | infrared | 4.8 | Br 85% |
| 32 | 81.9 | 2.46 | Ag | Raman | 20.1 | Br 51%, Au 29%, Sm 20% |
| 33 | 86.6 | 2.60 | Ag | Raman | 20.7 | Br 66%, Sm 27% |
| 34 | 87.0 | 2.61 | Au | infrared | 13.2 | Br 84% |
| 35 | 87.3 | 2.62 | Au | infrared | 10.9 | Br 96% |
| 36 | 88.4 | 2.65 | Ag | Raman | 21.2 | Br 62%, Sm 22%, Au 16% |
| 37 | 91.0 | 2.73 | Ag | Raman | 22.7 | Br 64%, Sm 20%, Au 15% |
| 38 | 91.6 | 2.75 | Au | infrared | 15.6 | Br 75%, Sm 21% |
| 39 | 94.2 | 2.82 | Ag | Raman | 18.0 | Br 84% |
| 40 | 94.3 | 2.83 | Au | infrared | 16.2 | Br 66%, Au 24% |
| 41 | 95.9 | 2.87 | Au | infrared | 19.3 | Br 59%, Sm 23%, Au 19% |
| 42 | 97.2 | 2.91 | Ag | Raman | 13.6 | Br 83%, Sm 16% |
| 43 | 98.0 | 2.94 | Au | infrared | 8.1 | Br 71%, Sm 24% |
| 44 | 99.3 | 2.98 | Ag | Raman | 22.8 | Br 66%, Sm 23% |
| 45 | 99.6 | 2.99 | Ag | Raman | 16.6 | Br 76%, Sm 20% |
| 46 | 100.9 | 3.03 | Au | infrared | 16.1 | Br 66%, Sm 24% |
| 47 | 101.9 | 3.05 | Au | infrared | 20.0 | Br 69%, Au 16% |
| 48 | 105.0 | 3.15 | Ag | Raman | 14.8 | Br 78%, Sm 17% |
| 49 | 106.1 | 3.18 | Ag | Raman | 13.0 | Br 56%, Au 35% |
| 50 | 107.6 | 3.23 | Au | infrared | 20.1 | Br 85% |
| 51 | 108.8 | 3.26 | Ag | Raman | 13.1 | Br 88% |
| 52 | 110.5 | 3.31 | Au | infrared | 24.1 | Br 77% |
| 53 | 111.4 | 3.34 | Ag | Raman | 21.5 | Br 83% |
| 54 | 112.2 | 3.36 | Au | infrared | 24.0 | Br 70%, Sm 24% |
| 55 | 114.4 | 3.43 | Au | infrared | 15.9 | Br 87% |
| 56 | 115.1 | 3.45 | Au | infrared | 21.9 | Br 76% |
| 57 | 115.5 | 3.46 | Ag | Raman | 17.8 | Br 64%, Au 21% |
| 58 | 116.7 | 3.50 | Ag | Raman | 13.7 | Br 79% |
| 59 | 117.2 | 3.51 | Ag | Raman | 18.8 | Br 67%, Sm 20% |
| 60 | 118.7 | 3.56 | Au | infrared | 14.9 | Br 46%, Sm 36%, Au 18% |
| 61 | 120.0 | 3.60 | Au | infrared | 21.7 | Br 87% |
| 62 | 121.3 | 3.64 | Ag | Raman | 21.2 | Br 86% |
| 63 | 122.2 | 3.66 | Au | infrared | 16.9 | Br 72%, Sm 24% |
| 64 | 124.9 | 3.74 | Au | infrared | 21.3 | Br 71%, Sm 27% |
| 65 | 125.6 | 3.76 | Ag | Raman | 20.3 | Br 84% |
| 66 | 127.0 | 3.81 | Au | infrared | 28.1 | Br 59%, Sm 26% |
| 67 | 128.0 | 3.84 | Ag | Raman | 25.7 | Br 66%, Au 18%, Sm 16% |
| 68 | 128.8 | 3.86 | Ag | Raman | 14.4 | Br 90% |
| 69 | 129.6 | 3.89 | Au | infrared | 20.9 | Br 67%, Sm 29% |
| 70 | 130.0 | 3.90 | Ag | Raman | 21.7 | Br 74%, Sm 20% |
| 71 | 130.4 | 3.91 | Au | infrared | 17.5 | Br 77%, Au 17% |
| 72 | 132.1 | 3.96 | Ag | Raman | 25.1 | Br 81% |
| 73 | 132.4 | 3.97 | Au | infrared | 21.9 | Br 63%, Au 19%, Sm 18% |
| 74 | 135.3 | 4.06 | Ag | Raman | 19.6 | Br 83%, Sm 16% |
| 75 | 135.6 | 4.07 | Ag | Raman | 22.8 | Br 61%, Sm 23%, Au 16% |
| 76 | 136.2 | 4.08 | Au | infrared | 19.2 | Br 74% |
| 77 | 137.8 | 4.13 | Ag | Raman | 20.3 | Br 68%, Sm 22% |
| 78 | 140.0 | 4.20 | Au | infrared | 23.8 | Br 86% |
| 79 | 140.3 | 4.21 | Au | infrared | 18.1 | Br 76%, Sm 17% |
| 80 | 142.8 | 4.28 | Ag | Raman | 24.3 | Br 74%, Sm 23% |
| 81 | 143.3 | 4.30 | Au | infrared | 11.4 | Br 78%, Sm 21% |
| 82 | 146.6 | 4.39 | Ag | Raman | 15.7 | Br 79%, Sm 16% |
| 83 | 147.6 | 4.43 | Ag | Raman | 18.0 | Br 89% |
| 84 | 148.8 | 4.46 | Au | infrared | 19.8 | Br 83%, Sm 15% |
| 85 | 149.0 | 4.47 | Ag | Raman | 18.5 | Br 67%, Au 18%, Sm 15% |
| 86 | 149.6 | 4.48 | Au | infrared | 17.2 | Br 77%, Sm 21% |
| 87 | 151.3 | 4.54 | Au | infrared | 17.1 | Br 87% |
| 88 | 152.6 | 4.57 | Ag | Raman | 13.8 | Br 79%, Sm 17% |
| 89 | 154.7 | 4.64 | Ag | Raman | 11.3 | Br 85% |
| 90 | 159.2 | 4.77 | Au | infrared | 29.3 | Br 56%, Sm 23%, Au 21% |
| 91 | 159.9 | 4.79 | Au | infrared | 11.5 | Au 61%, Br 29% |
| 92 | 161.4 | 4.84 | Ag | Raman | 14.1 | Br 52%, Sm 38% |
| 93 | 163.7 | 4.91 | Ag | Raman | 17.0 | Br 60%, Sm 34% |
| 94 | 164.2 | 4.92 | Au | infrared | 18.0 | Br 64%, Sm 35% |
| 95 | 167.5 | 5.02 | Ag | Raman | 10.4 | Br 50%, Au 32%, Sm 18% |
| 96 | 169.0 | 5.07 | Au | infrared | 15.8 | Br 60%, Sm 37% |
| 97 | 171.1 | 5.13 | Ag | Raman | 12.5 | Br 58%, Sm 40% |
| 98 | 173.2 | 5.19 | Ag | Raman | 13.3 | Br 69%, Sm 31% |
| 99 | 175.4 | 5.26 | Au | infrared | 19.2 | Br 57%, Sm 35% |
| 100 | 176.1 | 5.28 | Au | infrared | 19.1 | Br 56%, Sm 40% |
| 101 | 177.2 | 5.31 | Ag | Raman | 20.3 | Br 51%, Sm 40% |
| 102 | 179.1 | 5.37 | Au | infrared | 10.1 | Br 68%, Sm 24% |
| 103 | 181.5 | 5.44 | Ag | Raman | 13.2 | Sm 50%, Br 48% |
| 104 | 182.3 | 5.47 | Au | infrared | 14.4 | Br 54%, Sm 44% |
| 105 | 213.6 | 6.40 | Ag | Raman | 3.6 | Au 71%, Br 28%; stretches Au–Br |

The eigenvectors of the lowest and highest modes follow, weighted by mass and of unit length, with one partner of any degenerate set:

| Atom | 23 cm⁻¹ (Au) | 28 cm⁻¹ (Ag) | 33 cm⁻¹ (Au) | 182 cm⁻¹ (Au) | 214 cm⁻¹ (Ag) |
| --- | --- | --- | --- | --- | --- |
| Br1 | 0.200 -0.009 0.037 | -0.014 -0.002 -0.049 | -0.035 -0.179 -0.017 | 0.026 -0.038 0.121 | 0.000 -0.001 -0.004 |
| Br2 | 0.194 -0.022 0.033 | -0.005 -0.007 -0.052 | -0.031 -0.168 -0.019 | -0.014 0.032 -0.173 | 0.001 0.000 0.003 |
| Br3 | -0.070 0.009 -0.006 | -0.009 -0.008 0.110 | 0.053 0.114 0.022 | 0.024 -0.009 0.023 | -0.006 -0.010 -0.007 |
| Br4 | -0.070 0.009 -0.006 | 0.009 0.008 -0.110 | 0.053 0.114 0.022 | 0.024 -0.009 0.023 | 0.006 0.010 0.007 |
| Br5 | -0.008 0.015 0.051 | 0.188 -0.009 -0.016 | 0.010 -0.011 -0.012 | 0.007 0.016 0.002 | -0.004 -0.003 -0.005 |
| Br6 | -0.008 0.015 0.051 | -0.188 0.009 0.016 | 0.010 -0.011 -0.012 | 0.007 0.016 0.002 | 0.004 0.003 0.005 |
| Br7 | -0.007 -0.024 0.039 | -0.183 -0.002 0.020 | 0.030 -0.030 -0.006 | 0.016 -0.019 -0.024 | 0.008 -0.010 0.012 |
| Br8 | -0.007 -0.024 0.039 | 0.183 0.002 -0.020 | 0.030 -0.030 -0.006 | 0.016 -0.019 -0.024 | -0.008 0.010 -0.012 |
| Br9 | -0.037 0.003 -0.076 | -0.151 0.053 0.012 | 0.040 0.049 -0.034 | -0.027 -0.151 0.171 | -0.073 -0.215 0.291 |
| Br10 | -0.037 0.003 -0.076 | 0.151 -0.053 -0.012 | 0.040 0.049 -0.034 | -0.027 -0.151 0.171 | 0.073 0.215 -0.291 |
| Br11 | -0.043 -0.018 -0.063 | 0.166 0.011 -0.084 | 0.029 0.022 0.047 | 0.031 0.069 0.030 | -0.005 -0.021 -0.004 |
| Br12 | -0.043 -0.018 -0.063 | -0.166 -0.011 0.084 | 0.029 0.022 0.047 | 0.031 0.069 0.030 | 0.005 0.021 0.004 |
| Br13 | 0.139 -0.012 0.097 | 0.159 -0.014 -0.126 | -0.015 -0.146 -0.038 | 0.193 0.036 0.089 | -0.004 0.002 -0.003 |
| Br14 | 0.112 -0.013 -0.017 | -0.188 0.001 0.007 | -0.008 -0.127 0.001 | -0.083 0.038 0.037 | 0.006 -0.010 0.003 |
| Br15 | 0.135 -0.015 0.112 | -0.155 0.012 0.127 | -0.016 -0.150 -0.037 | -0.193 -0.026 -0.081 | -0.003 0.003 0.000 |
| Br16 | 0.120 -0.009 0.004 | 0.174 -0.013 -0.006 | -0.004 -0.111 -0.009 | 0.214 -0.024 -0.105 | -0.030 -0.024 0.027 |
| Br17 | 0.200 -0.009 0.037 | 0.014 0.002 0.049 | -0.035 -0.179 -0.017 | 0.026 -0.038 0.121 | 0.000 0.001 0.004 |
| Br18 | 0.194 -0.022 0.033 | 0.005 0.007 0.052 | -0.031 -0.168 -0.019 | -0.014 0.032 -0.173 | -0.001 0.000 -0.003 |
| Br19 | 0.135 -0.015 0.112 | 0.155 -0.012 -0.127 | -0.016 -0.150 -0.037 | -0.193 -0.026 -0.081 | 0.003 -0.003 0.000 |
| Br20 | 0.120 -0.009 0.004 | -0.174 0.013 0.006 | -0.004 -0.111 -0.009 | 0.214 -0.024 -0.105 | 0.030 0.024 -0.027 |
| Br21 | 0.139 -0.012 0.097 | -0.159 0.014 0.126 | -0.015 -0.146 -0.038 | 0.193 0.036 0.089 | 0.004 -0.002 0.003 |
| Br22 | 0.112 -0.013 -0.017 | 0.188 -0.001 -0.007 | -0.008 -0.127 0.001 | -0.083 0.038 0.037 | -0.006 0.010 -0.003 |
| Sm1 | 0.220 -0.019 0.066 | 0.187 -0.010 -0.080 | -0.024 -0.223 -0.033 | -0.059 -0.325 0.023 | 0.011 0.010 0.001 |
| Sm2 | 0.220 -0.019 0.066 | -0.187 0.010 0.080 | -0.024 -0.223 -0.033 | -0.059 -0.325 0.023 | -0.011 -0.010 -0.001 |
| Sm3 | 0.217 -0.019 0.053 | -0.195 0.013 0.080 | -0.036 -0.226 -0.022 | -0.029 0.316 0.056 | -0.007 0.007 0.000 |
| Sm4 | 0.217 -0.019 0.053 | 0.195 -0.013 -0.080 | -0.036 -0.226 -0.022 | -0.029 0.316 0.056 | 0.007 -0.007 0.000 |
| Sm5 | -0.070 -0.013 -0.033 | 0.192 -0.002 -0.066 | 0.073 0.042 0.032 | -0.041 -0.004 -0.049 | 0.011 0.013 0.016 |
| Sm6 | -0.118 -0.007 -0.024 | 0.232 -0.010 -0.008 | 0.013 0.048 0.013 | -0.054 0.001 0.005 | 0.034 -0.032 0.017 |
| Sm7 | -0.118 -0.007 -0.024 | -0.232 0.010 0.008 | 0.013 0.048 0.013 | -0.054 0.001 0.005 | -0.034 0.032 -0.017 |
| Sm8 | -0.070 -0.013 -0.033 | -0.192 0.002 0.066 | 0.073 0.042 0.032 | -0.041 -0.004 -0.049 | -0.011 -0.013 -0.016 |
| Au1 | -0.234 0.046 -0.024 | 0.044 0.076 0.093 | -0.030 0.258 0.058 | 0.005 0.002 -0.011 | 0.094 -0.040 0.004 |
| Au2 | -0.231 -0.002 -0.025 | 0.027 0.052 0.010 | -0.002 0.204 -0.027 | -0.016 0.004 -0.003 | 0.000 -0.006 -0.019 |
| Au3 | -0.221 0.067 -0.141 | 0.011 -0.043 -0.045 | -0.025 0.322 0.043 | 0.045 0.053 -0.074 | -0.227 -0.336 0.426 |
| Au4 | -0.234 0.046 -0.024 | -0.044 -0.076 -0.093 | -0.030 0.258 0.058 | 0.005 0.002 -0.011 | -0.094 0.040 -0.004 |
| Au5 | -0.231 -0.002 -0.025 | -0.027 -0.052 -0.010 | -0.002 0.204 -0.027 | -0.016 0.004 -0.003 | 0.000 0.006 0.019 |
| Au6 | -0.221 0.067 -0.141 | -0.011 0.043 0.045 | -0.025 0.322 0.043 | 0.045 0.053 -0.074 | 0.227 0.336 -0.426 |

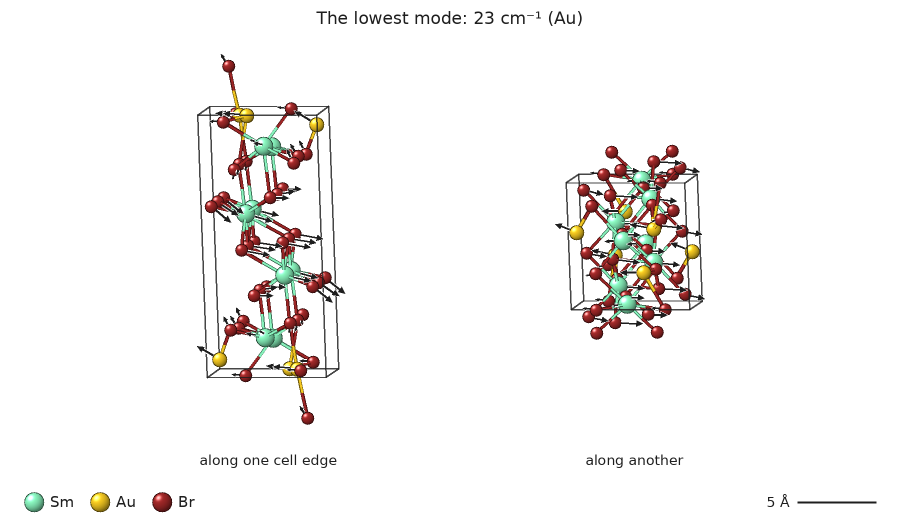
The lowest mode of polymorph S5 of Sm4Au3Br11, at 23 cm⁻¹ (Au). Its kinetic energy and motion: Br 38%, Au 37%, Sm 25%. The arrows give the atoms' displacements, much enlarged and seen along two edges of the cell. Those under 15% of the largest are left out.

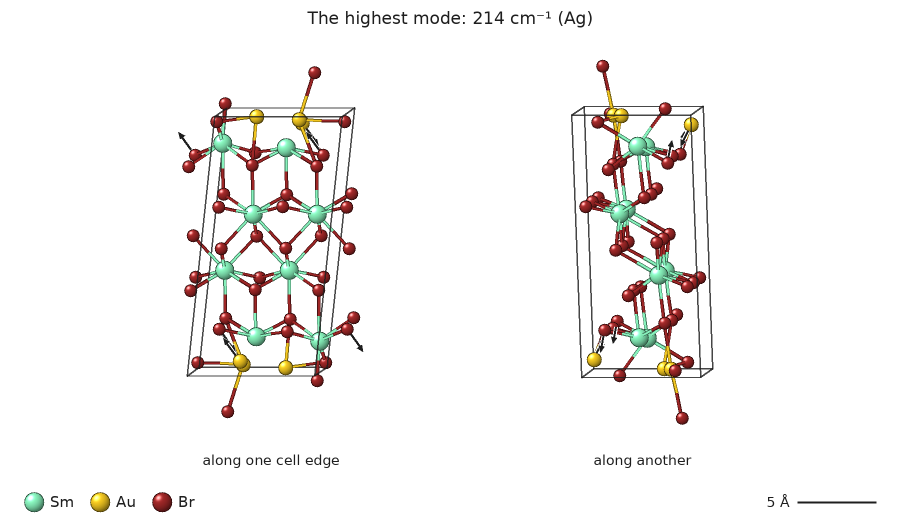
The highest mode of polymorph S5 of Sm4Au3Br11, at 214 cm⁻¹ (Ag). Its kinetic energy and motion: Au 71%, Br 28%; stretches Au–Br. The arrows give the atoms' displacements, much enlarged and seen along two edges of the cell. Those under 15% of the largest are left out.

### Convergence and error bars

To test the settings, a mode was frozen in, by 0.03 Å for the atom that moves most, in both senses. The table has its normal coordinate Q in Å √amu, and the returned forces projected on it, in eV/(Å √amu). The frequency is 521.47 times the root of (F₋ − F₊)/2Q.

| Mode | k-mesh | Cutoff (eV) | Q | F₊ | F₋ | cm⁻¹ |
| --- | --- | --- | --- | --- | --- | --- |
| 122 cm⁻¹ (Au) | 5×5×2 | 500 | 0.79076 | -0.043444 | 0.043444 | 122.23 |
| 122 cm⁻¹ (Au) | 6×6×3 | 500 | 0.79076 | -0.043442 | 0.043442 | 122.23 |
| 122 cm⁻¹ (Au) | 5×5×2 | 650 | 0.79076 | -0.043402 | 0.043402 | 122.17 |
| 214 cm⁻¹ (Ag) | 5×5×2 | 500 | 0.71559 | -0.120815 | 0.121603 | 214.62 |
| 214 cm⁻¹ (Ag) | 6×6×3 | 500 | 0.71559 | -0.120832 | 0.121581 | 214.62 |
| 214 cm⁻¹ (Ag) | 5×5×2 | 650 | 0.71559 | -0.120732 | 0.121637 | 214.60 |

So the mode at 122 cm⁻¹ (Au) moves by 0.00 for the finer mesh, 0.06 for the higher cutoff, 0.03 for freezing the mode in place of single atoms and 0.00 for the noise in the force constants, which add in quadrature to ±0.1 cm⁻¹.

So the mode at 214 cm⁻¹ (Ag) moves by 0.00 for the finer mesh, 0.02 for the higher cutoff, 1.05 for freezing the mode in place of single atoms and 0.01 for the noise in the force constants, which add in quadrature to ±1.1 cm⁻¹.

The error bars are numerical, and rounded up. They leave out the functional's own error, which is usually the larger, and all effects of temperature.

### Against the learned potential

The search for structures calculated the same modes in its learned interatomic potential, which is neither PET-MAD nor PET-OMat, and returned the frequencies in the last column.

| Place | DFT (cm⁻¹) | Potential (cm⁻¹) |
| --- | --- | --- |
| 1 | 23 | 22 |
| 2 | 28 | 25 |
| 3 | 33 | 29 |
| 4 | 35 | 32 |
| 5 | 43 | 40 |
| 6 | 43 | 41 |
| 7 | 46 | 42 |
| 8 | 47 | 46 |
| 9 | 49 | 47 |
| 10 | 51 | 48 |
| 11 | 52 | 49 |
| 12 | 54 | 52 |
| 13 | 55 | 52 |
| 14 | 56 | 54 |
| 15 | 57 | 55 |
| 16 | 58 | 56 |
| 17 | 59 | 56 |
| 18 | 61 | 58 |
| 19 | 61 | 59 |
| 20 | 63 | 60 |
| 21 | 64 | 61 |
| 22 | 68 | 64 |
| 23 | 69 | 65 |
| 24 | 70 | 67 |
| 25 | 71 | 68 |
| 26 | 72 | 70 |
| 27 | 73 | 70 |
| 28 | 75 | 71 |
| 29 | 77 | 72 |
| 30 | 78 | 77 |
| 31 | 82 | 79 |
| 32 | 82 | 79 |
| 33 | 87 | 82 |
| 34 | 87 | 84 |
| 35 | 87 | 86 |
| 36 | 88 | 88 |
| 37 | 91 | 89 |
| 38 | 92 | 90 |
| 39 | 94 | 91 |
| 40 | 94 | 91 |
| 41 | 96 | 96 |
| 42 | 97 | 96 |
| 43 | 98 | 97 |
| 44 | 99 | 98 |
| 45 | 100 | 99 |
| 46 | 101 | 101 |
| 47 | 102 | 101 |
| 48 | 105 | 105 |
| 49 | 106 | 105 |
| 50 | 108 | 106 |
| 51 | 109 | 108 |
| 52 | 110 | 109 |
| 53 | 111 | 111 |
| 54 | 112 | 112 |
| 55 | 114 | 113 |
| 56 | 115 | 114 |
| 57 | 116 | 115 |
| 58 | 117 | 116 |
| 59 | 117 | 116 |
| 60 | 119 | 117 |
| 61 | 120 | 120 |
| 62 | 121 | 121 |
| 63 | 122 | 122 |
| 64 | 125 | 124 |
| 65 | 126 | 125 |
| 66 | 127 | 126 |
| 67 | 128 | 127 |
| 68 | 129 | 127 |
| 69 | 130 | 128 |
| 70 | 130 | 129 |
| 71 | 130 | 130 |
| 72 | 132 | 131 |
| 73 | 132 | 131 |
| 74 | 135 | 134 |
| 75 | 136 | 134 |
| 76 | 136 | 134 |
| 77 | 138 | 136 |
| 78 | 140 | 137 |
| 79 | 140 | 139 |
| 80 | 143 | 141 |
| 81 | 143 | 143 |
| 82 | 147 | 145 |
| 83 | 148 | 146 |
| 84 | 149 | 146 |
| 85 | 149 | 147 |
| 86 | 150 | 149 |
| 87 | 151 | 150 |
| 88 | 153 | 151 |
| 89 | 155 | 151 |
| 90 | 159 | 156 |
| 91 | 160 | 161 |
| 92 | 161 | 161 |
| 93 | 164 | 163 |
| 94 | 164 | 163 |
| 95 | 168 | 165 |
| 96 | 169 | 169 |
| 97 | 171 | 171 |
| 98 | 173 | 173 |
| 99 | 175 | 173 |
| 100 | 176 | 175 |
| 101 | 177 | 177 |
| 102 | 179 | 179 |
| 103 | 181 | 180 |
| 104 | 182 | 181 |
| 105 | 214 | 212 |

Paired in order of frequency, the learned potential's 105 optical modes differ from DFT's by 2 cm⁻¹ in root mean square, and by 5 at most. Above 100 cm⁻¹ the potential is 0.8% lower at the median. Its lowest is 22 cm⁻¹ and its highest 212. Each method is on its own relaxed cell.

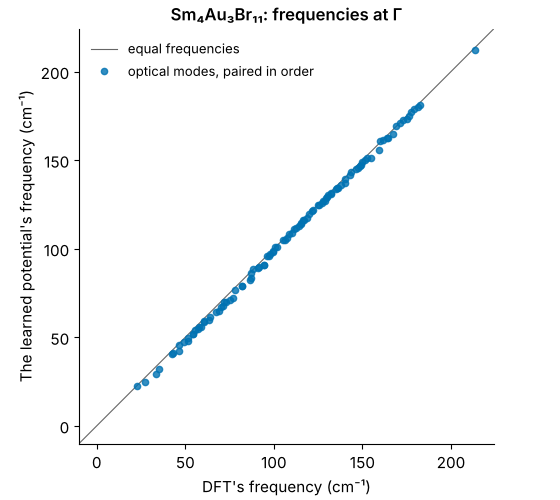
The optical frequencies at Γ of polymorph S5 of Sm4Au3Br11, in the learned potential against DFT, paired in order of frequency and not by symmetry. An imaginary frequency is drawn as negative.


```
Our DFT code, r²SCAN+rVV10 with spin, a relaxation of the cell and the atoms: 36 atoms (P-1 at rest), 5×5×2 k-points, 500 eV, 28 s on one NVIDIA H100 GPU
Our DFT code, r²SCAN+rVV10 with spin, the forces and stress at rest: 36 atoms (P-1 at rest), 5×5×2 k-points, 500 eV, 5 s on one NVIDIA H100 GPU
Our DFT code, r²SCAN+rVV10 with spin, the forces of a displaced cell: 36 atoms (P-1 at rest), 5×5×2 k-points, 500 eV, 7 s (median of 108 runs) on one NVIDIA H100 GPU
Our DFT code, r²SCAN+rVV10 with spin, the forces of a frozen mode: 36 atoms (P-1 at rest), 5×5×2 k-points, 500 eV, 6 s (median of 4 runs) on one NVIDIA H100 GPU
Our DFT code, r²SCAN+rVV10 with spin, the forces of a frozen mode: 36 atoms (P-1 at rest), 6×6×3 k-points, 500 eV, 9 s (median of 4 runs) on one NVIDIA H100 GPU
Our DFT code, r²SCAN+rVV10 with spin, the forces of a frozen mode: 36 atoms (P-1 at rest), 5×5×2 k-points, 650 eV, 6 s (median of 4 runs) on one NVIDIA H100 GPU
```

### Limits

Only Γ was calculated, so these modes say nothing of distortions that enlarge the cell. They are harmonic, at 0 K.

## Permittivity and Born charges: polymorph S5 of Sm4Au3Br11

### The electrons' response

A steady field polarises the electrons while the nuclei stay where they are. Density-functional perturbation theory gives that response, local fields included, here in HSE06 in our DFT code, starting from a mesh of 4×4×2 k-points. The cell is the one that was relaxed for the vibrations, in r²SCAN+rVV10, and the axes are its Cartesian ones. The gap in this run is 0.78 eV. Our DFT code warns that this mesh is coarse for a field, which can put ε∞ off by several percent.

It printed the following, with the sites numbered from 0 in the order Br1, Br2, Br3, Br4, Br5, Br6, Br7, Br8, Br9, Br10, Br11, Br12, Br13, Br14, Br15, Br16, Br17, Br18, Br19, Br20, Br21, Br22, Sm1, Sm2, Sm3, Sm4, Sm5, Sm6, Sm7, Sm8, Au1, Au2, Au3, Au4, Au5, Au6.

```
  ε∞ (high-frequency dielectric tensor):
        6.238637    -0.366509     0.066236
       -0.366509     6.249219    -0.076574
        0.066229    -0.076574     4.752929
  Born effective charges Z* (e; rows j = field, columns β = displacement):
    site 0:
        -0.73935    0.01714   -0.27310
         0.01535   -1.37703    0.02134
        -0.49411    0.00463   -1.72684
    site 1:
        -0.73723    0.00229   -0.26216
         0.01993   -1.39290    0.02412
        -0.49314   -0.01591   -1.71123
    site 2:
        -1.25161    0.95713    0.05544
         0.68113   -3.47598   -0.18258
         0.02653    0.03524   -0.76007
    site 3:
        -1.25161    0.95713    0.05544
         0.68113   -3.47598   -0.18258
         0.02653    0.03524   -0.76007
    site 4:
        -0.62335    0.03450    0.40334
        -0.02665   -1.19884   -0.11235
         0.33517   -0.05780   -2.02203
    site 5:
        -0.62335    0.03450    0.40334
        -0.02665   -1.19884   -0.11235
         0.33517   -0.05780   -2.02203
    site 6:
        -0.72021    0.04579    0.04957
         0.06772   -1.35350    0.19041
         0.27316    0.09635   -1.95845
    site 7:
        -0.72021    0.04579    0.04957
         0.06772   -1.35350    0.19041
         0.27316    0.09635   -1.95845
    site 8:
        -1.22725   -0.04820   -0.13420
        -0.36720   -1.55969    0.36156
         0.07533    0.26459   -0.79008
    site 9:
        -1.22725   -0.04820   -0.13420
        -0.36720   -1.55969    0.36156
         0.07533    0.26459   -0.79008
    site 10:
        -0.96949   -0.08901   -0.29997
         0.11503   -1.74267   -0.12801
        -0.16205   -0.17866   -0.79712
    site 11:
        -0.96949   -0.08901   -0.29997
         0.11503   -1.74267   -0.12801
        -0.16205   -0.17866   -0.79712
    site 12:
        -1.12902   -0.02802   -0.17490
        -0.00670   -1.68697   -0.01114
        -0.19507    0.00068   -0.80338
    site 13:
        -0.65255    0.02503    0.27984
         0.01019   -1.40505    0.01498
         0.35735   -0.02321   -1.68820
    site 14:
        -1.13826    0.03300   -0.16974
         0.01632   -1.71458    0.00921
        -0.18354   -0.00200   -0.80564
    site 15:
        -0.72297   -0.03036    0.27199
        -0.04628   -1.63074    0.05781
         0.40029    0.08800   -1.64730
    site 16:
        -0.73935    0.01714   -0.27310
         0.01535   -1.37703    0.02134
        -0.49411    0.00463   -1.72684
    site 17:
        -0.73723    0.00229   -0.26216
         0.01993   -1.39290    0.02412
        -0.49314   -0.01591   -1.71123
    site 18:
        -1.13826    0.03300   -0.16974
         0.01632   -1.71458    0.00921
        -0.18354   -0.00200   -0.80564
    site 19:
        -0.72297   -0.03036    0.27199
        -0.04628   -1.63074    0.05781
         0.40029    0.08800   -1.64730
    site 20:
        -1.12902   -0.02802   -0.17490
        -0.00670   -1.68697   -0.01114
        -0.19507    0.00068   -0.80338
    site 21:
        -0.65255    0.02503    0.27984
         0.01019   -1.40505    0.01498
         0.35735   -0.02321   -1.68820
    site 22:
         2.51599   -0.03740    0.14493
         0.01700    4.58141    0.01129
         0.37840   -0.03667    4.23955
    site 23:
         2.51599   -0.03740    0.14493
         0.01700    4.58141    0.01129
         0.37840   -0.03667    4.23955
    site 24:
         2.50087    0.00809    0.22158
        -0.02367    4.49882   -0.10421
         0.37443    0.06589    4.29961
    site 25:
         2.50087    0.00809    0.22158
        -0.02367    4.49882   -0.10421
         0.37443    0.06589    4.29961
    site 26:
         2.17225   -0.12304    0.14368
         0.41051    5.05786    0.00008
        -0.18793   -0.12368    3.04171
    site 27:
         2.60079    0.06433    0.41605
         0.13376    2.72434   -0.01491
        -0.15407    0.20564    3.39426
    site 28:
         2.60079    0.06433    0.41605
         0.13376    2.72434   -0.01491
        -0.15407    0.20564    3.39426
    site 29:
         2.17225   -0.12304    0.14368
         0.41051    5.05786    0.00008
        -0.18793   -0.12368    3.04171
    site 30:
        -0.19411   -1.07938   -0.55806
        -0.74986    0.60697    0.21969
        -0.00117    0.05362   -0.14963
    site 31:
        -0.74077    0.74282    0.40702
        -0.22538    0.72689    0.27573
        -0.06651    0.04142   -0.46808
    site 32:
         1.05627   -0.49472   -0.52132
        -0.04118    0.34167   -0.63303
        -0.28307   -0.41812    0.35292
    site 33:
        -0.19411   -1.07938   -0.55806
        -0.74986    0.60697    0.21969
        -0.00117    0.05362   -0.14963
    site 34:
        -0.74077    0.74282    0.40702
        -0.22538    0.72689    0.27573
        -0.06651    0.04142   -0.46808
    site 35:
         1.05627   -0.49472   -0.52132
        -0.04118    0.34167   -0.63303
        -0.28307   -0.41812    0.35292
  Z* charge neutrality: 8.197e-4 e pre-enforcement
```

The principal values of the electronic permittivity ε∞ are 4.747, 5.877 and 6.616, with a mean of 5.747. Their square roots, 2.179, 2.424 and 2.572, are the refractive indices well below the gap and above the vibrations.

The log of the vibrations tells of the spins and the 4f electrons.

With spin, this code has no perturbation theory for an electric field in r²SCAN, so that is in the hybrid HSE06, without a U, on the same structure and in the same spin order.

### Born charges

A Born charge Z*(αβ) is the dipole along α that appears for each Å that the atom moves along β, which is also the force along β in a field along α. The charges have to sum to zero over the cell. Our DFT code's raw ones missed that by 0.00082 e, which it took off itself. The printed tensors come to the following in e, for one atom of each site:

| Site | Atoms | Mean | Principal values of the symmetric part |
| --- | --- | --- | --- |
| Br1 | 2 | -1.281 | -1.86 -1.38 -0.61 |
| Br2 | 2 | -1.280 | -1.84 -1.39 -0.61 |
| Br3 | 2 | -1.829 | -3.75 -0.98 -0.76 |
| Br5 | 2 | -1.281 | -2.12 -1.19 -0.53 |
| Br7 | 2 | -1.344 | -2.01 -1.33 -0.69 |
| Br9 | 2 | -1.192 | -1.74 -1.18 -0.66 |
| Br11 | 2 | -1.170 | -1.77 -1.12 -0.62 |
| Br13 | 2 | -1.206 | -1.69 -1.21 -0.72 |
| Br14 | 2 | -1.249 | -1.78 -1.41 -0.56 |
| Br15 | 2 | -1.219 | -1.72 -1.21 -0.73 |
| Br16 | 2 | -1.334 | -1.80 -1.59 -0.61 |
| Sm1 | 2 | 3.779 | 2.48 4.28 4.58 |
| Sm3 | 2 | 3.766 | 2.45 4.35 4.50 |
| Sm5 | 2 | 3.424 | 2.16 3.04 5.07 |
| Sm6 | 2 | 2.906 | 2.54 2.75 3.43 |
| Au1 | 2 | 0.088 | -0.83 -0.16 1.26 |
| Au2 | 2 | -0.161 | -0.84 -0.44 0.80 |
| Au3 | 2 | 0.584 | -0.34 0.85 1.24 |

The mean Born charges are -1.31 on Br (nominally -1), +3.47 on Sm (nominally +2) and +0.17 on Au (nominally +1). A Born charge differs from the ion's own charge because electrons shift along the bonds as their lengths change. The nominal charges are only those assumed for the formula, and needn't be the ions' own.

### The lattice's part

In a slow field the ions move too, along the modes that were calculated for the vibrations at Γ. A mode with the mass-weighted eigenvector e has the dipole p(α) = Σ Z*(αβ) e(β)/√m, summed over the atoms, and adds 4π(e²/4πε₀) p(α) p(β)/(V ω²) to the permittivity, where e²/4πε₀ = 14.400 eV Å.

For the mode that adds most, at 122 cm⁻¹ (Au), |p|² is 0.45273 e²/amu, ω² is 0.05492 eV/Å²/amu and V is 1031.56 Å³. So it adds 4π × 14.400 × 0.45273/(1031.56 × 0.05492) = 1.446 to the trace, or 0.482 to the mean. All the real modes that carry a dipole follow.

| cm⁻¹ | Symmetry | Dipole p (e/√amu) | Δε xx | yy | zz | yz | xz | xy | Mean |
| --- | --- | --- | --- | --- | --- | --- | --- | --- | --- |
| 23.0 | Au | -0.0270 0.0200 -0.0222 | 0.066 | 0.036 | 0.045 | -0.040 | 0.054 | -0.049 | 0.049 |
| 33.3 | Au | -0.0388 -0.0137 0.0099 | 0.065 | 0.008 | 0.004 | -0.006 | -0.017 | 0.023 | 0.026 |
| 42.7 | Au | -0.0716 0.0550 0.0332 | 0.134 | 0.079 | 0.029 | 0.048 | -0.062 | -0.103 | 0.081 |
| 42.9 | Au | 0.0756 -0.0363 0.0568 | 0.148 | 0.034 | 0.084 | -0.053 | 0.111 | -0.071 | 0.089 |
| 46.6 | Au | 0.0001 -0.0440 -0.0047 | 0.000 | 0.043 | 0.000 | 0.005 | 0.000 | 0.000 | 0.014 |
| 51.6 | Au | -0.0541 -0.0395 -0.0110 | 0.052 | 0.028 | 0.002 | 0.008 | 0.011 | 0.038 | 0.028 |
| 54.5 | Au | 0.0043 -0.0178 0.0861 | 0.000 | 0.005 | 0.119 | -0.025 | 0.006 | -0.001 | 0.041 |
| 55.6 | Au | -0.0539 -0.0357 -0.0226 | 0.045 | 0.020 | 0.008 | 0.012 | 0.019 | 0.030 | 0.024 |
| 59.1 | Au | 0.0234 0.0660 -0.0068 | 0.007 | 0.059 | 0.001 | -0.006 | -0.002 | 0.021 | 0.023 |
| 60.8 | Au | 0.0136 -0.0001 -0.0434 | 0.002 | 0.000 | 0.024 | 0.000 | -0.008 | 0.000 | 0.009 |
| 64.1 | Au | 0.0448 -0.0657 0.2007 | 0.023 | 0.050 | 0.467 | -0.153 | 0.104 | -0.034 | 0.180 |
| 70.2 | Au | 0.0289 0.0141 0.1118 | 0.008 | 0.002 | 0.121 | 0.015 | 0.031 | 0.004 | 0.044 |
| 72.0 | Au | -0.0153 0.0217 -0.1431 | 0.002 | 0.004 | 0.188 | -0.029 | 0.020 | -0.003 | 0.065 |
| 75.1 | Au | -0.0638 -0.0134 -0.1010 | 0.034 | 0.002 | 0.086 | 0.011 | 0.054 | 0.007 | 0.041 |
| 81.8 | Au | 0.0434 -0.0644 0.1153 | 0.013 | 0.030 | 0.095 | -0.053 | 0.036 | -0.020 | 0.046 |
| 87.0 | Au | 0.0207 0.0870 -0.4015 | 0.003 | 0.048 | 1.017 | -0.220 | -0.052 | 0.011 | 0.356 |
| 87.3 | Au | -0.0015 -0.0480 0.2274 | 0.000 | 0.014 | 0.324 | -0.068 | -0.002 | 0.000 | 0.113 |
| 91.6 | Au | -0.0320 0.0753 0.0918 | 0.006 | 0.032 | 0.048 | 0.039 | -0.017 | -0.014 | 0.029 |
| 94.3 | Au | 0.0864 -0.1130 -0.1691 | 0.040 | 0.069 | 0.153 | 0.103 | -0.078 | -0.052 | 0.087 |
| 95.9 | Au | -0.0368 -0.1857 -0.0419 | 0.007 | 0.179 | 0.009 | 0.040 | 0.008 | 0.035 | 0.065 |
| 98.0 | Au | -0.0734 0.2171 0.2144 | 0.027 | 0.234 | 0.228 | 0.231 | -0.078 | -0.079 | 0.163 |
| 100.9 | Au | -0.0694 0.0534 -0.0387 | 0.023 | 0.013 | 0.007 | -0.010 | 0.013 | -0.017 | 0.014 |
| 101.9 | Au | 0.0179 -0.1417 -0.3038 | 0.001 | 0.092 | 0.424 | 0.198 | -0.025 | -0.012 | 0.173 |
| 107.6 | Au | -0.0294 0.2838 -0.0350 | 0.004 | 0.332 | 0.005 | -0.041 | 0.004 | -0.034 | 0.113 |
| 110.5 | Au | 0.1065 -0.1616 -0.0212 | 0.044 | 0.102 | 0.002 | 0.013 | -0.009 | -0.067 | 0.049 |
| 112.2 | Au | 0.2013 -0.1383 0.0653 | 0.153 | 0.072 | 0.016 | -0.034 | 0.050 | -0.105 | 0.081 |
| 114.4 | Au | 0.0074 -0.0526 -0.0129 | 0.000 | 0.010 | 0.001 | 0.002 | 0.000 | -0.001 | 0.004 |
| 115.1 | Au | 0.0900 0.1982 0.0032 | 0.029 | 0.141 | 0.000 | 0.002 | 0.001 | 0.064 | 0.057 |
| 118.7 | Au | 0.0057 -0.0036 -0.3121 | 0.000 | 0.000 | 0.330 | 0.004 | -0.006 | 0.000 | 0.110 |
| 120.0 | Au | -0.0087 0.0596 -0.1223 | 0.000 | 0.012 | 0.050 | -0.024 | 0.004 | -0.002 | 0.021 |
| 122.2 | Au | -0.0463 0.6670 -0.0752 | 0.007 | 1.421 | 0.018 | -0.160 | 0.011 | -0.099 | 0.482 |
| 124.9 | Au | 0.0781 -0.6394 0.0480 | 0.019 | 1.250 | 0.007 | -0.094 | 0.011 | -0.153 | 0.425 |
| 127.0 | Au | 0.0547 0.2167 -0.1469 | 0.009 | 0.139 | 0.064 | -0.094 | -0.024 | 0.035 | 0.071 |
| 129.6 | Au | 0.0520 0.6305 0.0773 | 0.008 | 1.128 | 0.017 | 0.138 | 0.011 | 0.093 | 0.384 |
| 130.4 | Au | 0.0160 -0.1407 0.1374 | 0.001 | 0.056 | 0.053 | -0.054 | 0.006 | -0.006 | 0.036 |
| 132.4 | Au | 0.0478 -0.1592 0.1538 | 0.006 | 0.069 | 0.064 | -0.067 | 0.020 | -0.021 | 0.047 |
| 136.2 | Au | 0.0725 0.3100 0.1866 | 0.013 | 0.247 | 0.090 | 0.149 | 0.035 | 0.058 | 0.117 |
| 140.0 | Au | 0.0324 -0.1126 0.1301 | 0.003 | 0.031 | 0.041 | -0.036 | 0.010 | -0.009 | 0.025 |
| 140.3 | Au | 0.0804 0.0045 0.0423 | 0.016 | 0.000 | 0.004 | 0.000 | 0.008 | 0.001 | 0.007 |
| 143.3 | Au | -0.0899 -0.1570 -0.2390 | 0.019 | 0.057 | 0.133 | 0.087 | 0.050 | 0.033 | 0.070 |
| 148.8 | Au | -0.0447 0.2356 -0.0218 | 0.004 | 0.120 | 0.001 | -0.011 | 0.002 | -0.023 | 0.042 |
| 149.6 | Au | 0.1351 -0.0163 0.6072 | 0.039 | 0.001 | 0.786 | -0.021 | 0.175 | -0.005 | 0.275 |
| 151.3 | Au | 0.0680 0.1177 0.1163 | 0.010 | 0.029 | 0.028 | 0.029 | 0.016 | 0.017 | 0.022 |
| 159.2 | Au | -0.1276 -0.0333 0.3239 | 0.031 | 0.002 | 0.197 | -0.020 | -0.078 | 0.008 | 0.077 |
| 159.9 | Au | -0.1463 -0.0863 0.2307 | 0.040 | 0.014 | 0.099 | -0.037 | -0.063 | 0.024 | 0.051 |
| 164.2 | Au | -0.1221 -0.0525 0.0536 | 0.026 | 0.005 | 0.005 | -0.005 | -0.012 | 0.011 | 0.012 |
| 169.0 | Au | -0.4841 -0.0339 0.0133 | 0.392 | 0.002 | 0.000 | -0.001 | -0.011 | 0.027 | 0.131 |
| 175.4 | Au | 0.1816 0.0613 -0.0620 | 0.051 | 0.006 | 0.006 | -0.006 | -0.017 | 0.017 | 0.021 |
| 176.1 | Au | -0.2949 0.0532 -0.0782 | 0.134 | 0.004 | 0.009 | -0.006 | 0.035 | -0.024 | 0.049 |
| 179.1 | Au | 0.2372 -0.1294 -0.0341 | 0.084 | 0.025 | 0.002 | 0.007 | -0.012 | -0.046 | 0.037 |
| 182.3 | Au | -0.1025 0.0327 0.0390 | 0.015 | 0.002 | 0.002 | 0.002 | -0.006 | -0.005 | 0.006 |

With ε∞, the static permittivity is:

```
 8.103  -0.864   0.406
-0.864  12.607  -0.307
 0.406  -0.307  10.267
```

Its principal values are 7.89, 10.26 and 12.82, with a mean of 10.33, of which the lattice gives 44%. It is the value at fixed cell shape, harmonic and at 0 K.

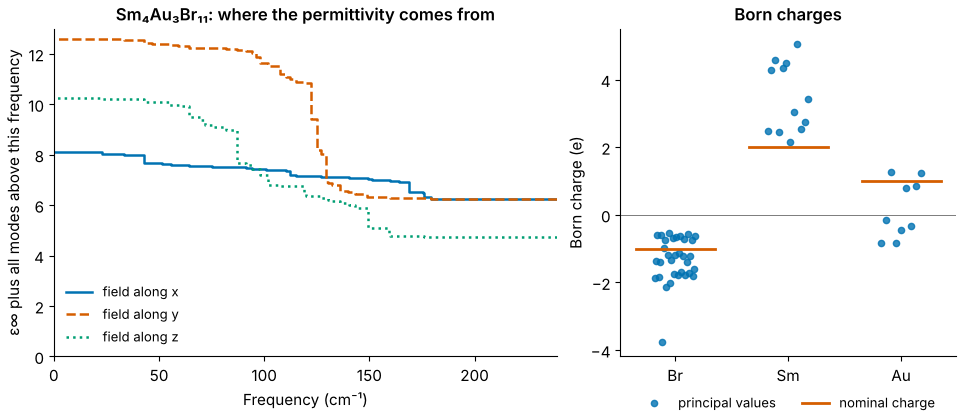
Left: the diagonal entries of the permittivity of polymorph S5 of Sm4Au3Br11, as ε∞ plus what each real polar mode adds, summed from the highest mode down, so that they reach the static values at zero frequency. Right: the three principal values of the Born charge of each site, by element.

### Longitudinal modes

A long longitudinal wave of polarisation carries its own field, which stiffens it. For a wave along the unit vector q, the dynamical matrix gains 4π(e²/4πε₀) (q·p)(q·p)′/(V q·ε∞·q) between any two polar modes. The table has the polar modes' frequencies in cm⁻¹, in order, without that field and for waves along each axis. A row needn't be one mode throughout, since the field mixes them.

| No field | q along x | q along y | q along z |
| --- | --- | --- | --- |
| 23.0 | 23.1 | 23.0 | 23.0 |
| 33.3 | 33.4 | 33.3 | 33.3 |
| 42.7 | 42.8 | 42.8 | 42.7 |
| 42.9 | 43.5 | 43.0 | 43.0 |
| 46.6 | 46.6 | 46.6 | 46.6 |
| 51.6 | 51.8 | 51.6 | 51.6 |
| 54.5 | 54.5 | 54.5 | 54.8 |
| 55.6 | 55.8 | 55.7 | 55.7 |
| 59.1 | 59.1 | 59.2 | 59.1 |
| 60.8 | 60.8 | 60.8 | 60.9 |
| 64.1 | 64.2 | 64.2 | 65.2 |
| 70.2 | 70.2 | 70.2 | 70.5 |
| 72.0 | 72.0 | 72.0 | 72.6 |
| 75.1 | 75.3 | 75.1 | 75.4 |
| 81.8 | 81.8 | 81.8 | 81.9 |
| 87.0 | 87.0 | 87.1 | 87.2 |
| 87.3 | 87.3 | 87.3 | 90.8 |
| 91.6 | 91.6 | 91.6 | 92.2 |
| 94.3 | 94.5 | 94.4 | 95.2 |
| 95.9 | 95.9 | 96.2 | 96.0 |
| 98.0 | 98.1 | 98.6 | 99.1 |
| 100.9 | 101.1 | 100.9 | 100.9 |
| 101.9 | 101.9 | 102.1 | 106.2 |
| 107.6 | 107.6 | 108.3 | 107.8 |
| 110.5 | 110.7 | 110.7 | 110.5 |
| 112.2 | 113.3 | 112.4 | 112.4 |
| 114.4 | 114.4 | 114.5 | 114.4 |
| 115.1 | 115.5 | 115.4 | 115.1 |
| 118.7 | 118.7 | 118.7 | 119.7 |
| 120.0 | 120.0 | 120.0 | 121.6 |
| 122.2 | 122.3 | 123.4 | 122.8 |
| 124.9 | 125.1 | 126.7 | 125.0 |
| 127.0 | 127.1 | 127.9 | 127.6 |
| 129.6 | 129.7 | 130.4 | 129.7 |
| 130.4 | 130.4 | 132.3 | 130.8 |
| 132.4 | 132.4 | 135.5 | 133.0 |
| 136.2 | 136.4 | 139.9 | 137.0 |
| 140.0 | 140.0 | 140.3 | 140.2 |
| 140.3 | 140.5 | 143.0 | 140.4 |
| 143.3 | 143.5 | 147.6 | 144.1 |
| 148.8 | 148.8 | 149.6 | 148.8 |
| 149.6 | 149.9 | 151.1 | 151.3 |
| 151.3 | 151.4 | 159.1 | 156.3 |
| 159.2 | 159.3 | 159.6 | 159.7 |
| 159.9 | 160.3 | 164.0 | 164.1 |
| 164.2 | 164.3 | 168.8 | 169.0 |
| 169.0 | 172.1 | 171.8 | 174.5 |
| 175.4 | 175.5 | 175.7 | 175.7 |
| 176.1 | 177.9 | 176.6 | 178.9 |
| 179.1 | 181.8 | 181.4 | 181.4 |
| 182.3 | 184.9 | 182.7 | 183.5 |

The Lyddane–Sachs–Teller relation checks the bookkeeping: the product of the squared frequencies with the field, over that without it, has to equal ε(0)/ε∞ along q. Along x the product is 1.299, and 8.103/6.239 = 1.299. Along y the product is 2.017, and 12.607/6.249 = 2.017. Along z the product is 2.160, and 10.267/4.753 = 2.160.

Over all directions the highest polar vibration reaches 185 cm⁻¹, against 182 without the field.

### Error bars

The response was calculated again on the same structure on a mesh of 3×3×2, to see how much rests on the k-points. That run printed:

```
  ε∞ (high-frequency dielectric tensor):
        6.170302    -0.320390     0.064206
       -0.320392     6.162309    -0.076972
        0.064198    -0.076972     4.747866
  Born effective charges Z* (e; rows j = field, columns β = displacement):
    site 0:
        -0.73927    0.01646   -0.27255
         0.01533   -1.37692    0.02160
        -0.49383    0.00443   -1.72533
    site 1:
        -0.73738    0.00280   -0.26174
         0.01992   -1.39291    0.02426
        -0.49281   -0.01577   -1.70970
    site 2:
        -1.24656    0.94160    0.05216
         0.69120   -3.47555   -0.19012
         0.02549    0.03303   -0.76742
    site 3:
        -1.24656    0.94160    0.05216
         0.69120   -3.47555   -0.19012
         0.02549    0.03303   -0.76742
    site 4:
        -0.62384    0.03604    0.39177
        -0.02555   -1.20076   -0.11463
         0.33440   -0.05930   -2.01968
    site 5:
        -0.62384    0.03604    0.39177
        -0.02555   -1.20076   -0.11463
         0.33440   -0.05930   -2.01968
    site 6:
        -0.71966    0.04335    0.05007
         0.06850   -1.35628    0.18902
         0.27260    0.09655   -1.95587
    site 7:
        -0.71966    0.04335    0.05007
         0.06850   -1.35628    0.18902
         0.27260    0.09655   -1.95587
    site 8:
        -1.22222   -0.05059   -0.14196
        -0.36274   -1.55780    0.37882
         0.07922    0.27024   -0.79063
    site 9:
        -1.22222   -0.05059   -0.14196
        -0.36274   -1.55780    0.37882
         0.07922    0.27024   -0.79063
    site 10:
        -0.97525   -0.08281   -0.30344
         0.11411   -1.74671   -0.12830
        -0.15824   -0.17982   -0.79714
    site 11:
        -0.97525   -0.08281   -0.30344
         0.11411   -1.74671   -0.12830
        -0.15824   -0.17982   -0.79714
    site 12:
        -1.12868   -0.02708   -0.17476
        -0.00610   -1.68697   -0.01096
        -0.19456    0.00068   -0.80232
    site 13:
        -0.65398    0.02460    0.28133
         0.00919   -1.40301    0.01536
         0.35742   -0.02320   -1.68586
    site 14:
        -1.13819    0.03192   -0.16913
         0.01678   -1.71485    0.00900
        -0.18316   -0.00226   -0.80506
    site 15:
        -0.72368   -0.03079    0.27289
        -0.04572   -1.63065    0.05812
         0.39978    0.08745   -1.64550
    site 16:
        -0.73927    0.01646   -0.27255
         0.01533   -1.37692    0.02160
        -0.49383    0.00443   -1.72533
    site 17:
        -0.73738    0.00280   -0.26174
         0.01992   -1.39291    0.02426
        -0.49281   -0.01577   -1.70970
    site 18:
        -1.13819    0.03192   -0.16913
         0.01678   -1.71485    0.00900
        -0.18316   -0.00226   -0.80506
    site 19:
        -0.72368   -0.03079    0.27289
        -0.04572   -1.63065    0.05812
         0.39978    0.08745   -1.64550
    site 20:
        -1.12868   -0.02708   -0.17476
        -0.00610   -1.68697   -0.01096
        -0.19456    0.00068   -0.80232
    site 21:
        -0.65398    0.02460    0.28133
         0.00919   -1.40301    0.01536
         0.35742   -0.02320   -1.68586
    site 22:
         2.51760   -0.03816    0.14538
         0.01631    4.58068    0.01091
         0.37801   -0.03682    4.23443
    site 23:
         2.51760   -0.03816    0.14538
         0.01631    4.58068    0.01091
         0.37801   -0.03682    4.23443
    site 24:
         2.50172    0.00868    0.21885
        -0.02439    4.49951   -0.10498
         0.37419    0.06598    4.29478
    site 25:
         2.50172    0.00868    0.21885
        -0.02439    4.49951   -0.10498
         0.37419    0.06598    4.29478
    site 26:
         2.17971   -0.11540    0.15372
         0.39443    5.06423    0.00001
        -0.19062   -0.12562    3.04928
    site 27:
         2.62215    0.03320    0.41846
         0.13086    2.72842   -0.01641
        -0.15881    0.20928    3.39645
    site 28:
         2.62215    0.03320    0.41846
         0.13086    2.72842   -0.01641
        -0.15881    0.20928    3.39645
    site 29:
         2.17971   -0.11540    0.15372
         0.39443    5.06423    0.00001
        -0.19062   -0.12562    3.04928
    site 30:
        -0.21442   -1.07621   -0.56076
        -0.76365    0.60476    0.21659
        -0.00131    0.05409   -0.15205
    site 31:
        -0.74209    0.76141    0.40672
        -0.21008    0.72400    0.27664
        -0.06491    0.04165   -0.46850
    site 32:
         1.04405   -0.47902   -0.50703
        -0.03841    0.34079   -0.63492
        -0.28286   -0.42061    0.35010
    site 33:
        -0.21442   -1.07621   -0.56076
        -0.76365    0.60476    0.21659
        -0.00131    0.05409   -0.15205
    site 34:
        -0.74209    0.76141    0.40672
        -0.21008    0.72400    0.27664
        -0.06491    0.04165   -0.46850
    site 35:
         1.04405   -0.47902   -0.50703
        -0.03841    0.34079   -0.63492
        -0.28286   -0.42061    0.35010
  Z* charge neutrality: 7.767e-4 e pre-enforcement
```

Its mean ε∞ is 5.6935, and its Born charges differ from the first run's by at most 0.032 e. Our DFT code warns that this run's mesh is coarse for a field.

The mean of ε∞ is 5.75 ± 0.06. Worked out again, it changes by 0.053 with the field's response from the other k-mesh.

The mean static permittivity is 10.33 ± 0.06. Worked out again, it changes by 0.005 with every frequency raised by 0.05%, as the tests moved the first frozen mode, with its noise added in quadrature; by 0.058 with the field's response from the other k-mesh. In quadrature those give 0.058.

By our DFT code's own warning the response is unsettled on its k-mesh, so the true error from the mesh may be several times these bars.

The error bars are numerical, and rounded up. They leave out the functional's own error, which is usually the larger, and all effects of temperature.


```
Our DFT code, HSE06 with spin, ε∞ and the Born charges: 36 atoms (P-1 at rest), 3×3×2 k-points, 500 eV, 7.5 min on one NVIDIA H100 GPU
Our DFT code, HSE06 with spin, ε∞ and the Born charges on the finer mesh: 36 atoms (P-1 at rest), 4×4×2 k-points, 500 eV, 16.1 min on one NVIDIA H100 GPU
```

### Limits

The static value is harmonic, at 0 K and fixed cell shape, and leaves out any conduction by ions or electrons.

## Infrared spectrum and reflectivity: polymorph S5 of Sm4Au3Br11

### The lines

A vibration absorbs infrared light if it moves charge. Its dipole p is the sum over the atoms of the Born charge times the mass-weighted eigenvector over the root of the mass. The modes are from r²SCAN+rVV10 and the Born charges from HSE06, both in our DFT code. A line's strength, averaged over directions, is 974.88 |p|² in km/mol of cells, with p in e/√amu. For the strongest, at 122 cm⁻¹ (Au), that is 974.88 × 0.45273 = 441.4 km/mol, or 220.7 for each of the cell's 2 formula units.

The log of the vibrations tells of the spins and the 4f electrons.

| cm⁻¹ | µm | Symmetry | Strength (km/mol per formula unit) | Share of all (%) | Share along x, y, z (%) | Kinetic energy and motion |
| --- | --- | --- | --- | --- | --- | --- |
| 23.0 | 435.4 | Au | 0.791 | 0.0 | 45 25 30 | Br 38%, Au 37%, Sm 25% |
| 33.3 | 300.2 | Au | 0.874 | 0.0 | 84 10 6 | Au 44%, Br 33%, Sm 23% |
| 42.7 | 234.3 | Au | 4.51 | 0.2 | 55 33 12 | Br 38%, Sm 32%, Au 30% |
| 42.9 | 233.3 | Au | 4.99 | 0.3 | 56 13 31 | Au 44%, Br 31%, Sm 25% |
| 46.6 | 214.7 | Au | 0.953 | 0.0 | 0 99 1 | Br 50%, Sm 32%, Au 18% |
| 51.6 | 193.8 | Au | 2.25 | 0.1 | 63 34 3 | Au 55%, Sm 25%, Br 21% |
| 54.5 | 183.4 | Au | 3.77 | 0.2 | 0 4 96 | Au 78%, Br 16% |
| 55.6 | 179.7 | Au | 2.28 | 0.1 | 62 27 11 | Sm 37%, Br 37%, Au 25% |
| 59.1 | 169.2 | Au | 2.41 | 0.1 | 11 88 1 | Sm 41%, Br 34%, Au 25% |
| 60.8 | 164.4 | Au | 1.01 | 0.1 | 9 0 91 | Br 74% |
| 64.1 | 155.9 | Au | 22.7 | 1.2 | 4 9 86 | Br 48%, Sm 42% |
| 70.2 | 142.5 | Au | 6.59 | 0.3 | 6 1 92 | Br 64%, Sm 30% |
| 72.0 | 138.9 | Au | 10.3 | 0.5 | 1 2 97 | Br 46%, Au 32%, Sm 22% |
| 75.1 | 133.1 | Au | 7.05 | 0.4 | 28 1 71 | Au 50%, Br 32%, Sm 18% |
| 81.8 | 122.3 | Au | 9.42 | 0.5 | 10 21 69 | Br 85% |
| 87.0 | 115.0 | Au | 82.5 | 4.3 | 0 4 95 | Br 84% |
| 87.3 | 114.6 | Au | 26.3 | 1.4 | 0 4 96 | Br 96% |
| 91.6 | 109.2 | Au | 7.37 | 0.4 | 7 38 56 | Br 75%, Sm 21% |
| 94.3 | 106.1 | Au | 23.8 | 1.2 | 15 26 59 | Br 66%, Au 24% |
| 95.9 | 104.3 | Au | 18.3 | 1.0 | 4 92 5 | Br 59%, Sm 23%, Au 19% |
| 98.0 | 102.1 | Au | 48.0 | 2.5 | 5 48 47 | Br 71%, Sm 24% |
| 100.9 | 99.1 | Au | 4.47 | 0.2 | 53 31 16 | Br 66%, Sm 24% |
| 101.9 | 98.2 | Au | 54.9 | 2.9 | 0 18 82 | Br 69%, Au 16% |
| 107.6 | 92.9 | Au | 40.3 | 2.1 | 1 97 1 | Br 85% |
| 110.5 | 90.5 | Au | 18.5 | 1.0 | 30 69 1 | Br 77% |
| 112.2 | 89.1 | Au | 31.2 | 1.6 | 63 30 7 | Br 70%, Sm 24% |
| 114.4 | 87.4 | Au | 1.46 | 0.1 | 2 93 6 | Br 87% |
| 115.1 | 86.9 | Au | 23.1 | 1.2 | 17 83 0 | Br 76% |
| 118.7 | 84.2 | Au | 47.5 | 2.5 | 0 0 100 | Br 46%, Sm 36%, Au 18% |
| 120.0 | 83.3 | Au | 9.07 | 0.5 | 0 19 80 | Br 87% |
| 122.2 | 81.8 | Au | 221 | 11.5 | 0 98 1 | Br 72%, Sm 24% |
| 124.9 | 80.1 | Au | 203 | 10.6 | 1 98 1 | Br 71%, Sm 27% |
| 127.0 | 78.7 | Au | 34.9 | 1.8 | 4 66 30 | Br 59%, Sm 26% |
| 129.6 | 77.1 | Au | 198 | 10.4 | 1 98 1 | Br 67%, Sm 29% |
| 130.4 | 76.7 | Au | 19.0 | 1.0 | 1 51 48 | Br 77%, Au 17% |
| 132.4 | 75.5 | Au | 25.0 | 1.3 | 4 49 46 | Br 63%, Au 19%, Sm 18% |
| 136.2 | 73.4 | Au | 66.4 | 3.5 | 4 71 26 | Br 74% |
| 140.0 | 71.4 | Au | 14.9 | 0.8 | 3 41 55 | Br 86% |
| 140.3 | 71.3 | Au | 4.03 | 0.2 | 78 0 22 | Br 76%, Sm 17% |
| 143.3 | 69.8 | Au | 43.8 | 2.3 | 9 27 64 | Br 78%, Sm 21% |
| 148.8 | 67.2 | Au | 28.2 | 1.5 | 3 96 1 | Br 83%, Sm 15% |
| 149.6 | 66.9 | Au | 189 | 9.9 | 5 0 95 | Br 77%, Sm 21% |
| 151.3 | 66.1 | Au | 15.6 | 0.8 | 14 43 42 | Br 87% |
| 159.2 | 62.8 | Au | 59.6 | 3.1 | 13 1 86 | Br 56%, Sm 23%, Au 21% |
| 159.9 | 62.5 | Au | 40.0 | 2.1 | 26 9 65 | Au 61%, Br 29% |
| 164.2 | 60.9 | Au | 10.0 | 0.5 | 73 13 14 | Br 64%, Sm 35% |
| 169.0 | 59.2 | Au | 115 | 6.0 | 99 0 0 | Br 60%, Sm 37% |
| 175.4 | 57.0 | Au | 19.8 | 1.0 | 81 9 9 | Br 57%, Sm 35% |
| 176.1 | 56.8 | Au | 46.8 | 2.4 | 91 3 6 | Br 56%, Sm 40% |
| 179.1 | 55.8 | Au | 36.1 | 1.9 | 76 23 2 | Br 68%, Sm 24% |
| 182.3 | 54.9 | Au | 6.38 | 0.3 | 80 8 12 | Br 54%, Sm 44% |

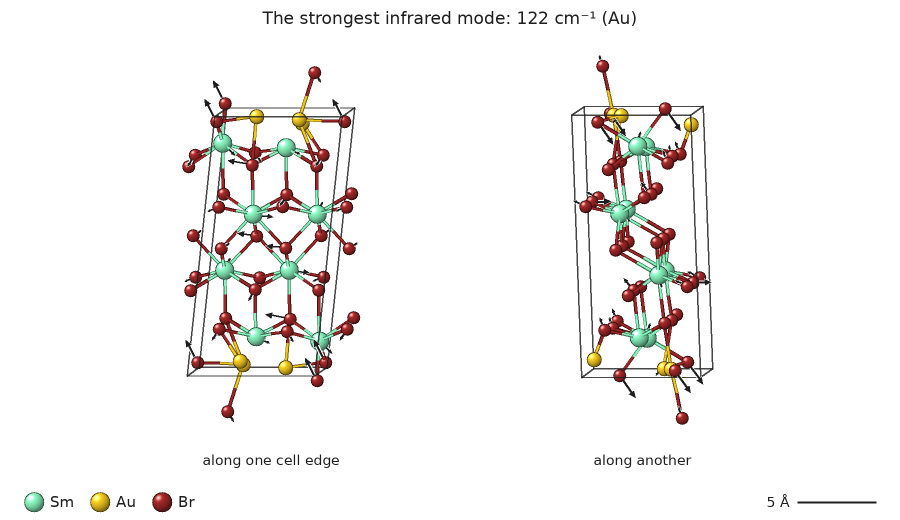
The strongest infrared mode of polymorph S5 of Sm4Au3Br11, at 122 cm⁻¹ (Au). Its kinetic energy and motion: Br 72%, Sm 24%. The arrows give the atoms' displacements, much enlarged and seen along two edges of the cell. Those under 15% of the largest are left out.

### The spectrum

A line's oscillator tensor is S(αβ) = 4π(e²/4πε₀) p(α) p(β)/V, with e²/4πε₀ = 14.400 eV Å and V = 1031.56 Å³, times 521.47² to put it in cm⁻². With ε∞, from the permittivity's run, in the last row:

| cm⁻¹ | S xx | yy | zz | yz | xz | xy |
| --- | --- | --- | --- | --- | --- | --- |
| 23.0 | 35 | 19 | 24 | -21 | 29 | -26 |
| 33.3 | 72 | 9 | 5 | -6 | -18 | 25 |
| 42.7 | 245 | 144 | 53 | 87 | -114 | -188 |
| 42.9 | 272 | 63 | 154 | -98 | 205 | -131 |
| 46.6 | 0 | 92 | 1 | 10 | 0 | 0 |
| 51.6 | 139 | 75 | 6 | 21 | 28 | 102 |
| 54.5 | 1 | 15 | 353 | -73 | 18 | -4 |
| 55.6 | 138 | 61 | 24 | 39 | 58 | 92 |
| 59.1 | 26 | 208 | 2 | -21 | -8 | 74 |
| 60.8 | 9 | 0 | 90 | 0 | -28 | 0 |
| 64.1 | 96 | 206 | 1921 | -629 | 429 | -140 |
| 70.2 | 40 | 9 | 596 | 75 | 154 | 19 |
| 72.0 | 11 | 22 | 977 | -148 | 104 | -16 |
| 75.1 | 194 | 9 | 487 | 65 | 308 | 41 |
| 81.8 | 90 | 198 | 635 | -354 | 239 | -133 |
| 87.0 | 20 | 361 | 7689 | -1665 | -396 | 86 |
| 87.3 | 0 | 110 | 2466 | -520 | -16 | 3 |
| 91.6 | 49 | 271 | 402 | 330 | -140 | -115 |
| 94.3 | 356 | 609 | 1363 | 911 | -697 | -466 |
| 95.9 | 65 | 1646 | 84 | 372 | 74 | 326 |
| 98.0 | 257 | 2249 | 2193 | 2221 | -751 | -761 |
| 100.9 | 230 | 136 | 71 | -98 | 128 | -177 |
| 101.9 | 15 | 957 | 4403 | 2053 | -260 | -121 |
| 107.6 | 41 | 3841 | 58 | -474 | 49 | -398 |
| 110.5 | 541 | 1246 | 22 | 164 | -108 | -821 |
| 112.2 | 1932 | 913 | 204 | -431 | 627 | -1328 |
| 114.4 | 3 | 132 | 8 | 32 | -5 | -19 |
| 115.1 | 386 | 1873 | 0 | 30 | 14 | 851 |
| 118.7 | 2 | 1 | 4646 | 54 | -84 | -1 |
| 120.0 | 4 | 170 | 714 | -348 | 51 | -25 |
| 122.2 | 102 | 21224 | 270 | -2392 | 166 | -1474 |
| 124.9 | 291 | 19504 | 110 | -1464 | 179 | -2383 |
| 127.0 | 143 | 2240 | 1030 | -1519 | -384 | 566 |
| 129.6 | 129 | 18961 | 285 | 2326 | 192 | 1565 |
| 130.4 | 12 | 944 | 900 | -922 | 105 | -108 |
| 132.4 | 109 | 1209 | 1128 | -1168 | 351 | -363 |
| 136.2 | 251 | 4584 | 1661 | 2760 | 645 | 1072 |
| 140.0 | 50 | 604 | 807 | -698 | 201 | -174 |
| 140.3 | 308 | 1 | 85 | 9 | 162 | 17 |
| 143.3 | 385 | 1175 | 2725 | 1789 | 1024 | 673 |
| 148.8 | 95 | 2647 | 23 | -245 | 46 | -502 |
| 149.6 | 871 | 13 | 17587 | -473 | 3914 | -105 |
| 151.3 | 221 | 661 | 645 | 653 | 377 | 382 |
| 159.2 | 776 | 53 | 5004 | -515 | -1971 | 203 |
| 159.9 | 1021 | 355 | 2540 | -950 | -1610 | 603 |
| 164.2 | 711 | 132 | 137 | -134 | -312 | 306 |
| 169.0 | 11180 | 55 | 8 | -21 | -306 | 783 |
| 175.4 | 1574 | 179 | 184 | -181 | -537 | 531 |
| 176.1 | 4149 | 135 | 291 | -198 | 1100 | -748 |
| 179.1 | 2683 | 799 | 55 | 210 | -386 | -1464 |
| 182.3 | 501 | 51 | 73 | 61 | -191 | -160 |
| ε∞ | 6.239 | 6.249 | 4.753 | -0.077 | 0.066 | -0.367 |

Each line is a damped oscillator, which adds S/(ω₀² − ω² − iγω) to ε∞. A harmonic calculation gives no γ, so for drawing and tabulating the curves it is set to 3 cm⁻¹ plus 2% of ω₀, which is a setting and not a result. The peaks' heights rest on that, and their areas don't. With the complex index N = √ε, the reflectivity at normal incidence is |(N − 1)/(N + 1)|² and the absorption coefficient is 4πω Im N, with ω in cm⁻¹. Where a line is strong enough for its longitudinal frequency to lie well above it compared with the damping, the real part of the permittivity along its polarisation is negative over much of the range between the two, so light of that polarisation is strongly reflected there (a reststrahlen band), with a peak reflectivity that depends on the assumed damping. The permittivity has off-diagonal entries, which mix the polarisations, so these curves from its diagonal are approximate.

| cm⁻¹ | ε xx (real, imaginary) | ε yy (real, imaginary) | ε zz (real, imaginary) | Reflectivity along x, y, z (%) | Mean absorption (cm⁻¹) |
| --- | --- | --- | --- | --- | --- |
| 2 | 8.10, 0.00 | 12.61, 0.01 | 10.27, 0.01 | 23.0 31.4 27.5 | 0.0218 |
| 4 | 8.11, 0.01 | 12.62, 0.01 | 10.28, 0.01 | 23.1 31.4 27.5 | 0.0882 |
| 6 | 8.12, 0.01 | 12.63, 0.02 | 10.30, 0.02 | 23.1 31.4 27.5 | 0.202 |
| 8 | 8.13, 0.02 | 12.65, 0.03 | 10.32, 0.03 | 23.1 31.5 27.6 | 0.369 |
| 10 | 8.15, 0.02 | 12.67, 0.03 | 10.35, 0.04 | 23.2 31.5 27.6 | 0.599 |
| 12 | 8.18, 0.03 | 12.70, 0.04 | 10.39, 0.05 | 23.2 31.6 27.7 | 0.910 |
| 14 | 8.21, 0.04 | 12.74, 0.05 | 10.43, 0.06 | 23.3 31.6 27.8 | 1.34 |
| 16 | 8.26, 0.05 | 12.79, 0.06 | 10.49, 0.07 | 23.4 31.7 27.9 | 1.98 |
| 18 | 8.32, 0.08 | 12.85, 0.08 | 10.57, 0.10 | 23.5 31.8 28.0 | 3.09 |
| 20 | 8.41, 0.16 | 12.93, 0.13 | 10.66, 0.15 | 23.7 31.9 28.2 | 5.72 |
| 22 | 8.44, 0.40 | 12.97, 0.26 | 10.73, 0.32 | 23.8 32.0 28.3 | 14.2 |
| 24 | 8.12, 0.38 | 12.83, 0.26 | 10.55, 0.31 | 23.1 31.8 28.0 | 15.1 |
| 26 | 8.21, 0.20 | 12.91, 0.15 | 10.65, 0.19 | 23.3 31.9 28.2 | 9.17 |
| 28 | 8.37, 0.18 | 13.03, 0.14 | 10.79, 0.16 | 23.6 32.0 28.4 | 8.84 |
| 30 | 8.55, 0.26 | 13.15, 0.15 | 10.94, 0.18 | 24.0 32.2 28.7 | 11.6 |
| 32 | 8.69, 0.54 | 13.27, 0.20 | 11.10, 0.21 | 24.4 32.4 29.0 | 20.3 |
| 34 | 8.36, 0.69 | 13.35, 0.25 | 11.24, 0.25 | 23.7 32.5 29.2 | 27.2 |
| 36 | 8.50, 0.46 | 13.52, 0.26 | 11.45, 0.29 | 24.0 32.8 29.6 | 23.6 |
| 38 | 8.88, 0.57 | 13.76, 0.35 | 11.73, 0.38 | 24.8 33.1 30.0 | 31.7 |
| 40 | 9.36, 1.14 | 14.06, 0.62 | 12.07, 0.64 | 26.0 33.5 30.6 | 60.6 |
| 42 | 9.00, 2.84 | 14.03, 1.36 | 12.13, 1.35 | 26.4 33.6 30.9 | 148 |
| 44 | 6.62, 2.30 | 13.26, 1.25 | 11.38, 1.21 | 21.1 32.5 29.6 | 146 |
| 46 | 6.79, 0.96 | 13.35, 1.03 | 11.70, 0.72 | 20.1 32.6 30.0 | 83.0 |
| 48 | 7.29, 0.63 | 13.32, 0.78 | 12.21, 0.66 | 21.2 32.5 30.9 | 63.7 |
| 50 | 7.65, 0.76 | 13.65, 0.70 | 12.78, 0.80 | 22.1 33.0 31.7 | 71.9 |
| 52 | 7.45, 0.98 | 13.75, 0.82 | 13.41, 1.25 | 21.8 33.1 32.7 | 100 |
| 54 | 7.45, 0.82 | 13.96, 0.80 | 13.52, 2.26 | 21.7 33.4 33.2 | 127 |
| 56 | 7.26, 0.87 | 14.12, 0.94 | 12.98, 2.05 | 21.3 33.7 32.4 | 134 |
| 58 | 7.26, 0.55 | 14.28, 1.18 | 13.87, 1.82 | 21.1 33.9 33.5 | 122 |
| 60 | 7.40, 0.44 | 13.98, 1.23 | 15.10, 2.59 | 21.4 33.5 35.3 | 145 |
| 62 | 7.56, 0.42 | 14.23, 1.02 | 16.08, 4.67 | 21.8 33.8 37.3 | 205 |
| 64 | 7.56, 0.54 | 14.25, 1.24 | 13.59, 8.10 | 21.8 33.9 37.4 | 353 |
| 66 | 7.52, 0.39 | 14.21, 0.88 | 10.75, 5.39 | 21.7 33.8 31.7 | 272 |
| 68 | 7.69, 0.32 | 14.62, 0.66 | 12.34, 4.14 | 22.1 34.3 32.6 | 206 |
| 70 | 7.81, 0.39 | 15.04, 0.64 | 13.13, 5.47 | 22.4 34.8 34.6 | 261 |
| 72 | 7.90, 0.44 | 15.42, 0.67 | 11.80, 6.12 | 22.6 35.3 33.7 | 310 |
| 74 | 7.95, 0.65 | 15.84, 0.69 | 11.50, 4.83 | 22.8 35.8 32.1 | 279 |
| 76 | 7.65, 0.67 | 16.33, 0.75 | 12.17, 4.07 | 22.1 36.4 32.3 | 251 |
| 78 | 7.70, 0.42 | 16.91, 0.89 | 14.00, 3.65 | 22.2 37.1 34.4 | 218 |
| 80 | 7.88, 0.40 | 17.52, 1.21 | 16.35, 4.74 | 22.6 37.8 37.6 | 267 |
| 82 | 7.91, 0.45 | 17.91, 1.59 | 18.20, 7.16 | 22.6 38.3 40.6 | 375 |
| 84 | 7.98, 0.36 | 18.53, 1.75 | 20.77, 11.32 | 22.8 38.9 44.7 | 516 |
| 86 | 8.16, 0.35 | 19.27, 2.39 | 18.57, 22.41 | 23.2 39.8 51.0 | 947 |
| 88 | 8.35, 0.40 | 19.55, 2.79 | 2.13, 22.71 | 23.6 40.1 54.2 | 1327 |
| 90 | 8.58, 0.53 | 20.66, 3.11 | 0.01, 12.14 | 24.2 41.2 45.4 | 1091 |
| 92 | 8.75, 0.85 | 21.90, 4.34 | 3.06, 8.68 | 24.6 42.5 34.6 | 908 |
| 94 | 8.62, 1.30 | 22.70, 6.63 | 4.85, 8.52 | 24.5 43.8 33.2 | 978 |
| 96 | 8.31, 1.31 | 21.39, 9.17 | 5.62, 8.53 | 23.9 43.9 33.2 | 1091 |
| 98 | 8.21, 1.30 | 18.90, 9.50 | 5.49, 9.77 | 23.7 42.4 35.7 | 1223 |
| 100 | 8.16, 1.21 | 18.44, 7.57 | 4.91, 10.22 | 23.5 41.0 36.8 | 1201 |
| 102 | 8.17, 1.05 | 19.60, 7.00 | 1.55, 11.35 | 23.4 41.6 41.9 | 1362 |
| 104 | 8.52, 0.92 | 21.59, 6.88 | -0.70, 6.95 | 24.1 43.1 38.5 | 1241 |
| 106 | 9.03, 1.12 | 23.80, 9.30 | 0.99, 4.04 | 25.3 45.5 23.3 | 1057 |
| 108 | 9.54, 1.79 | 22.26, 12.03 | 2.87, 2.96 | 26.6 45.9 15.6 | 1046 |
| 110 | 9.54, 3.20 | 21.87, 11.18 | 4.52, 2.66 | 27.7 45.2 17.1 | 1047 |
| 112 | 7.80, 4.43 | 23.44, 11.02 | 5.95, 2.87 | 26.5 46.1 20.6 | 1148 |
| 114 | 6.03, 3.32 | 26.16, 12.00 | 7.38, 3.45 | 21.6 47.9 24.3 | 1154 |
| 116 | 5.84, 2.04 | 29.26, 13.91 | 8.83, 5.25 | 18.9 50.1 29.2 | 1224 |
| 118 | 6.24, 1.24 | 35.17, 18.21 | 7.86, 8.83 | 18.9 53.7 34.3 | 1553 |
| 120 | 6.74, 0.95 | 40.73, 30.99 | 3.52, 8.54 | 20.0 58.8 33.9 | 2090 |
| 122 | 7.11, 0.95 | 31.85, 50.92 | 2.98, 5.55 | 20.9 63.7 25.8 | 2669 |
| 124 | 7.28, 1.06 | 12.27, 56.05 | 4.28, 4.24 | 21.4 66.4 21.5 | 3054 |
| 126 | 7.26, 1.07 | -3.60, 49.52 | 5.45, 4.34 | 21.4 68.1 23.0 | 3288 |
| 128 | 7.33, 0.95 | -7.43, 43.14 | 5.86, 4.68 | 21.5 68.0 24.4 | 3291 |
| 130 | 7.48, 0.87 | -17.98, 40.68 | 6.16, 5.07 | 21.8 72.4 25.6 | 3649 |
| 132 | 7.66, 0.83 | -23.40, 26.71 | 6.08, 5.22 | 22.2 76.2 25.9 | 3628 |
| 134 | 7.88, 0.85 | -19.57, 17.93 | 6.42, 5.03 | 22.7 76.1 25.8 | 3303 |
| 136 | 8.05, 0.97 | -16.93, 14.84 | 6.88, 5.40 | 23.2 75.1 27.1 | 3178 |
| 138 | 8.19, 1.04 | -15.87, 10.89 | 7.32, 5.37 | 23.5 77.2 27.5 | 3070 |
| 140 | 8.32, 1.22 | -13.17, 7.86 | 8.42, 5.95 | 23.8 77.4 29.8 | 2907 |
| 142 | 8.35, 1.31 | -10.67, 6.41 | 9.35, 7.35 | 24.0 75.4 32.8 | 2827 |
| 144 | 8.42, 1.32 | -8.97, 5.61 | 9.56, 8.95 | 24.1 73.1 35.4 | 2825 |
| 146 | 8.70, 1.34 | -7.29, 5.10 | 10.87, 11.24 | 24.7 69.3 39.1 | 2822 |
| 148 | 8.97, 1.71 | -6.45, 5.56 | 10.02, 17.84 | 25.5 64.8 46.7 | 3289 |
| 150 | 8.75, 2.01 | -6.95, 5.04 | -0.10, 21.49 | 25.3 68.2 54.9 | 4028 |
| 152 | 8.74, 1.77 | -6.63, 3.62 | -6.26, 14.23 | 25.1 72.6 58.7 | 3988 |
| 154 | 9.25, 1.65 | -5.65, 2.50 | -4.95, 8.93 | 26.0 74.9 55.1 | 3519 |
| 156 | 9.96, 1.99 | -4.53, 1.91 | -2.51, 7.60 | 27.5 74.2 46.2 | 3123 |
| 158 | 10.46, 2.84 | -3.60, 1.68 | -1.84, 9.01 | 28.9 70.4 45.3 | 3131 |
| 160 | 10.31, 3.63 | -2.99, 1.57 | -4.75, 9.21 | 29.3 66.6 54.5 | 3412 |
| 162 | 10.58, 3.90 | -2.47, 1.31 | -6.14, 6.00 | 30.0 64.9 62.5 | 3343 |
| 164 | 11.39, 4.92 | -1.92, 1.12 | -5.24, 3.63 | 32.0 61.2 66.1 | 3135 |
| 166 | 11.98, 7.21 | -1.41, 0.95 | -4.08, 2.39 | 35.0 55.9 66.9 | 3022 |
| 168 | 10.10, 11.07 | -0.91, 0.85 | -3.06, 1.71 | 38.6 46.6 65.4 | 3104 |
| 170 | 4.85, 11.17 | -0.45, 0.80 | -2.22, 1.33 | 38.6 33.2 61.3 | 3056 |
| 172 | 3.44, 8.18 | -0.02, 0.80 | -1.53, 1.15 | 33.1 18.0 53.8 | 2594 |
| 174 | 3.91, 7.64 | 0.35, 0.91 | -1.02, 1.12 | 31.4 9.6 43.4 | 2340 |
| 176 | 2.58, 8.15 | 0.56, 1.07 | -0.76, 1.09 | 33.9 8.0 37.2 | 2447 |
| 178 | 0.82, 6.96 | 0.61, 1.20 | -0.54, 0.89 | 33.9 8.5 34.3 | 2428 |
| 180 | -0.05, 5.19 | 0.49, 1.11 | -0.25, 0.71 | 31.7 9.0 27.2 | 2205 |
| 182 | 0.05, 3.44 | 0.58, 0.80 | 0.04, 0.58 | 25.4 5.7 17.4 | 1735 |
| 184 | 0.61, 2.23 | 0.82, 0.57 | 0.29, 0.48 | 15.6 2.4 8.8 | 1224 |
| 186 | 1.28, 1.48 | 1.09, 0.44 | 0.54, 0.39 | 7.5 1.1 3.5 | 812 |
| 188 | 1.88, 1.05 | 1.34, 0.36 | 0.77, 0.34 | 5.2 1.1 1.2 | 561 |
| 190 | 2.36, 0.79 | 1.56, 0.31 | 0.98, 0.29 | 5.7 1.6 0.5 | 417 |
| 192 | 2.75, 0.61 | 1.76, 0.28 | 1.16, 0.26 | 6.7 2.2 0.5 | 329 |
| 194 | 3.07, 0.50 | 1.94, 0.25 | 1.33, 0.24 | 7.8 2.9 0.7 | 270 |
| 196 | 3.34, 0.41 | 2.10, 0.23 | 1.48, 0.21 | 8.7 3.5 1.1 | 229 |
| 198 | 3.56, 0.35 | 2.26, 0.21 | 1.62, 0.20 | 9.6 4.1 1.6 | 197 |
| 200 | 3.75, 0.30 | 2.40, 0.20 | 1.74, 0.18 | 10.3 4.7 2.0 | 173 |
| 202 | 3.92, 0.26 | 2.53, 0.18 | 1.86, 0.17 | 10.9 5.3 2.5 | 154 |
| 204 | 4.07, 0.22 | 2.66, 0.17 | 1.97, 0.15 | 11.4 5.8 2.9 | 139 |
| 206 | 4.20, 0.20 | 2.77, 0.16 | 2.07, 0.14 | 11.9 6.3 3.3 | 126 |
| 208 | 4.31, 0.18 | 2.88, 0.15 | 2.17, 0.13 | 12.3 6.7 3.7 | 115 |
| 210 | 4.41, 0.16 | 2.99, 0.14 | 2.26, 0.12 | 12.6 7.2 4.1 | 106 |
| 212 | 4.51, 0.14 | 3.09, 0.13 | 2.34, 0.12 | 12.9 7.6 4.4 | 97.6 |
| 214 | 4.59, 0.13 | 3.18, 0.13 | 2.42, 0.11 | 13.2 7.9 4.7 | 90.6 |

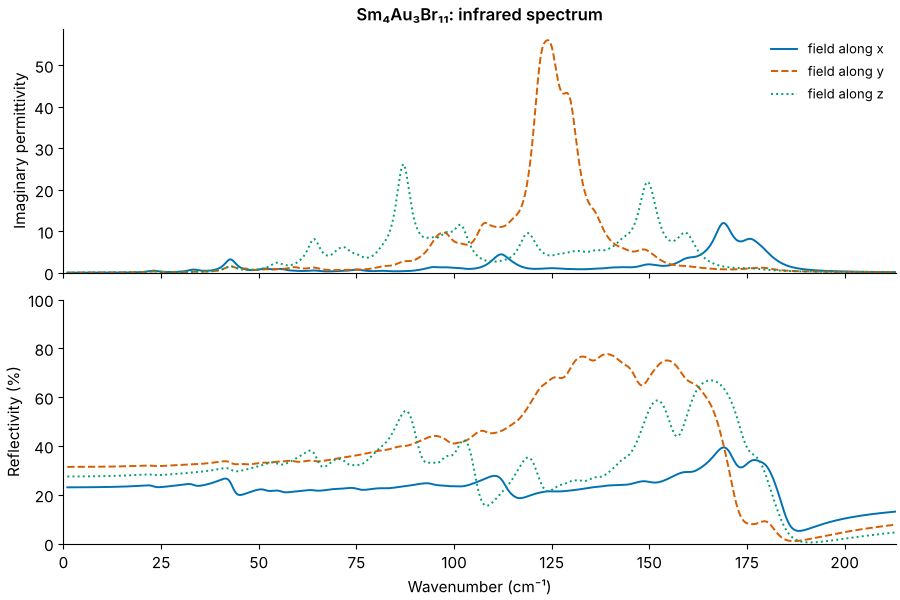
The imaginary permittivity (top) and the reflectivity at normal incidence (bottom) of polymorph S5 of Sm4Au3Br11, for light polarised along each Cartesian axis. Each line has an assumed width of 3 cm⁻¹ plus 2% of its frequency.

Without damping, the widest bands of negative permittivity are 169–172 cm⁻¹ along x; 160–172 cm⁻¹ along y; 160–174 cm⁻¹ along z.

### Error bars

The whole strength is 1913 ± 1 km/mol per formula unit. Worked out again, it changes by 0.8 with the field's response from the other k-mesh.

The error bars are numerical, and rounded up. They leave out the functional's own error, which is usually the larger, and all effects of temperature.

### Limits

Widths are assumed. Overtones, combinations, free carriers and the shifts that a powder's grains cause are left out.

## The vibrations under pressure: polymorph S5 of Sm4Au3Br11

The modes are from r²SCAN+rVV10, in our DFT code. The log of the vibrations tells of the spins and the 4f electrons.

Pressure shortens bonds and usually raises their frequencies, and a mode that falls instead may point to a coming distortion. The elastic constants and the atoms' shifts under strain, from strained cells, gave the cell and the atoms for a small pressure of each sign. Each of those cells then had its force constants calculated as the relaxed one had, by displacements of 0.015 Å in r²SCAN+rVV10, in our DFT code.

### The squeezed cell

Its vectors, as rows in Å, are:

```
 7.5599  -0.1297   0.0274
-0.0810   8.1571   0.0127
 0.6556   1.9119  16.5363
```

It returned this stress in GPa, positive in tension:

```
-0.3294  -0.0012   0.0004
-0.0012  -0.3255   0.0013
 0.0004   0.0013  -0.3278
```

So its pressure is +0.3265 GPa from the relaxed cell's 0.0011, at a volume -1.20% from it. The largest force left on an atom is 2.5 meV/Å. Its displaced cells returned these forces in eV/Å, with the shifts in Å:

```
at rest
Br1 0.00088 0.00007 -0.00066
Br2 0.00105 0.00034 -0.00076
Br3 0.00144 -0.00008 0.00029
Br4 -0.00144 0.00008 -0.00029
Br5 0.00060 -0.00008 0.00011
Br6 -0.00060 0.00008 -0.00011
Br7 -0.00092 0.00048 -0.00036
Br8 0.00092 -0.00048 0.00036
Br9 0.00136 0.00093 -0.00008
Br10 -0.00136 -0.00093 0.00008
Br11 -0.00105 0.00018 -0.00068
Br12 0.00105 -0.00018 0.00068
Br13 0.00214 0.00022 -0.00011
Br14 0.00095 -0.00009 -0.00088
Br15 -0.00249 -0.00010 0.00019
Br16 -0.00076 -0.00026 0.00133
Br17 -0.00088 -0.00007 0.00066
Br18 -0.00105 -0.00034 0.00076
Br19 0.00249 0.00010 -0.00019
Br20 0.00076 0.00026 -0.00133
Br21 -0.00214 -0.00022 0.00011
Br22 -0.00095 0.00009 0.00088
Sm1 -0.00045 -0.00042 -0.00001
Sm2 0.00045 0.00042 0.00001
Sm3 0.00064 -0.00034 -0.00020
Sm4 -0.00064 0.00034 0.00020
Sm5 -0.00007 -0.00012 -0.00034
Sm6 0.00029 0.00005 -0.00102
Sm7 -0.00029 -0.00005 0.00102
Sm8 0.00007 0.00012 0.00034
Au1 0.00014 0.00068 -0.00069
Au2 0.00097 -0.00070 -0.00024
Au3 0.00013 0.00062 0.00002
Au4 -0.00014 -0.00068 0.00069
Au5 -0.00097 0.00070 0.00024
Au6 -0.00013 -0.00062 -0.00002

Br1 moved by 0.01500 -0.00026 0.00005
Br1 -0.05031 0.00072 -0.01031
Br2 0.00041 0.00013 -0.00129
Br3 0.00140 -0.00008 0.00047
Br4 -0.00144 0.00009 -0.00010
Br5 0.00045 -0.00008 0.00050
Br6 -0.00059 0.00010 0.00028
Br7 -0.00130 0.00048 0.00081
Br8 0.00080 -0.00048 0.00083
Br9 0.00135 0.00088 0.00015
Br10 -0.00137 -0.00091 0.00023
Br11 -0.00085 0.00011 -0.00051
Br12 0.00107 -0.00013 0.00092
Br13 0.00204 0.00013 -0.00006
Br14 0.00060 -0.00206 0.00178
Br15 -0.00118 0.00046 -0.00052
Br16 -0.00010 -0.00017 -0.00222
Br17 0.00796 0.00940 -0.00126
Br18 0.00810 -0.00986 -0.00114
Br19 0.01013 0.00030 0.01669
Br20 0.00020 0.00185 0.00086
Br21 -0.00025 -0.00037 -0.00102
Br22 -0.00210 0.00004 0.00137
Sm1 0.00575 -0.00529 -0.00283
Sm2 0.00162 0.00048 -0.00197
Sm3 0.01171 -0.00051 0.00280
Sm4 0.00524 0.00471 -0.00226
Sm5 0.00015 -0.00007 -0.00050
Sm6 0.00038 0.00002 -0.00172
Sm7 -0.00021 -0.00003 0.00024
Sm8 0.00019 0.00004 -0.00036
Au1 0.00013 0.00066 -0.00066
Au2 0.00099 -0.00072 -0.00013
Au3 0.00021 0.00072 -0.00004
Au4 -0.00016 -0.00070 0.00073
Au5 -0.00095 0.00069 0.00036
Au6 -0.00006 -0.00052 -0.00011

Br1 moved by -0.01500 0.00026 -0.00005
Br1 0.05093 -0.00056 0.00862
Br2 0.00168 0.00054 -0.00025
Br3 0.00148 -0.00008 0.00012
Br4 -0.00145 0.00007 -0.00048
Br5 0.00076 -0.00008 -0.00027
Br6 -0.00062 0.00006 -0.00049
Br7 -0.00055 0.00048 -0.00150
Br8 0.00104 -0.00047 -0.00008
Br9 0.00137 0.00098 -0.00030
Br10 -0.00135 -0.00096 -0.00006
Br11 -0.00125 0.00024 -0.00084
Br12 0.00104 -0.00022 0.00045
Br13 0.00228 0.00032 -0.00016
Br14 0.00127 0.00187 -0.00355
Br15 -0.00382 -0.00063 0.00090
Br16 -0.00142 -0.00035 0.00486
Br17 -0.00951 -0.00930 0.00251
Br18 -0.00995 0.00895 0.00259
Br19 -0.00521 -0.00010 -0.01739
Br20 0.00130 -0.00132 -0.00353
Br21 -0.00407 -0.00013 0.00127
Br22 0.00019 0.00015 0.00042
Sm1 -0.00672 0.00448 0.00292
Sm2 -0.00068 0.00036 0.00201
Sm3 -0.00952 -0.00016 -0.00265
Sm4 -0.00658 -0.00408 0.00277
Sm5 -0.00029 -0.00016 -0.00020
Sm6 0.00020 0.00009 -0.00035
Sm7 -0.00036 -0.00008 0.00178
Sm8 -0.00005 0.00020 0.00103
Au1 0.00015 0.00069 -0.00072
Au2 0.00096 -0.00067 -0.00035
Au3 0.00006 0.00052 0.00008
Au4 -0.00013 -0.00065 0.00065
Au5 -0.00100 0.00071 0.00013
Au6 -0.00020 -0.00071 0.00006

Br1 moved by -0.00015 0.01500 0.00002
Br1 0.00076 -0.05650 0.00099
Br2 0.00097 0.00764 -0.00079
Br3 0.00143 -0.00018 0.00028
Br4 -0.00143 0.00011 -0.00031
Br5 0.00055 -0.00027 0.00173
Br6 -0.00060 0.00064 -0.00012
Br7 -0.00093 0.00036 -0.00040
Br8 0.00103 -0.00081 -0.00161
Br9 0.00139 0.00088 -0.00007
Br10 -0.00138 -0.00092 0.00017
Br11 -0.00106 0.00019 -0.00076
Br12 0.00103 0.00000 0.00064
Br13 0.00226 0.00364 -0.00011
Br14 -0.00172 0.00458 -0.00775
Br15 -0.00334 0.00003 0.00077
Br16 -0.00079 -0.00250 0.00146
Br17 0.00858 0.00641 0.00001
Br18 -0.01030 0.00598 0.00134
Br19 0.00254 -0.00460 -0.00020
Br20 0.00325 0.00441 0.00511
Br21 -0.00098 0.00001 -0.00074
Br22 -0.00108 0.00332 0.00090
Sm1 -0.00228 0.01137 0.01025
Sm2 0.00051 -0.00356 -0.00003
Sm3 0.00060 0.00609 -0.00024
Sm4 0.00107 0.01332 -0.01054
Sm5 -0.00014 0.00034 -0.00034
Sm6 0.00029 -0.00041 -0.00101
Sm7 -0.00032 0.00006 0.00188
Sm8 0.00006 0.00032 -0.00037
Au1 0.00021 0.00073 -0.00071
Au2 0.00092 -0.00073 -0.00029
Au3 0.00011 0.00062 0.00003
Au4 -0.00013 -0.00067 0.00064
Au5 -0.00098 0.00073 0.00021
Au6 -0.00010 -0.00064 -0.00004

Br1 moved by 0.00015 -0.01500 -0.00002
Br1 0.00044 0.05664 -0.00091
Br2 0.00115 -0.00695 -0.00073
Br3 0.00145 0.00002 0.00030
Br4 -0.00145 0.00005 -0.00029
Br5 0.00067 0.00012 -0.00156
Br6 -0.00060 -0.00048 -0.00011
Br7 -0.00091 0.00061 -0.00034
Br8 0.00081 -0.00015 0.00228
Br9 0.00133 0.00099 -0.00009
Br10 -0.00134 -0.00095 -0.00002
Br11 -0.00105 0.00016 -0.00060
Br12 0.00107 -0.00036 0.00071
Br13 0.00202 -0.00320 -0.00011
Br14 0.00366 -0.00481 0.00613
Br15 -0.00165 -0.00027 -0.00039
Br16 -0.00072 0.00198 0.00125
Br17 -0.01017 -0.00650 0.00128
Br18 0.00838 -0.00669 0.00016
Br19 0.00245 0.00481 -0.00013
Br20 -0.00169 -0.00387 -0.00764
Br21 -0.00333 -0.00043 0.00097
Br22 -0.00080 -0.00313 0.00086
Sm1 0.00141 -0.01284 -0.01111
Sm2 0.00039 0.00440 0.00003
Sm3 0.00078 -0.00676 -0.00012
Sm4 -0.00234 -0.01201 0.01010
Sm5 -0.00001 -0.00058 -0.00032
Sm6 0.00028 0.00052 -0.00101
Sm7 -0.00026 -0.00017 0.00019
Sm8 0.00007 -0.00008 0.00107
Au1 0.00007 0.00062 -0.00067
Au2 0.00102 -0.00067 -0.00019
Au3 0.00015 0.00061 0.00002
Au4 -0.00015 -0.00069 0.00074
Au5 -0.00097 0.00067 0.00027
Au6 -0.00017 -0.00060 0.00000

Br1 moved by 0.00059 0.00172 0.01489
Br1 -0.01024 -0.00529 -0.08425
Br2 0.00047 0.00122 -0.00385
Br3 0.00139 -0.00011 0.00099
Br4 -0.00146 0.00003 0.00041
Br5 0.00032 -0.00015 0.00201
Br6 -0.00041 0.00024 0.00186
Br7 -0.00119 0.00041 0.00121
Br8 0.00070 -0.00045 0.00182
Br9 0.00127 0.00071 0.00036
Br10 -0.00145 -0.00130 0.00086
Br11 -0.00088 0.00060 0.00013
Br12 0.00104 0.00003 0.00149
Br13 0.00416 0.00070 -0.00054
Br14 0.00414 -0.00731 0.00706
Br15 -0.00285 0.00185 0.00024
Br16 -0.00363 -0.00075 0.00796
Br17 -0.00136 0.00038 -0.00215
Br18 -0.00362 0.00061 -0.00182
Br19 0.01449 -0.00035 0.01599
Br20 0.00432 0.00791 0.00773
Br21 -0.00282 -0.00239 0.00020
Br22 -0.00314 0.00049 0.00154
Sm1 -0.00024 0.01152 0.02483
Sm2 0.00031 0.00007 0.00315
Sm3 -0.00067 0.00021 0.00199
Sm4 0.00010 -0.00923 0.02282
Sm5 -0.00013 0.00005 -0.00343
Sm6 0.00039 -0.00021 -0.00363
Sm7 -0.00003 -0.00073 -0.00249
Sm8 0.00035 0.00062 -0.00292
Au1 0.00014 0.00062 -0.00059
Au2 0.00106 -0.00072 0.00022
Au3 0.00040 0.00101 -0.00035
Au4 -0.00012 -0.00070 0.00082
Au5 -0.00090 0.00065 0.00064
Au6 0.00010 -0.00026 -0.00032

Br1 moved by -0.00059 -0.00172 -0.01489
Br1 0.01196 0.00576 0.08480
Br2 0.00162 -0.00055 0.00235
Br3 0.00149 -0.00005 -0.00040
Br4 -0.00142 0.00013 -0.00099
Br5 0.00089 0.00000 -0.00178
Br6 -0.00078 -0.00008 -0.00206
Br7 -0.00065 0.00056 -0.00193
Br8 0.00114 -0.00051 -0.00108
Br9 0.00145 0.00116 -0.00052
Br10 -0.00127 -0.00057 -0.00070
Br11 -0.00123 -0.00025 -0.00149
Br12 0.00107 -0.00038 -0.00013
Br13 0.00010 -0.00027 0.00033
Br14 -0.00215 0.00692 -0.00866
Br15 -0.00213 -0.00204 0.00013
Br16 0.00218 0.00023 -0.00544
Br17 -0.00049 -0.00059 0.00345
Br18 0.00147 -0.00124 0.00333
Br19 -0.00990 0.00058 -0.01682
Br20 -0.00267 -0.00714 -0.01013
Br21 -0.00147 0.00193 0.00001
Br22 0.00128 -0.00031 0.00022
Sm1 -0.00061 -0.01356 -0.02605
Sm2 0.00058 0.00078 -0.00304
Sm3 0.00216 -0.00087 -0.00219
Sm4 -0.00136 0.01073 -0.02320
Sm5 0.00000 -0.00029 0.00274
Sm6 0.00019 0.00032 0.00158
Sm7 -0.00054 0.00061 0.00451
Sm8 -0.00020 -0.00037 0.00358
Au1 0.00014 0.00073 -0.00079
Au2 0.00088 -0.00068 -0.00070
Au3 -0.00014 0.00023 0.00040
Au4 -0.00016 -0.00065 0.00056
Au5 -0.00104 0.00075 -0.00016
Au6 -0.00037 -0.00098 0.00027

Br2 moved by 0.01500 -0.00026 0.00005
Br1 0.00025 -0.00015 -0.00122
Br2 -0.04881 0.00050 -0.01007
Br3 0.00142 -0.00009 0.00050
Br4 -0.00145 0.00006 -0.00007
Br5 0.00039 -0.00006 0.00060
Br6 -0.00093 0.00010 0.00098
Br7 -0.00087 0.00045 0.00001
Br8 0.00077 -0.00050 0.00070
Br9 0.00132 0.00086 0.00016
Br10 -0.00127 -0.00108 0.00029
Br11 -0.00095 0.00033 -0.00054
Br12 0.00109 -0.00013 0.00089
Br13 0.00964 0.00028 0.01670
Br14 0.00034 0.00173 0.00167
Br15 -0.00047 -0.00018 -0.00107
Br16 -0.00203 -0.00044 0.00180
Br17 0.00826 -0.00954 -0.00124
Br18 0.00765 0.00921 -0.00094
Br19 0.00242 -0.00002 -0.00014
Br20 0.00033 -0.00162 0.00123
Br21 -0.00095 0.00047 -0.00049
Br22 -0.00002 0.00021 -0.00307
Sm1 0.00563 0.00398 -0.00212
Sm2 0.01032 0.00044 0.00252
Sm3 0.00180 -0.00034 -0.00222
Sm4 0.00540 -0.00461 -0.00251
Sm5 0.00004 -0.00007 -0.00104
Sm6 0.00056 -0.00001 -0.00115
Sm7 -0.00020 -0.00016 0.00028
Sm8 0.00017 0.00022 -0.00039
Au1 0.00014 0.00065 -0.00069
Au2 0.00099 -0.00069 -0.00017
Au3 0.00023 0.00072 -0.00012
Au4 -0.00013 -0.00068 0.00070
Au5 -0.00099 0.00067 0.00034
Au6 -0.00006 -0.00050 -0.00011

Br2 moved by -0.01500 0.00026 -0.00005
Br1 0.00152 0.00029 -0.00011
Br2 0.04979 0.00020 0.00821
Br3 0.00146 -0.00007 0.00009
Br4 -0.00144 0.00011 -0.00051
Br5 0.00082 -0.00010 -0.00036
Br6 -0.00029 0.00006 -0.00117
Br7 -0.00097 0.00051 -0.00072
Br8 0.00107 -0.00047 0.00004
Br9 0.00140 0.00100 -0.00031
Br10 -0.00145 -0.00078 -0.00013
Br11 -0.00115 0.00002 -0.00081
Br12 0.00102 -0.00022 0.00048
Br13 -0.00540 0.00016 -0.01724
Br14 0.00153 -0.00193 -0.00345
Br15 -0.00454 -0.00008 0.00147
Br16 0.00049 -0.00008 0.00087
Br17 -0.00979 0.00917 0.00249
Br18 -0.00953 -0.00965 0.00240
Br19 0.00258 0.00023 -0.00024
Br20 0.00117 0.00214 -0.00389
Br21 -0.00335 -0.00087 0.00072
Br22 -0.00187 -0.00002 0.00481
Sm1 -0.00659 -0.00486 0.00222
Sm2 -0.00855 0.00041 -0.00198
Sm3 -0.00047 -0.00033 0.00184
Sm4 -0.00674 0.00533 0.00302
Sm5 -0.00017 -0.00016 0.00034
Sm6 0.00002 0.00011 -0.00092
Sm7 -0.00037 0.00005 0.00174
Sm8 -0.00003 0.00002 0.00105
Au1 0.00014 0.00070 -0.00069
Au2 0.00096 -0.00071 -0.00031
Au3 0.00004 0.00052 0.00017
Au4 -0.00015 -0.00067 0.00068
Au5 -0.00095 0.00073 0.00014
Au6 -0.00020 -0.00073 0.00006

Br2 moved by -0.00015 0.01500 0.00002
Br1 0.00082 0.00736 -0.00060
Br2 0.00041 -0.05670 -0.00183
Br3 0.00146 -0.00001 0.00029
Br4 -0.00145 0.00007 -0.00029
Br5 0.00069 -0.00028 -0.00147
Br6 -0.00059 -0.00006 -0.00011
Br7 -0.00093 0.00112 -0.00036
Br8 0.00082 -0.00072 0.00225
Br9 0.00133 0.00105 -0.00009
Br10 -0.00133 -0.00090 -0.00003
Br11 -0.00106 0.00019 -0.00060
Br12 0.00105 -0.00026 0.00072
Br13 0.00207 -0.00444 -0.00030
Br14 0.00367 0.00472 0.00679
Br15 -0.00125 0.00018 -0.00070
Br16 -0.00062 0.00352 0.00127
Br17 -0.01019 0.00625 0.00124
Br18 0.00850 0.00631 0.00025
Br19 0.00246 0.00355 -0.00018
Br20 -0.00153 0.00430 -0.00769
Br21 -0.00288 -0.00019 0.00064
Br22 -0.00088 -0.00196 0.00084
Sm1 0.00059 0.01154 -0.01068
Sm2 0.00060 0.00686 0.00012
Sm3 0.00062 -0.00428 -0.00021
Sm4 -0.00238 0.01253 0.01063
Sm5 -0.00003 -0.00057 -0.00032
Sm6 0.00028 0.00045 -0.00101
Sm7 -0.00026 0.00026 0.00013
Sm8 0.00008 0.00017 0.00107
Au1 0.00006 0.00060 -0.00063
Au2 0.00103 -0.00066 -0.00022
Au3 0.00015 0.00060 0.00003
Au4 -0.00016 -0.00067 0.00073
Au5 -0.00097 0.00066 0.00029
Au6 -0.00018 -0.00059 0.00002

Br2 moved by 0.00015 -0.01500 -0.00002
Br1 0.00098 -0.00724 -0.00071
Br2 0.00110 0.05736 0.00171
Br3 0.00142 -0.00015 0.00029
Br4 -0.00143 0.00009 -0.00031
Br5 0.00053 0.00011 0.00164
Br6 -0.00062 0.00022 -0.00013
Br7 -0.00090 -0.00016 -0.00038
Br8 0.00103 -0.00024 -0.00158
Br9 0.00140 0.00082 -0.00008
Br10 -0.00139 -0.00096 0.00018
Br11 -0.00105 0.00016 -0.00076
Br12 0.00105 -0.00009 0.00063
Br13 0.00224 0.00488 0.00012
Br14 -0.00173 -0.00488 -0.00840
Br15 -0.00374 -0.00036 0.00109
Br16 -0.00087 -0.00404 0.00139
Br17 0.00860 -0.00642 0.00005
Br18 -0.01041 -0.00694 0.00124
Br19 0.00250 -0.00334 -0.00019
Br20 0.00309 -0.00379 0.00515
Br21 -0.00142 -0.00028 -0.00041
Br22 -0.00101 0.00215 0.00098
Sm1 -0.00149 -0.01173 0.00982
Sm2 0.00040 -0.00603 -0.00005
Sm3 0.00066 0.00361 -0.00021
Sm4 0.00113 -0.01252 -0.01109
Sm5 -0.00012 0.00034 -0.00034
Sm6 0.00028 -0.00034 -0.00103
Sm7 -0.00032 -0.00037 0.00194
Sm8 0.00005 0.00007 -0.00037
Au1 0.00023 0.00075 -0.00075
Au2 0.00092 -0.00074 -0.00027
Au3 0.00011 0.00063 0.00002
Au4 -0.00013 -0.00068 0.00065
Au5 -0.00098 0.00074 0.00019
Au6 -0.00009 -0.00065 -0.00006

Br2 moved by 0.00059 0.00172 0.01489
Br1 0.00034 0.00087 -0.00374
Br2 -0.00980 -0.00780 -0.08580
Br3 0.00139 -0.00011 0.00096
Br4 -0.00144 0.00005 0.00038
Br5 0.00035 0.00004 0.00158
Br6 -0.00090 0.00011 0.00148
Br7 -0.00056 0.00041 0.00145
Br8 0.00070 -0.00073 0.00224
Br9 0.00122 0.00070 0.00070
Br10 -0.00138 -0.00105 0.00087
Br11 -0.00087 0.00016 0.00013
Br12 0.00112 -0.00005 0.00114
Br13 0.01399 -0.00037 0.01607
Br14 0.00483 0.00876 0.00984
Br15 -0.00322 -0.00232 0.00032
Br16 -0.00318 0.00006 0.00195
Br17 -0.00346 0.00088 -0.00192
Br18 -0.00131 0.00027 -0.00190
Br19 0.00440 0.00050 -0.00061
Br20 0.00347 -0.00633 0.00632
Br21 -0.00239 0.00158 0.00014
Br22 -0.00419 -0.00017 0.00808
Sm1 0.00066 -0.00959 0.02205
Sm2 -0.00114 0.00124 0.00193
Sm3 0.00057 -0.00083 0.00282
Sm4 -0.00023 0.01308 0.02545
Sm5 0.00003 -0.00005 -0.00266
Sm6 0.00010 -0.00010 -0.00448
Sm7 -0.00001 0.00032 -0.00269
Sm8 0.00033 -0.00013 -0.00267
Au1 0.00012 0.00061 -0.00049
Au2 0.00104 -0.00074 0.00023
Au3 0.00039 0.00101 -0.00033
Au4 -0.00014 -0.00072 0.00078
Au5 -0.00090 0.00067 0.00075
Au6 0.00010 -0.00021 -0.00036

Br2 moved by -0.00059 -0.00172 -0.01489
Br1 0.00142 -0.00073 0.00244
Br2 0.01184 0.00878 0.08608
Br3 0.00149 -0.00005 -0.00037
Br4 -0.00144 0.00011 -0.00096
Br5 0.00085 -0.00021 -0.00134
Br6 -0.00030 0.00005 -0.00169
Br7 -0.00126 0.00056 -0.00216
Br8 0.00113 -0.00022 -0.00151
Br9 0.00150 0.00117 -0.00085
Br10 -0.00134 -0.00082 -0.00072
Br11 -0.00123 0.00019 -0.00148
Br12 0.00098 -0.00030 0.00021
Br13 -0.01009 0.00084 -0.01674
Br14 -0.00279 -0.00865 -0.01129
Br15 -0.00175 0.00209 0.00005
Br16 0.00170 -0.00061 0.00070
Br17 0.00164 -0.00097 0.00323
Br18 -0.00087 -0.00102 0.00340
Br19 0.00054 -0.00031 0.00024
Br20 -0.00187 0.00667 -0.00882
Br21 -0.00189 -0.00201 0.00008
Br22 0.00239 0.00037 -0.00647
Sm1 -0.00155 0.00956 -0.02278
Sm2 0.00225 -0.00039 -0.00172
Sm3 0.00071 0.00016 -0.00314
Sm4 -0.00100 -0.01362 -0.02627
Sm5 -0.00016 -0.00018 0.00197
Sm6 0.00049 0.00020 0.00243
Sm7 -0.00056 -0.00041 0.00471
Sm8 -0.00018 0.00036 0.00333
Au1 0.00016 0.00074 -0.00089
Au2 0.00090 -0.00065 -0.00070
Au3 -0.00012 0.00022 0.00038
Au4 -0.00014 -0.00063 0.00060
Au5 -0.00104 0.00073 -0.00027
Au6 -0.00036 -0.00103 0.00032

Br3 moved by 0.01500 -0.00026 0.00005
Br1 0.00084 0.00006 -0.00070
Br2 0.00103 0.00035 -0.00080
Br3 -0.08006 0.01317 -0.00313
Br4 0.01537 -0.00071 0.00385
Br5 -0.00042 -0.00069 0.00118
Br6 -0.00076 0.00033 -0.00081
Br7 -0.00092 -0.00001 -0.00082
Br8 -0.00014 -0.00022 0.00157
Br9 0.00052 0.00209 0.00126
Br10 -0.00056 -0.00039 0.00007
Br11 0.00053 -0.00172 -0.00021
Br12 -0.00054 -0.00271 0.00299
Br13 0.00217 0.00022 -0.00013
Br14 0.00069 -0.00011 -0.00091
Br15 -0.00242 -0.00012 0.00010
Br16 -0.00099 -0.00026 0.00175
Br17 -0.00088 -0.00006 0.00064
Br18 -0.00105 -0.00034 0.00076
Br19 0.00246 0.00010 -0.00021
Br20 0.00071 0.00027 -0.00195
Br21 -0.00207 -0.00021 0.00007
Br22 -0.00121 0.00007 0.00090
Sm1 -0.00030 -0.00034 0.00033
Sm2 0.00049 0.00026 0.00025
Sm3 0.00065 -0.00016 0.00005
Sm4 -0.00050 0.00024 0.00059
Sm5 0.03147 0.00100 0.01650
Sm6 0.00266 -0.00036 -0.00193
Sm7 0.00253 -0.00053 0.00161
Sm8 0.01966 0.00211 -0.01899
Au1 -0.00055 0.00925 -0.00029
Au2 0.01101 -0.02408 -0.00290
Au3 0.00080 0.00063 0.00033
Au4 -0.00142 -0.00083 0.00084
Au5 0.00256 0.00409 -0.00166
Au6 -0.00134 -0.00036 -0.00020

Br3 moved by -0.01500 0.00026 -0.00005
Br1 0.00092 0.00008 -0.00061
Br2 0.00106 0.00032 -0.00071
Br3 0.08159 -0.01277 0.00364
Br4 -0.01897 0.00088 -0.00465
Br5 0.00159 0.00055 -0.00099
Br6 -0.00045 -0.00017 0.00060
Br7 -0.00093 0.00098 0.00011
Br8 0.00195 -0.00078 -0.00089
Br9 0.00221 -0.00021 -0.00140
Br10 -0.00218 -0.00144 0.00009
Br11 -0.00264 0.00202 -0.00114
Br12 0.00266 0.00233 -0.00160
Br13 0.00212 0.00022 -0.00009
Br14 0.00120 -0.00008 -0.00086
Br15 -0.00255 -0.00009 0.00027
Br16 -0.00053 -0.00026 0.00093
Br17 -0.00089 -0.00007 0.00067
Br18 -0.00104 -0.00033 0.00075
Br19 0.00251 0.00011 -0.00017
Br20 0.00081 0.00026 -0.00073
Br21 -0.00221 -0.00024 0.00015
Br22 -0.00068 0.00012 0.00086
Sm1 -0.00060 -0.00049 -0.00035
Sm2 0.00041 0.00058 -0.00023
Sm3 0.00063 -0.00051 -0.00044
Sm4 -0.00078 0.00043 -0.00019
Sm5 -0.02997 -0.00134 -0.01607
Sm6 -0.00204 0.00046 -0.00009
Sm7 -0.00311 0.00041 0.00042
Sm8 -0.01905 -0.00188 0.01887
Au1 0.00079 -0.00794 -0.00109
Au2 -0.00912 0.02225 0.00240
Au3 -0.00054 0.00060 -0.00027
Au4 0.00117 -0.00055 0.00053
Au5 -0.00444 -0.00260 0.00211
Au6 0.00110 -0.00084 0.00017

Br3 moved by -0.00015 0.01500 0.00002
Br1 0.00088 -0.00004 -0.00067
Br2 0.00104 0.00040 -0.00079
Br3 0.01359 -0.05747 -0.00072
Br4 -0.00232 0.00344 0.00001
Br5 -0.00136 0.00270 -0.00519
Br6 -0.00030 0.00035 -0.00054
Br7 -0.00108 -0.00014 -0.00028
Br8 0.00338 0.00299 0.00672
Br9 0.00096 0.00202 0.00192
Br10 -0.00203 -0.00026 0.00015
Br11 -0.00131 -0.00031 -0.00063
Br12 0.00168 0.00335 -0.00412
Br13 0.00214 0.00039 -0.00013
Br14 0.00098 -0.00002 -0.00075
Br15 -0.00249 -0.00016 0.00019
Br16 -0.00078 -0.00038 0.00144
Br17 -0.00088 -0.00004 0.00060
Br18 -0.00107 -0.00035 0.00073
Br19 0.00249 0.00004 -0.00021
Br20 0.00081 0.00020 -0.00148
Br21 -0.00214 -0.00018 0.00007
Br22 -0.00082 0.00048 0.00064
Sm1 -0.00051 -0.00018 0.00066
Sm2 0.00047 0.00036 0.00014
Sm3 0.00059 -0.00026 -0.00025
Sm4 -0.00061 0.00041 -0.00043
Sm5 -0.00465 0.00089 -0.00405
Sm6 0.00008 0.00233 0.00157
Sm7 -0.00078 0.00178 -0.00095
Sm8 -0.00228 0.00059 0.00534
Au1 -0.00016 0.01047 -0.00120
Au2 -0.01544 0.01642 0.00192
Au3 -0.00031 0.00147 0.00197
Au4 0.00481 0.00182 0.00023
Au5 0.00394 0.00353 -0.00232
Au6 0.00348 0.00335 0.00041

Br3 moved by 0.00015 -0.01500 -0.00002
Br1 0.00089 0.00017 -0.00064
Br2 0.00105 0.00027 -0.00072
Br3 -0.01198 0.05814 0.00145
Br4 -0.00051 -0.00329 -0.00057
Br5 0.00260 -0.00287 0.00556
Br6 -0.00091 -0.00020 0.00032
Br7 -0.00077 0.00111 -0.00044
Br8 -0.00151 -0.00394 -0.00585
Br9 0.00178 -0.00013 -0.00216
Br10 -0.00070 -0.00163 0.00004
Br11 -0.00081 0.00070 -0.00071
Br12 0.00042 -0.00370 0.00538
Br13 0.00214 0.00005 -0.00009
Br14 0.00092 -0.00017 -0.00103
Br15 -0.00249 -0.00005 0.00018
Br16 -0.00074 -0.00014 0.00121
Br17 -0.00089 -0.00010 0.00071
Br18 -0.00102 -0.00032 0.00079
Br19 0.00249 0.00017 -0.00016
Br20 0.00071 0.00032 -0.00117
Br21 -0.00215 -0.00026 0.00015
Br22 -0.00107 -0.00029 0.00112
Sm1 -0.00039 -0.00066 -0.00069
Sm2 0.00043 0.00048 -0.00012
Sm3 0.00069 -0.00042 -0.00013
Sm4 -0.00067 0.00026 0.00082
Sm5 0.00451 -0.00111 0.00337
Sm6 0.00063 -0.00224 -0.00360
Sm7 0.00027 -0.00188 0.00292
Sm8 0.00240 -0.00032 -0.00467
Au1 0.00058 -0.00844 -0.00022
Au2 0.01837 -0.01929 -0.00258
Au3 0.00046 -0.00021 -0.00188
Au4 -0.00512 -0.00325 0.00114
Au5 -0.00578 -0.00213 0.00278
Au6 -0.00382 -0.00465 -0.00050

Br3 moved by 0.00059 0.00172 0.01489
Br1 0.00105 0.00004 0.00003
Br2 0.00125 0.00035 -0.00011
Br3 -0.00432 -0.00732 -0.05229
Br4 0.00337 0.00077 -0.00143
Br5 0.00292 -0.00542 0.00618
Br6 -0.00101 -0.00182 -0.00011
Br7 -0.00151 0.00233 0.00007
Br8 0.00458 0.00658 0.01074
Br9 0.00165 0.00442 0.00397
Br10 -0.00115 0.00087 0.00001
Br11 -0.00059 -0.00306 -0.00057
Br12 0.00120 -0.00566 0.00686
Br13 0.00206 0.00025 0.00037
Br14 0.00062 -0.00012 -0.00042
Br15 -0.00243 -0.00012 0.00042
Br16 -0.00085 -0.00026 0.00185
Br17 -0.00070 -0.00007 0.00134
Br18 -0.00083 -0.00033 0.00141
Br19 0.00249 0.00006 -0.00009
Br20 0.00057 0.00026 -0.00020
Br21 -0.00206 -0.00019 0.00050
Br22 -0.00048 0.00020 0.00129
Sm1 -0.00058 -0.00080 -0.00206
Sm2 0.00044 0.00047 -0.00144
Sm3 0.00060 -0.00038 -0.00173
Sm4 -0.00072 0.00082 -0.00221
Sm5 0.00933 0.00084 0.00993
Sm6 0.00031 0.00053 0.00311
Sm7 0.00035 0.00091 0.00325
Sm8 -0.01071 -0.00053 0.01876
Au1 -0.00007 0.00038 -0.00158
Au2 -0.00380 0.00504 -0.00529
Au3 -0.00063 0.00046 0.00053
Au4 0.00009 -0.00037 0.00032
Au5 -0.00131 0.00043 -0.00192
Au6 0.00085 0.00042 0.00051

Br3 moved by -0.00059 -0.00172 -0.01489
Br1 0.00072 0.00009 -0.00134
Br2 0.00085 0.00032 -0.00141
Br3 0.00563 0.00701 0.05344
Br4 -0.00626 -0.00060 0.00091
Br5 -0.00165 0.00512 -0.00586
Br6 -0.00018 0.00203 -0.00011
Br7 -0.00032 -0.00141 -0.00079
Br8 -0.00262 -0.00730 -0.00969
Br9 0.00105 -0.00267 -0.00429
Br10 -0.00158 -0.00271 0.00014
Br11 -0.00152 0.00338 -0.00078
Br12 0.00088 0.00545 -0.00567
Br13 0.00223 0.00019 -0.00058
Br14 0.00128 -0.00007 -0.00134
Br15 -0.00254 -0.00009 -0.00005
Br16 -0.00067 -0.00027 0.00080
Br17 -0.00107 -0.00006 -0.00003
Br18 -0.00126 -0.00034 0.00010
Br19 0.00248 0.00014 -0.00029
Br20 0.00094 0.00027 -0.00247
Br21 -0.00223 -0.00026 -0.00028
Br22 -0.00140 -0.00001 0.00048
Sm1 -0.00032 -0.00005 0.00203
Sm2 0.00047 0.00037 0.00147
Sm3 0.00069 -0.00030 0.00134
Sm4 -0.00056 -0.00013 0.00259
Sm5 -0.00890 -0.00113 -0.01036
Sm6 0.00025 -0.00042 -0.00509
Sm7 -0.00094 -0.00101 -0.00125
Sm8 0.01176 0.00074 -0.01915
Au1 0.00037 0.00091 0.00018
Au2 0.00570 -0.00625 0.00489
Au3 0.00090 0.00078 -0.00048
Au4 -0.00035 -0.00099 0.00107
Au5 -0.00068 0.00095 0.00243
Au6 -0.00111 -0.00169 -0.00056

Br5 moved by 0.01500 -0.00026 0.00005
Br1 0.00073 0.00001 -0.00092
Br2 0.00084 0.00042 -0.00101
Br3 0.00042 -0.00214 0.00298
Br4 -0.00160 0.00038 -0.00070
Br5 -0.06713 0.00611 0.01497
Br6 -0.00057 0.00006 -0.00086
Br7 -0.00089 0.00051 -0.00075
Br8 -0.00018 -0.00080 0.00132
Br9 0.00128 0.00092 -0.00015
Br10 -0.00064 -0.00144 0.00077
Br11 0.01115 -0.00004 -0.00157
Br12 0.00088 -0.00027 0.00084
Br13 0.00346 0.00463 -0.00474
Br14 0.00097 -0.00011 -0.00115
Br15 -0.00244 -0.00013 0.00009
Br16 0.00226 0.00474 0.00641
Br17 -0.00087 -0.00008 0.00085
Br18 -0.00136 -0.00032 0.00047
Br19 0.00378 -0.00393 -0.00447
Br20 0.00078 0.00027 -0.00159
Br21 -0.00214 -0.00020 -0.00005
Br22 0.00165 -0.00429 0.00562
Sm1 0.00388 -0.00047 0.00770
Sm2 0.00059 0.00031 0.00079
Sm3 0.00076 -0.00023 0.00052
Sm4 0.00239 0.00034 0.00011
Sm5 0.01862 0.01310 -0.00948
Sm6 0.02294 -0.01771 -0.01051
Sm7 0.00002 -0.00013 0.00170
Sm8 0.00080 0.00024 0.00053
Au1 0.00038 0.00112 -0.00045
Au2 0.00107 -0.00104 -0.00621
Au3 0.00031 0.00053 -0.00007
Au4 0.00005 -0.00066 0.00054
Au5 -0.00166 0.00071 -0.00155
Au6 -0.00053 -0.00041 0.00001

Br5 moved by -0.01500 0.00026 -0.00005
Br1 0.00104 0.00011 -0.00039
Br2 0.00126 0.00027 -0.00051
Br3 0.00249 0.00198 -0.00241
Br4 -0.00129 -0.00022 0.00013
Br5 0.06742 -0.00600 -0.01413
Br6 -0.00064 0.00010 0.00064
Br7 -0.00095 0.00045 0.00003
Br8 0.00202 -0.00017 -0.00059
Br9 0.00145 0.00095 0.00000
Br10 -0.00208 -0.00043 -0.00061
Br11 -0.01321 0.00042 0.00012
Br12 0.00123 -0.00008 0.00052
Br13 0.00084 -0.00424 0.00459
Br14 0.00092 -0.00008 -0.00062
Br15 -0.00253 -0.00008 0.00028
Br16 -0.00375 -0.00520 -0.00369
Br17 -0.00090 -0.00006 0.00046
Br18 -0.00073 -0.00035 0.00104
Br19 0.00120 0.00419 0.00416
Br20 0.00074 0.00025 -0.00107
Br21 -0.00215 -0.00024 0.00026
Br22 -0.00351 0.00442 -0.00380
Sm1 -0.00490 -0.00037 -0.00770
Sm2 0.00031 0.00053 -0.00076
Sm3 0.00053 -0.00044 -0.00090
Sm4 -0.00372 0.00034 0.00028
Sm5 -0.01840 -0.01274 0.00837
Sm6 -0.02173 0.01691 0.00796
Sm7 -0.00060 0.00001 0.00035
Sm8 -0.00067 0.00001 0.00016
Au1 -0.00010 0.00024 -0.00093
Au2 0.00081 -0.00035 0.00585
Au3 -0.00006 0.00071 0.00012
Au4 -0.00033 -0.00070 0.00084
Au5 -0.00030 0.00070 0.00201
Au6 0.00027 -0.00083 -0.00006

Br5 moved by -0.00015 0.01500 0.00002
Br1 0.00088 -0.00013 -0.00071
Br2 0.00107 0.00015 -0.00061
Br3 0.00090 0.00274 -0.00538
Br4 -0.00117 0.00035 -0.00229
Br5 0.00547 -0.05913 0.00148
Br6 -0.00062 0.00024 0.00003
Br7 -0.00091 0.00027 -0.00036
Br8 0.00110 0.00452 0.00062
Br9 0.00153 0.00073 0.00021
Br10 -0.00154 0.00130 0.00056
Br11 -0.00095 -0.00206 -0.00063
Br12 0.00102 0.00028 0.00070
Br13 0.00437 0.00391 -0.00496
Br14 0.00094 -0.00008 -0.00085
Br15 -0.00247 -0.00012 0.00022
Br16 0.00429 0.00534 0.00766
Br17 -0.00086 0.00049 0.00075
Br18 -0.00103 -0.00047 0.00080
Br19 0.00047 0.00336 0.00411
Br20 0.00074 0.00024 -0.00130
Br21 -0.00213 -0.00022 0.00012
Br22 -0.00500 0.00441 -0.00406
Sm1 -0.00051 0.00401 -0.00037
Sm2 0.00047 0.00042 -0.00008
Sm3 0.00062 -0.00038 -0.00035
Sm4 -0.00045 -0.00271 -0.00001
Sm5 0.01036 0.01448 -0.00501
Sm6 -0.01414 0.01678 0.00350
Sm7 -0.00029 -0.00027 0.00092
Sm8 0.00000 0.00060 0.00081
Au1 0.00042 0.00115 0.00081
Au2 0.00044 -0.00231 0.00119
Au3 -0.00137 0.00124 0.00103
Au4 -0.00055 -0.00033 0.00138
Au5 -0.00076 0.00149 0.00021
Au6 -0.00033 -0.00027 -0.00017

Br5 moved by 0.00015 -0.01500 -0.00002
Br1 0.00088 0.00025 -0.00061
Br2 0.00102 0.00054 -0.00092
Br3 0.00197 -0.00286 0.00588
Br4 -0.00169 -0.00020 0.00167
Br5 -0.00598 0.05897 -0.00062
Br6 -0.00059 -0.00008 -0.00026
Br7 -0.00093 0.00069 -0.00037
Br8 0.00078 -0.00547 0.00012
Br9 0.00119 0.00114 -0.00037
Br10 -0.00117 -0.00316 -0.00039
Br11 -0.00118 0.00240 -0.00070
Br12 0.00109 -0.00063 0.00065
Br13 -0.00013 -0.00348 0.00482
Br14 0.00095 -0.00011 -0.00093
Br15 -0.00250 -0.00009 0.00015
Br16 -0.00571 -0.00584 -0.00489
Br17 -0.00092 -0.00062 0.00055
Br18 -0.00108 -0.00020 0.00070
Br19 0.00445 -0.00314 -0.00441
Br20 0.00077 0.00029 -0.00138
Br21 -0.00215 -0.00023 0.00009
Br22 0.00318 -0.00423 0.00591
Sm1 -0.00038 -0.00484 0.00041
Sm2 0.00044 0.00042 0.00013
Sm3 0.00067 -0.00029 -0.00001
Sm4 -0.00082 0.00338 0.00040
Sm5 -0.00982 -0.01403 0.00381
Sm6 0.01561 -0.01740 -0.00602
Sm7 -0.00028 0.00017 0.00114
Sm8 0.00014 -0.00036 -0.00012
Au1 -0.00014 0.00019 -0.00221
Au2 0.00149 0.00094 -0.00158
Au3 0.00166 -0.00002 -0.00101
Au4 0.00027 -0.00103 -0.00001
Au5 -0.00118 -0.00009 0.00026
Au6 0.00006 -0.00097 0.00013

Br5 moved by 0.00059 0.00172 0.01489
Br1 0.00128 0.00170 0.00102
Br2 0.00148 -0.00125 0.00087
Br3 0.00228 -0.00509 0.00630
Br4 -0.00212 -0.00031 -0.00045
Br5 0.01287 -0.00540 -0.06038
Br6 -0.00135 0.00023 0.00153
Br7 -0.00153 0.00054 0.00164
Br8 0.00176 0.00002 -0.00236
Br9 0.00289 0.00083 0.00200
Br10 -0.00248 0.00032 -0.00203
Br11 -0.00132 -0.00013 -0.00223
Br12 0.00137 -0.00040 0.00139
Br13 -0.00080 -0.00568 0.00425
Br14 0.00052 -0.00012 0.00093
Br15 -0.00233 -0.00017 0.00102
Br16 0.00594 0.00818 0.00527
Br17 -0.00051 -0.00001 0.00261
Br18 0.00001 -0.00033 0.00229
Br19 -0.00086 0.00634 0.00479
Br20 0.00039 0.00016 0.00042
Br21 -0.00193 -0.00017 0.00098
Br22 0.00412 -0.00598 0.00280
Sm1 0.00094 -0.00028 0.00332
Sm2 0.00002 0.00029 -0.00421
Sm3 0.00016 -0.00022 -0.00469
Sm4 -0.00115 0.00001 0.00063
Sm5 -0.00677 -0.00627 0.01130
Sm6 -0.01086 0.00982 0.01252
Sm7 0.00062 -0.00343 -0.00201
Sm8 0.00141 0.00336 -0.00335
Au1 0.00016 0.00220 0.00048
Au2 -0.00427 0.00122 0.01165
Au3 -0.00001 0.00022 0.00106
Au4 0.00065 -0.00050 0.00099
Au5 -0.00082 0.00096 -0.00005
Au6 0.00021 -0.00066 -0.00028

Br5 moved by -0.00059 -0.00172 -0.01489
Br1 0.00049 -0.00153 -0.00232
Br2 0.00061 0.00187 -0.00238
Br3 0.00056 0.00510 -0.00581
Br4 -0.00075 0.00047 -0.00011
Br5 -0.01236 0.00518 0.05987
Br6 0.00015 -0.00007 -0.00173
Br7 -0.00031 0.00042 -0.00236
Br8 0.00008 -0.00098 0.00306
Br9 -0.00020 0.00103 -0.00218
Br10 -0.00025 -0.00221 0.00219
Br11 -0.00083 0.00049 0.00091
Br12 0.00073 0.00005 -0.00002
Br13 0.00502 0.00602 -0.00441
Br14 0.00137 -0.00007 -0.00269
Br15 -0.00264 -0.00003 -0.00064
Br16 -0.00733 -0.00857 -0.00257
Br17 -0.00126 -0.00012 -0.00131
Br18 -0.00209 -0.00034 -0.00077
Br19 0.00574 -0.00598 -0.00505
Br20 0.00112 0.00036 -0.00307
Br21 -0.00236 -0.00027 -0.00075
Br22 -0.00595 0.00611 -0.00106
Sm1 -0.00167 -0.00055 -0.00213
Sm2 0.00087 0.00056 0.00422
Sm3 0.00112 -0.00046 0.00428
Sm4 -0.00015 0.00066 -0.00017
Sm5 0.00679 0.00628 -0.01202
Sm6 0.01173 -0.01003 -0.01459
Sm7 -0.00120 0.00337 0.00399
Sm8 -0.00129 -0.00318 0.00399
Au1 0.00013 -0.00090 -0.00188
Au2 0.00640 -0.00269 -0.01263
Au3 0.00026 0.00102 -0.00101
Au4 -0.00093 -0.00087 0.00037
Au5 -0.00112 0.00043 0.00057
Au6 -0.00047 -0.00057 0.00021

Br7 moved by 0.01500 -0.00026 0.00005
Br1 0.00051 0.00006 -0.00090
Br2 0.00110 0.00031 -0.00039
Br3 0.00145 -0.00022 -0.00032
Br4 -0.00247 0.00247 0.00301
Br5 0.00063 -0.00007 -0.00050
Br6 -0.00170 0.00014 0.00075
Br7 -0.06585 -0.00206 0.00762
Br8 0.00098 -0.00058 0.00000
Br9 0.01357 0.00146 -0.00049
Br10 -0.00141 -0.00102 0.00025
Br11 -0.00117 0.00034 -0.00041
Br12 0.00217 0.00041 0.00167
Br13 0.00220 0.00023 -0.00016
Br14 0.00349 0.00505 0.00423
Br15 -0.00106 0.00441 -0.00446
Br16 -0.00076 -0.00026 0.00111
Br17 -0.00100 0.00003 0.00043
Br18 -0.00120 -0.00042 0.00057
Br19 0.00250 0.00010 -0.00033
Br20 0.00489 -0.00670 0.00534
Br21 -0.00044 -0.00516 -0.00497
Br22 -0.00093 0.00010 0.00070
Sm1 -0.00032 -0.00028 0.00062
Sm2 0.00398 0.00065 -0.00031
Sm3 0.00524 -0.00050 0.00781
Sm4 -0.00051 0.00020 0.00077
Sm5 0.00068 0.00002 0.00020
Sm6 0.00083 0.00021 -0.00073
Sm7 0.01789 0.01496 -0.00847
Sm8 0.01714 -0.01320 -0.00964
Au1 0.00017 0.00072 -0.00121
Au2 0.00118 -0.00054 -0.00132
Au3 -0.00043 0.00071 -0.00013
Au4 -0.00152 -0.00113 -0.00008
Au5 -0.00107 0.00067 -0.00076
Au6 0.00123 -0.00113 0.00051

Br7 moved by -0.01500 0.00026 -0.00005
Br1 0.00126 0.00008 -0.00040
Br2 0.00100 0.00036 -0.00112
Br3 0.00143 0.00007 0.00090
Br4 -0.00044 -0.00231 -0.00360
Br5 0.00057 -0.00009 0.00072
Br6 0.00049 0.00002 -0.00098
Br7 0.06472 0.00313 -0.00892
Br8 0.00086 -0.00038 0.00072
Br9 -0.01085 0.00040 0.00041
Br10 -0.00131 -0.00086 -0.00008
Br11 -0.00093 0.00002 -0.00094
Br12 -0.00007 -0.00077 -0.00031
Br13 0.00209 0.00021 -0.00005
Br14 -0.00162 -0.00531 -0.00605
Br15 -0.00392 -0.00458 0.00477
Br16 -0.00076 -0.00027 0.00156
Br17 -0.00077 -0.00018 0.00089
Br18 -0.00090 -0.00023 0.00095
Br19 0.00247 0.00011 -0.00004
Br20 -0.00343 0.00735 -0.00811
Br21 -0.00385 0.00465 0.00510
Br22 -0.00096 0.00008 0.00107
Sm1 -0.00059 -0.00056 -0.00066
Sm2 -0.00304 0.00019 0.00033
Sm3 -0.00383 -0.00018 -0.00819
Sm4 -0.00078 0.00047 -0.00039
Sm5 -0.00081 -0.00025 -0.00088
Sm6 -0.00025 -0.00011 -0.00132
Sm7 -0.01889 -0.01584 0.01094
Sm8 -0.01734 0.01405 0.01078
Au1 0.00012 0.00063 -0.00016
Au2 0.00076 -0.00086 0.00083
Au3 0.00069 0.00053 0.00017
Au4 0.00123 -0.00021 0.00137
Au5 -0.00086 0.00073 0.00125
Au6 -0.00149 -0.00011 -0.00054

Br7 moved by -0.00015 0.01500 0.00002
Br1 0.00089 -0.00006 -0.00070
Br2 0.00103 0.00098 -0.00090
Br3 0.00092 -0.00072 0.00230
Br4 -0.00111 0.00354 0.00631
Br5 0.00063 -0.00029 0.00021
Br6 -0.00083 0.00508 -0.00019
Br7 -0.00310 -0.06337 0.00017
Br8 0.00082 -0.00019 0.00014
Br9 0.00122 -0.00078 -0.00004
Br10 -0.00138 -0.00050 0.00009
Br11 -0.00108 -0.00043 -0.00117
Br12 0.00122 0.00355 0.00056
Br13 0.00213 0.00019 -0.00013
Br14 0.00570 0.00525 0.00486
Br15 -0.00018 0.00365 -0.00478
Br16 -0.00072 -0.00022 0.00125
Br17 -0.00089 -0.00041 0.00074
Br18 -0.00106 -0.00056 0.00054
Br19 0.00248 0.00013 -0.00022
Br20 -0.00580 0.00735 -0.00929
Br21 -0.00462 0.00369 0.00507
Br22 -0.00094 0.00006 0.00081
Sm1 -0.00048 -0.00052 0.00008
Sm2 0.00024 -0.00310 0.00025
Sm3 0.00056 0.00464 0.00080
Sm4 -0.00063 0.00039 0.00045
Sm5 0.00011 -0.00002 -0.00111
Sm6 0.00007 -0.00008 -0.00074
Sm7 0.01435 0.01757 -0.00515
Sm8 -0.00946 0.01388 0.00651
Au1 0.00055 0.00059 -0.00232
Au2 0.00100 -0.00101 -0.00012
Au3 0.00067 0.00000 0.00034
Au4 -0.00046 0.00147 -0.00395
Au5 -0.00077 0.00090 0.00059
Au6 -0.00106 -0.00064 -0.00123

Br7 moved by 0.00015 -0.01500 -0.00002
Br1 0.00089 0.00019 -0.00059
Br2 0.00107 -0.00030 -0.00060
Br3 0.00194 0.00054 -0.00167
Br4 -0.00176 -0.00336 -0.00681
Br5 0.00058 0.00013 0.00002
Br6 -0.00040 -0.00490 -0.00003
Br7 0.00296 0.06440 -0.00167
Br8 0.00102 -0.00077 0.00060
Br9 0.00152 0.00265 -0.00014
Br10 -0.00135 -0.00136 0.00007
Br11 -0.00103 0.00078 -0.00018
Br12 0.00087 -0.00390 0.00078
Br13 0.00216 0.00025 -0.00008
Br14 -0.00390 -0.00546 -0.00672
Br15 -0.00474 -0.00385 0.00507
Br16 -0.00080 -0.00031 0.00142
Br17 -0.00087 0.00026 0.00058
Br18 -0.00103 -0.00009 0.00099
Br19 0.00250 0.00008 -0.00015
Br20 0.00719 -0.00678 0.00648
Br21 0.00040 -0.00416 -0.00494
Br22 -0.00095 0.00013 0.00097
Sm1 -0.00042 -0.00032 -0.00013
Sm2 0.00065 0.00394 -0.00022
Sm3 0.00071 -0.00530 -0.00121
Sm4 -0.00066 0.00028 -0.00010
Sm5 -0.00025 -0.00022 0.00042
Sm6 0.00050 0.00019 -0.00133
Sm7 -0.01581 -0.01846 0.00771
Sm8 0.00895 -0.01300 -0.00530
Au1 -0.00026 0.00076 0.00096
Au2 0.00096 -0.00038 -0.00035
Au3 -0.00041 0.00124 -0.00029
Au4 0.00017 -0.00278 0.00535
Au5 -0.00119 0.00049 -0.00010
Au6 0.00080 -0.00059 0.00121

Br7 moved by 0.00059 0.00172 0.01489
Br1 0.00200 0.00003 0.00085
Br2 0.00140 0.00042 0.00103
Br3 0.00092 -0.00009 0.00093
Br4 -0.00012 0.00696 0.01019
Br5 0.00022 -0.00010 0.00210
Br6 0.00029 0.00092 -0.00286
Br7 0.00487 -0.00607 -0.07358
Br8 0.00055 -0.00069 0.00205
Br9 0.00136 0.00112 -0.00192
Br10 -0.00137 -0.00113 0.00074
Br11 -0.00072 0.00107 0.00127
Br12 -0.00107 -0.00004 -0.00179
Br13 0.00227 0.00021 0.00063
Br14 0.00706 0.00763 0.00236
Br15 -0.00550 -0.00575 0.00403
Br16 -0.00122 -0.00028 0.00293
Br17 -0.00048 -0.00200 0.00230
Br18 -0.00070 0.00151 0.00236
Br19 0.00265 0.00014 0.00063
Br20 0.00694 -0.00724 0.00129
Br21 -0.00568 0.00613 0.00497
Br22 -0.00122 0.00013 0.00280
Sm1 -0.00087 -0.00027 -0.00416
Sm2 0.00006 0.00002 0.00084
Sm3 0.00318 0.00051 0.01215
Sm4 -0.00105 0.00017 -0.00389
Sm5 0.00093 -0.00077 -0.00349
Sm6 0.00157 0.00082 -0.00408
Sm7 -0.00799 -0.00538 0.01314
Sm8 -0.00843 0.00857 0.01461
Au1 0.00003 0.00010 -0.00052
Au2 0.00023 -0.00083 0.00161
Au3 -0.00049 0.00138 -0.00031
Au4 -0.00113 -0.00687 0.00929
Au5 -0.00075 0.00100 0.00052
Au6 0.00225 -0.00132 0.00097

Br7 moved by -0.00059 -0.00172 -0.01489
Br1 -0.00025 0.00010 -0.00217
Br2 0.00069 0.00025 -0.00254
Br3 0.00196 -0.00007 -0.00036
Br4 -0.00270 -0.00651 -0.01046
Br5 0.00099 -0.00006 -0.00190
Br6 -0.00149 -0.00076 0.00265
Br7 -0.00612 0.00668 0.07407
Br8 0.00130 -0.00028 -0.00134
Br9 0.00140 0.00076 0.00173
Br10 -0.00136 -0.00074 -0.00058
Br11 -0.00138 -0.00071 -0.00262
Br12 0.00318 -0.00028 0.00314
Br13 0.00202 0.00023 -0.00085
Br14 -0.00529 -0.00795 -0.00417
Br15 0.00059 0.00565 -0.00371
Br16 -0.00030 -0.00024 -0.00028
Br17 -0.00129 0.00192 -0.00101
Br18 -0.00139 -0.00223 -0.00085
Br19 0.00233 0.00007 -0.00101
Br20 -0.00549 0.00785 -0.00393
Br21 0.00150 -0.00673 -0.00487
Br22 -0.00067 0.00006 -0.00105
Sm1 -0.00003 -0.00057 0.00416
Sm2 0.00086 0.00083 -0.00088
Sm3 -0.00211 -0.00119 -0.01429
Sm4 -0.00023 0.00050 0.00431
Sm5 -0.00106 0.00052 0.00284
Sm6 -0.00099 -0.00071 0.00210
Sm7 0.00730 0.00514 -0.01115
Sm8 0.00819 -0.00787 -0.01370
Au1 0.00025 0.00125 -0.00088
Au2 0.00167 -0.00057 -0.00204
Au3 0.00073 -0.00014 0.00036
Au4 0.00086 0.00532 -0.00764
Au5 -0.00120 0.00040 -0.00005
Au6 -0.00246 0.00006 -0.00102

Br9 moved by 0.01500 -0.00026 0.00005
Br1 0.00088 0.00010 -0.00074
Br2 0.00101 0.00030 -0.00089
Br3 0.00057 -0.00052 0.00062
Br4 -0.00066 -0.00058 -0.00006
Br5 0.00052 0.00009 0.00167
Br6 0.00013 -0.00014 -0.00127
Br7 0.01128 0.00048 -0.00090
Br8 0.00087 -0.00050 0.00036
Br9 -0.06050 -0.00910 0.00337
Br10 0.00099 0.00124 -0.00210
Br11 -0.00072 0.00004 -0.00059
Br12 -0.00063 -0.00062 0.00028
Br13 0.00212 0.00016 -0.00011
Br14 0.00250 -0.00241 -0.00359
Br15 -0.00217 -0.00030 0.00017
Br16 -0.00048 -0.00003 0.00108
Br17 -0.00089 -0.00008 0.00057
Br18 -0.00096 -0.00031 0.00073
Br19 0.00247 0.00019 -0.00016
Br20 0.00326 0.00350 -0.00527
Br21 -0.00132 0.00030 0.00054
Br22 -0.00090 0.00003 0.00086
Sm1 -0.00063 -0.00054 -0.00022
Sm2 0.00024 0.00025 0.00039
Sm3 0.00085 -0.00019 0.00030
Sm4 -0.00072 0.00045 0.00045
Sm5 -0.00054 -0.00092 -0.00119
Sm6 -0.00126 0.00098 -0.00131
Sm7 0.01672 -0.01283 0.00527
Sm8 0.01933 0.01231 0.00552
Au1 0.00155 0.00024 -0.00063
Au2 0.00412 -0.00246 0.00448
Au3 -0.00158 -0.00009 0.00054
Au4 0.00160 0.00119 -0.00117
Au5 -0.00100 0.00041 0.00262
Au6 0.00397 0.00936 -0.00964

Br9 moved by -0.01500 0.00026 -0.00005
Br1 0.00089 0.00004 -0.00056
Br2 0.00108 0.00037 -0.00063
Br3 0.00230 0.00034 -0.00006
Br4 -0.00224 0.00076 -0.00052
Br5 0.00069 -0.00025 -0.00144
Br6 -0.00133 0.00029 0.00105
Br7 -0.01313 0.00048 0.00013
Br8 0.00097 -0.00045 0.00035
Br9 0.06190 0.01124 -0.00418
Br10 -0.00371 -0.00311 0.00227
Br11 -0.00138 0.00031 -0.00077
Br12 0.00272 0.00024 0.00108
Br13 0.00217 0.00028 -0.00011
Br14 -0.00063 0.00220 0.00180
Br15 -0.00280 0.00010 0.00019
Br16 -0.00103 -0.00049 0.00158
Br17 -0.00088 -0.00005 0.00073
Br18 -0.00114 -0.00036 0.00078
Br19 0.00251 0.00002 -0.00021
Br20 -0.00171 -0.00290 0.00252
Br21 -0.00299 -0.00076 -0.00034
Br22 -0.00099 0.00015 0.00090
Sm1 -0.00027 -0.00030 0.00020
Sm2 0.00067 0.00058 -0.00037
Sm3 0.00046 -0.00048 -0.00069
Sm4 -0.00056 0.00022 -0.00005
Sm5 0.00041 0.00067 0.00052
Sm6 0.00184 -0.00086 -0.00073
Sm7 -0.01668 0.01192 -0.00296
Sm8 -0.01854 -0.01132 -0.00452
Au1 -0.00127 0.00113 -0.00079
Au2 -0.00220 0.00106 -0.00495
Au3 0.00181 0.00127 -0.00042
Au4 -0.00188 -0.00256 0.00255
Au5 -0.00095 0.00101 -0.00210
Au6 -0.00410 -0.01077 0.00977

Br9 moved by -0.00015 0.01500 0.00002
Br1 0.00083 0.00001 -0.00087
Br2 0.00098 0.00045 -0.00100
Br3 0.00261 0.00102 0.00372
Br4 -0.00091 0.00077 0.00142
Br5 0.00059 -0.00029 0.00001
Br6 -0.00107 0.00230 0.00092
Br7 -0.00056 -0.00123 0.00001
Br8 0.00085 -0.00005 0.00012
Br9 -0.00998 -0.06636 0.03339
Br10 0.00082 0.00097 -0.00124
Br11 -0.00066 -0.00030 -0.00076
Br12 0.00166 0.00817 0.00073
Br13 0.00210 0.00021 -0.00018
Br14 -0.00264 0.00287 0.00330
Br15 -0.00285 0.00042 -0.00008
Br16 -0.00054 -0.00009 0.00098
Br17 -0.00086 -0.00005 0.00028
Br18 -0.00120 -0.00031 0.00064
Br19 0.00246 0.00013 -0.00030
Br20 0.00564 0.00447 -0.00702
Br21 -0.00176 0.00022 0.00056
Br22 -0.00085 0.00007 0.00074
Sm1 -0.00052 -0.00053 0.00044
Sm2 0.00038 -0.00111 0.00015
Sm3 0.00048 0.00090 0.00044
Sm4 -0.00061 0.00046 0.00085
Sm5 -0.00125 -0.00088 -0.00114
Sm6 -0.00011 0.00101 -0.00087
Sm7 -0.01296 0.01397 -0.00331
Sm8 0.00709 0.00852 0.00246
Au1 0.00117 0.00085 -0.00373
Au2 -0.00154 -0.00142 -0.00202
Au3 -0.00217 -0.00247 -0.00078
Au4 -0.00008 -0.00051 -0.00069
Au5 -0.00105 0.00217 0.00044
Au6 0.01649 0.02565 -0.02759

Br9 moved by 0.00015 -0.01500 -0.00002
Br1 0.00094 0.00012 -0.00044
Br2 0.00111 0.00022 -0.00051
Br3 0.00028 -0.00116 -0.00309
Br4 -0.00195 -0.00062 -0.00198
Br5 0.00062 0.00013 0.00018
Br6 -0.00012 -0.00215 -0.00116
Br7 -0.00131 0.00218 -0.00071
Br8 0.00099 -0.00091 0.00060
Br9 0.01170 0.06880 -0.03525
Br10 -0.00354 -0.00285 0.00141
Br11 -0.00145 0.00065 -0.00059
Br12 0.00048 -0.00836 0.00064
Br13 0.00218 0.00023 -0.00004
Br14 0.00458 -0.00306 -0.00513
Br15 -0.00213 -0.00063 0.00044
Br16 -0.00097 -0.00044 0.00168
Br17 -0.00091 -0.00008 0.00102
Br18 -0.00090 -0.00036 0.00086
Br19 0.00251 0.00008 -0.00007
Br20 -0.00400 -0.00387 0.00421
Br21 -0.00252 -0.00067 -0.00035
Br22 -0.00103 0.00012 0.00102
Sm1 -0.00039 -0.00031 -0.00045
Sm2 0.00052 0.00192 -0.00012
Sm3 0.00080 -0.00154 -0.00085
Sm4 -0.00068 0.00022 -0.00045
Sm5 0.00112 0.00066 0.00046
Sm6 0.00070 -0.00091 -0.00115
Sm7 0.01319 -0.01485 0.00560
Sm8 -0.00639 -0.00778 -0.00154
Au1 -0.00086 0.00048 0.00239
Au2 0.00345 0.00004 0.00151
Au3 0.00238 0.00371 0.00092
Au4 -0.00016 -0.00083 0.00209
Au5 -0.00089 -0.00078 0.00006
Au6 -0.01732 -0.02739 0.02878

Br9 moved by 0.00059 0.00172 0.01489
Br1 0.00110 0.00007 -0.00025
Br2 0.00127 0.00034 -0.00003
Br3 0.00290 0.00212 0.00462
Br4 -0.00136 0.00019 -0.00016
Br5 0.00052 0.00019 0.00223
Br6 0.00007 0.00082 -0.00222
Br7 -0.00083 0.00033 -0.00212
Br8 0.00107 -0.00042 0.00098
Br9 0.00259 0.02770 -0.08263
Br10 -0.00321 -0.00197 0.00178
Br11 -0.00100 0.00010 -0.00062
Br12 0.00023 0.00062 -0.00019
Br13 0.00220 0.00017 0.00020
Br14 -0.00384 0.00462 0.00337
Br15 -0.00235 -0.00030 0.00041
Br16 -0.00097 -0.00037 0.00197
Br17 -0.00074 0.00003 0.00137
Br18 -0.00085 -0.00043 0.00154
Br19 0.00253 0.00018 0.00014
Br20 -0.00418 -0.00462 0.00344
Br21 -0.00150 0.00034 0.00073
Br22 -0.00108 0.00016 0.00144
Sm1 -0.00067 -0.00025 -0.00180
Sm2 0.00134 -0.00002 0.00021
Sm3 0.00098 -0.00002 -0.00108
Sm4 -0.00077 0.00020 -0.00141
Sm5 -0.00062 -0.00003 -0.00109
Sm6 -0.00036 0.00039 -0.00185
Sm7 0.00781 -0.00710 0.00875
Sm8 0.01259 0.01090 0.01015
Au1 -0.00078 -0.00083 0.00105
Au2 0.00827 -0.00238 0.00630
Au3 0.00211 -0.00057 -0.00271
Au4 -0.00198 -0.00090 0.00157
Au5 -0.00102 0.00067 -0.00006
Au6 -0.01948 -0.02993 0.04598

Br9 moved by -0.00059 -0.00172 -0.01489
Br1 0.00067 0.00006 -0.00106
Br2 0.00082 0.00033 -0.00149
Br3 0.00002 -0.00217 -0.00388
Br4 -0.00153 -0.00002 -0.00042
Br5 0.00069 -0.00035 -0.00200
Br6 -0.00129 -0.00064 0.00202
Br7 -0.00104 0.00063 0.00146
Br8 0.00077 -0.00053 -0.00028
Br9 0.00073 -0.02435 0.08074
Br10 0.00048 0.00009 -0.00159
Br11 -0.00110 0.00025 -0.00074
Br12 0.00188 -0.00098 0.00155
Br13 0.00208 0.00027 -0.00043
Br14 0.00585 -0.00494 -0.00523
Br15 -0.00264 0.00010 -0.00005
Br16 -0.00054 -0.00015 0.00068
Br17 -0.00103 -0.00016 -0.00007
Br18 -0.00124 -0.00023 -0.00004
Br19 0.00244 0.00004 -0.00052
Br20 0.00582 0.00528 -0.00619
Br21 -0.00282 -0.00081 -0.00055
Br22 -0.00081 0.00003 0.00031
Sm1 -0.00023 -0.00059 0.00180
Sm2 -0.00044 0.00086 -0.00020
Sm3 0.00031 -0.00065 0.00069
Sm4 -0.00052 0.00047 0.00183
Sm5 0.00047 -0.00022 0.00044
Sm6 0.00092 -0.00026 -0.00015
Sm7 -0.00844 0.00703 -0.00688
Sm8 -0.01227 -0.01047 -0.00953
Au1 0.00107 0.00213 -0.00242
Au2 -0.00614 0.00093 -0.00661
Au3 -0.00192 0.00169 0.00276
Au4 0.00168 -0.00046 -0.00017
Au5 -0.00092 0.00072 0.00051
Au6 0.01822 0.02709 -0.04428

Br11 moved by 0.01500 -0.00026 0.00005
Br1 0.00109 0.00007 -0.00049
Br2 0.00115 0.00033 -0.00058
Br3 0.00307 -0.00030 0.00078
Br4 -0.00297 0.00060 0.00001
Br5 0.01277 0.00018 -0.00063
Br6 -0.00078 0.00003 0.00023
Br7 -0.00104 0.00046 -0.00002
Br8 0.00204 -0.00035 -0.00185
Br9 0.00170 0.00134 -0.00009
Br10 -0.00303 -0.00051 -0.00075
Br11 -0.07560 -0.00263 -0.01635
Br12 0.00139 -0.00026 0.00081
Br13 0.00266 -0.00001 -0.00022
Br14 0.00091 -0.00009 -0.00070
Br15 -0.00248 -0.00010 0.00025
Br16 0.00173 -0.00326 -0.00300
Br17 -0.00087 -0.00009 0.00064
Br18 -0.00101 -0.00033 0.00082
Br19 0.00338 0.00061 0.00007
Br20 0.00075 0.00025 -0.00124
Br21 -0.00213 -0.00023 0.00018
Br22 -0.00012 0.00172 -0.00125
Sm1 -0.00081 -0.00055 0.00032
Sm2 0.00037 0.00048 -0.00032
Sm3 0.00056 -0.00040 -0.00055
Sm4 -0.00126 0.00045 0.00065
Sm5 0.02974 -0.02146 0.00930
Sm6 0.02608 0.02258 0.00587
Sm7 -0.00022 0.00004 0.00105
Sm8 0.00016 0.00041 -0.00025
Au1 0.00051 0.00096 -0.00016
Au2 0.00131 -0.00072 0.00182
Au3 -0.00023 0.00085 0.00010
Au4 0.00075 0.00040 0.00420
Au5 0.00003 0.00063 0.00170
Au6 0.00041 -0.00108 -0.00034

Br11 moved by -0.01500 0.00026 -0.00005
Br1 0.00068 0.00007 -0.00082
Br2 0.00095 0.00034 -0.00094
Br3 -0.00016 0.00015 -0.00020
Br4 0.00011 -0.00048 -0.00054
Br5 -0.01160 -0.00037 0.00090
Br6 -0.00042 0.00013 -0.00045
Br7 -0.00079 0.00050 -0.00069
Br8 -0.00021 -0.00060 0.00258
Br9 0.00102 0.00052 -0.00007
Br10 0.00030 -0.00138 0.00091
Br11 0.07533 0.00284 0.01565
Br12 0.00072 -0.00009 0.00055
Br13 0.00164 0.00045 0.00001
Br14 0.00098 -0.00010 -0.00106
Br15 -0.00249 -0.00011 0.00013
Br16 -0.00322 0.00277 0.00570
Br17 -0.00090 -0.00004 0.00067
Br18 -0.00108 -0.00034 0.00069
Br19 0.00162 -0.00038 -0.00043
Br20 0.00076 0.00027 -0.00142
Br21 -0.00216 -0.00022 0.00004
Br22 -0.00174 -0.00153 0.00302
Sm1 -0.00013 -0.00029 -0.00035
Sm2 0.00054 0.00036 0.00035
Sm3 0.00072 -0.00027 0.00016
Sm4 -0.00006 0.00022 -0.00026
Sm5 -0.03100 0.02251 -0.01053
Sm6 -0.02622 -0.02365 -0.00819
Sm7 -0.00038 -0.00016 0.00099
Sm8 -0.00004 -0.00017 0.00094
Au1 -0.00023 0.00039 -0.00122
Au2 0.00061 -0.00068 -0.00232
Au3 0.00048 0.00045 -0.00001
Au4 -0.00098 -0.00175 -0.00282
Au5 -0.00197 0.00077 -0.00124
Au6 -0.00067 -0.00015 0.00029

Br11 moved by -0.00015 0.01500 0.00002
Br1 0.00081 0.00008 -0.00023
Br2 0.00120 0.00035 -0.00078
Br3 -0.00047 -0.00061 -0.00284
Br4 -0.00387 0.00358 -0.00623
Br5 0.00023 -0.00231 0.00007
Br6 -0.00068 0.00053 -0.00039
Br7 -0.00077 -0.00013 0.00060
Br8 0.00156 0.00324 0.00005
Br9 0.00122 0.00046 -0.00010
Br10 -0.00165 0.00740 -0.00005
Br11 -0.00295 -0.06591 -0.00302
Br12 0.00097 0.00034 0.00088
Br13 0.00197 0.00049 -0.00009
Br14 0.00090 -0.00007 -0.00077
Br15 -0.00248 -0.00016 0.00029
Br16 -0.00590 0.00358 0.00781
Br17 -0.00084 0.00011 0.00084
Br18 -0.00100 -0.00042 0.00089
Br19 0.00286 0.00056 0.00010
Br20 0.00075 0.00019 -0.00115
Br21 -0.00212 -0.00019 0.00015
Br22 0.00263 0.00305 -0.00348
Sm1 -0.00035 0.00181 -0.00031
Sm2 0.00052 0.00049 -0.00022
Sm3 0.00053 -0.00044 -0.00081
Sm4 -0.00054 -0.00208 0.00015
Sm5 -0.01317 0.01828 -0.00521
Sm6 0.01976 0.02266 0.00305
Sm7 -0.00125 -0.00036 0.00033
Sm8 0.00078 0.00003 0.00131
Au1 0.00152 0.00043 0.00104
Au2 0.00119 -0.00125 -0.00055
Au3 -0.00184 0.00380 0.00343
Au4 0.00154 0.00192 0.00502
Au5 -0.00083 0.00033 -0.00046
Au6 -0.00023 0.00021 0.00069

Br11 moved by 0.00015 -0.01500 -0.00002
Br1 0.00095 0.00005 -0.00108
Br2 0.00089 0.00032 -0.00074
Br3 0.00331 0.00043 0.00338
Br4 0.00097 -0.00341 0.00556
Br5 0.00102 0.00216 0.00015
Br6 -0.00052 -0.00037 0.00017
Br7 -0.00107 0.00109 -0.00132
Br8 0.00027 -0.00422 0.00069
Br9 0.00151 0.00141 -0.00006
Br10 -0.00111 -0.00911 0.00021
Br11 0.00334 0.06654 0.00244
Br12 0.00114 -0.00069 0.00047
Br13 0.00232 -0.00004 -0.00012
Br14 0.00099 -0.00012 -0.00100
Br15 -0.00249 -0.00005 0.00008
Br16 0.00431 -0.00408 -0.00504
Br17 -0.00093 -0.00025 0.00047
Br18 -0.00109 -0.00025 0.00063
Br19 0.00211 -0.00035 -0.00046
Br20 0.00077 0.00034 -0.00151
Br21 -0.00216 -0.00026 0.00007
Br22 -0.00457 -0.00289 0.00532
Sm1 -0.00055 -0.00265 0.00031
Sm2 0.00039 0.00035 0.00025
Sm3 0.00076 -0.00023 0.00043
Sm4 -0.00074 0.00275 0.00024
Sm5 0.01201 -0.01766 0.00413
Sm6 -0.02047 -0.02376 -0.00540
Sm7 0.00066 0.00024 0.00172
Sm8 -0.00065 0.00022 -0.00063
Au1 -0.00126 0.00091 -0.00245
Au2 0.00076 -0.00014 0.00008
Au3 0.00216 -0.00265 -0.00344
Au4 -0.00184 -0.00325 -0.00371
Au5 -0.00113 0.00106 0.00094
Au6 -0.00002 -0.00145 -0.00075

Br11 moved by 0.00059 0.00172 0.01489
Br1 0.00104 -0.00001 0.00022
Br2 0.00120 0.00042 0.00004
Br3 0.00175 -0.00011 0.00004
Br4 0.00037 -0.00412 0.00568
Br5 0.00024 -0.00029 -0.00148
Br6 -0.00047 0.00015 0.00057
Br7 -0.00066 -0.00007 0.00175
Br8 0.00203 -0.00014 -0.00227
Br9 0.00144 0.00081 -0.00001
Br10 -0.00185 0.00008 -0.00084
Br11 -0.02009 -0.01036 -0.04055
Br12 0.00119 0.00008 0.00073
Br13 0.00205 0.00025 -0.00021
Br14 0.00082 -0.00008 -0.00018
Br15 -0.00242 -0.00018 0.00058
Br16 -0.00680 0.00548 0.00738
Br17 -0.00065 -0.00008 0.00148
Br18 -0.00084 -0.00030 0.00123
Br19 0.00288 0.00054 0.00021
Br20 0.00069 0.00013 -0.00064
Br21 -0.00208 -0.00019 0.00042
Br22 -0.00461 -0.00380 0.00397
Sm1 0.00016 -0.00008 -0.00106
Sm2 0.00032 0.00040 -0.00176
Sm3 0.00043 -0.00039 -0.00232
Sm4 0.00041 0.00005 0.00050
Sm5 0.01050 -0.00846 0.00897
Sm6 0.01233 0.01281 0.00789
Sm7 -0.00241 -0.00060 0.00014
Sm8 -0.00094 0.00027 -0.00054
Au1 0.00015 0.00071 -0.00102
Au2 0.00193 -0.00099 0.00094
Au3 -0.00123 0.00399 0.00227
Au4 0.00426 0.00378 0.00723
Au5 -0.00113 0.00027 -0.00020
Au6 -0.00002 0.00002 0.00084

Br11 moved by -0.00059 -0.00172 -0.01489
Br1 0.00073 0.00014 -0.00152
Br2 0.00090 0.00026 -0.00155
Br3 0.00114 -0.00005 0.00056
Br4 -0.00329 0.00444 -0.00642
Br5 0.00101 0.00014 0.00167
Br6 -0.00075 0.00000 -0.00078
Br7 -0.00119 0.00104 -0.00249
Br8 -0.00018 -0.00082 0.00297
Br9 0.00127 0.00106 -0.00014
Br10 -0.00087 -0.00195 0.00098
Br11 0.01831 0.01076 0.03921
Br12 0.00092 -0.00044 0.00063
Br13 0.00224 0.00019 -0.00001
Br14 0.00107 -0.00010 -0.00159
Br15 -0.00255 -0.00002 -0.00021
Br16 0.00513 -0.00585 -0.00458
Br17 -0.00112 -0.00005 -0.00017
Br18 -0.00125 -0.00037 0.00028
Br19 0.00211 -0.00032 -0.00056
Br20 0.00082 0.00039 -0.00201
Br21 -0.00220 -0.00025 -0.00020
Br22 0.00265 0.00391 -0.00215
Sm1 -0.00107 -0.00076 0.00105
Sm2 0.00058 0.00044 0.00178
Sm3 0.00086 -0.00028 0.00193
Sm4 -0.00169 0.00061 -0.00009
Sm5 -0.01064 0.00825 -0.00953
Sm6 -0.01182 -0.01280 -0.00978
Sm7 0.00186 0.00049 0.00188
Sm8 0.00108 -0.00004 0.00120
Au1 0.00015 0.00064 -0.00034
Au2 -0.00001 -0.00040 -0.00143
Au3 0.00153 -0.00286 -0.00224
Au4 -0.00468 -0.00527 -0.00611
Au5 -0.00081 0.00113 0.00069
Au6 -0.00023 -0.00128 -0.00092

Br13 moved by 0.01500 -0.00026 0.00005
Br1 0.00075 0.00012 0.00139
Br2 0.00859 0.00038 0.01123
Br3 0.00146 -0.00008 0.00021
Br4 -0.00138 0.00009 -0.00021
Br5 0.00185 0.00211 -0.00301
Br6 -0.00060 0.00009 0.00011
Br7 -0.00086 0.00047 -0.00023
Br8 0.00265 -0.00303 -0.00314
Br9 0.00134 0.00089 -0.00001
Br10 -0.00054 -0.00056 0.00064
Br11 -0.00055 0.00000 -0.00078
Br12 0.00107 -0.00016 0.00074
Br13 -0.07820 -0.00142 -0.02186
Br14 0.00114 0.00011 -0.00061
Br15 -0.00240 -0.00017 0.00025
Br16 0.00055 -0.00024 -0.00147
Br17 0.00103 0.00111 -0.00019
Br18 0.00011 -0.00104 0.00052
Br19 -0.00028 -0.00018 -0.00098
Br20 0.00096 0.00006 -0.00110
Br21 -0.00208 -0.00016 0.00016
Br22 0.01170 0.00006 -0.00081
Sm1 0.02826 0.01931 0.00915
Sm2 -0.00138 0.00054 0.00065
Sm3 0.00017 -0.00048 0.00027
Sm4 0.02734 -0.01794 0.00892
Sm5 -0.00067 -0.00007 0.00013
Sm6 0.00013 0.00006 -0.00042
Sm7 -0.00031 -0.00002 0.00059
Sm8 0.00001 0.00010 0.00002
Au1 0.00017 0.00065 -0.00066
Au2 0.00097 -0.00071 -0.00012
Au3 0.00019 0.00067 -0.00020
Au4 -0.00013 -0.00067 0.00064
Au5 -0.00097 0.00066 0.00023
Au6 -0.00010 -0.00056 -0.00006

Br13 moved by -0.01500 0.00026 -0.00005
Br1 0.00100 0.00001 -0.00268
Br2 -0.00648 0.00029 -0.01256
Br3 0.00142 -0.00008 0.00038
Br4 -0.00151 0.00007 -0.00038
Br5 -0.00067 -0.00226 0.00322
Br6 -0.00061 0.00007 -0.00032
Br7 -0.00098 0.00049 -0.00048
Br8 -0.00083 0.00204 0.00383
Br9 0.00139 0.00097 -0.00015
Br10 -0.00220 -0.00132 -0.00051
Br11 -0.00157 0.00035 -0.00059
Br12 0.00104 -0.00019 0.00062
Br13 0.08074 0.00191 0.02077
Br14 0.00075 -0.00030 -0.00115
Br15 -0.00257 -0.00003 0.00012
Br16 -0.00205 -0.00029 0.00411
Br17 -0.00284 -0.00127 0.00153
Br18 -0.00223 0.00039 0.00101
Br19 0.00526 0.00039 0.00060
Br20 0.00056 0.00046 -0.00155
Br21 -0.00221 -0.00028 0.00006
Br22 -0.01355 0.00014 0.00252
Sm1 -0.02833 -0.01901 -0.00882
Sm2 0.00230 0.00030 -0.00063
Sm3 0.00110 -0.00019 -0.00068
Sm4 -0.02768 0.01744 -0.00815
Sm5 0.00056 -0.00017 -0.00082
Sm6 0.00048 0.00005 -0.00161
Sm7 -0.00027 -0.00009 0.00145
Sm8 0.00013 0.00014 0.00065
Au1 0.00012 0.00070 -0.00072
Au2 0.00097 -0.00069 -0.00036
Au3 0.00007 0.00057 0.00025
Au4 -0.00015 -0.00069 0.00074
Au5 -0.00098 0.00074 0.00026
Au6 -0.00016 -0.00067 0.00001

Br13 moved by -0.00015 0.01500 0.00002
Br1 0.00085 0.00348 -0.00058
Br2 0.00092 -0.00433 -0.00097
Br3 0.00145 0.00009 0.00031
Br4 -0.00143 0.00012 -0.00026
Br5 0.00514 0.00365 -0.00641
Br6 -0.00059 0.00009 -0.00006
Br7 -0.00091 0.00045 -0.00036
Br8 -0.00393 0.00340 0.00657
Br9 0.00130 0.00092 -0.00012
Br10 -0.00083 -0.00049 0.00058
Br11 -0.00128 0.00044 -0.00067
Br12 0.00105 -0.00014 0.00071
Br13 -0.00067 -0.04868 -0.00100
Br14 0.00085 -0.00015 -0.00103
Br15 -0.00257 -0.00008 -0.00013
Br16 -0.00058 0.00558 0.00109
Br17 -0.00100 0.00015 -0.00151
Br18 -0.00039 -0.00028 0.00255
Br19 0.00238 0.01089 -0.00016
Br20 0.00086 0.00024 -0.00122
Br21 -0.00208 -0.00021 0.00044
Br22 -0.00118 -0.00291 0.00081
Sm1 0.01337 0.01510 0.00644
Sm2 0.00055 0.00164 0.00000
Sm3 0.00065 -0.00168 -0.00017
Sm4 -0.01194 0.01278 -0.00492
Sm5 -0.00001 -0.00225 -0.00035
Sm6 0.00027 0.00195 -0.00109
Sm7 -0.00033 0.00021 0.00107
Sm8 0.00002 -0.00011 0.00035
Au1 0.00007 0.00063 -0.00082
Au2 0.00119 -0.00063 -0.00005
Au3 0.00018 0.00072 -0.00004
Au4 -0.00023 -0.00069 0.00074
Au5 -0.00094 0.00068 0.00031
Au6 -0.00020 -0.00060 -0.00002

Br13 moved by 0.00015 -0.01500 -0.00002
Br1 0.00092 -0.00335 -0.00072
Br2 0.00105 0.00500 -0.00065
Br3 0.00144 -0.00025 0.00028
Br4 -0.00146 0.00004 -0.00032
Br5 -0.00387 -0.00379 0.00652
Br6 -0.00062 0.00008 -0.00016
Br7 -0.00093 0.00051 -0.00035
Br8 0.00584 -0.00440 -0.00596
Br9 0.00142 0.00094 -0.00003
Br10 -0.00189 -0.00138 -0.00043
Br11 -0.00082 -0.00009 -0.00069
Br12 0.00106 -0.00021 0.00065
Br13 0.00281 0.04906 0.00043
Br14 0.00104 -0.00005 -0.00073
Br15 -0.00240 -0.00012 0.00050
Br16 -0.00092 -0.00611 0.00154
Br17 -0.00075 -0.00027 0.00286
Br18 -0.00168 -0.00040 -0.00100
Br19 0.00264 -0.01068 -0.00021
Br20 0.00066 0.00029 -0.00144
Br21 -0.00220 -0.00024 -0.00021
Br22 -0.00074 0.00310 0.00095
Sm1 -0.01322 -0.01493 -0.00612
Sm2 0.00037 -0.00079 0.00004
Sm3 0.00064 0.00100 -0.00023
Sm4 0.01165 -0.01305 0.00560
Sm5 -0.00013 0.00202 -0.00032
Sm6 0.00031 -0.00184 -0.00098
Sm7 -0.00025 -0.00032 0.00097
Sm8 0.00011 0.00034 0.00032
Au1 0.00022 0.00072 -0.00056
Au2 0.00076 -0.00076 -0.00043
Au3 0.00008 0.00052 0.00008
Au4 -0.00006 -0.00067 0.00064
Au5 -0.00101 0.00072 0.00017
Au6 -0.00006 -0.00064 -0.00002

Br13 moved by 0.00059 0.00172 0.01489
Br1 0.00093 0.00047 -0.00101
Br2 0.01837 -0.00028 0.01567
Br3 0.00142 -0.00008 0.00077
Br4 -0.00148 0.00004 0.00011
Br5 -0.00352 -0.00442 0.00428
Br6 -0.00076 0.00009 0.00077
Br7 -0.00097 0.00045 0.00039
Br8 -0.00444 0.00471 0.00543
Br9 0.00135 0.00086 0.00024
Br10 -0.00084 -0.00042 0.00071
Br11 -0.00117 0.00021 -0.00078
Br12 0.00113 -0.00013 0.00098
Br13 -0.02260 -0.00639 -0.04026
Br14 0.00090 0.00033 -0.00015
Br15 -0.00243 -0.00042 0.00016
Br16 0.00067 0.00055 -0.00112
Br17 -0.00199 -0.00086 0.00060
Br18 -0.00153 0.00016 0.00094
Br19 0.00156 0.00139 -0.00067
Br20 0.00071 -0.00022 -0.00058
Br21 -0.00207 0.00011 0.00021
Br22 -0.00144 -0.00036 -0.00007
Sm1 0.01050 0.00874 0.01027
Sm2 -0.00196 0.00059 -0.00172
Sm3 0.00057 -0.00051 -0.00067
Sm4 0.00695 -0.00464 0.00913
Sm5 0.00107 -0.00044 -0.00042
Sm6 0.00097 0.00028 -0.00174
Sm7 -0.00020 -0.00010 -0.00048
Sm8 0.00016 0.00014 -0.00103
Au1 0.00015 0.00071 -0.00078
Au2 0.00094 -0.00072 -0.00009
Au3 0.00013 0.00071 -0.00018
Au4 -0.00011 -0.00072 0.00071
Au5 -0.00093 0.00065 0.00053
Au6 -0.00002 -0.00048 -0.00015

Br13 moved by -0.00059 -0.00172 -0.01489
Br1 0.00085 -0.00033 -0.00032
Br2 -0.01580 0.00093 -0.01674
Br3 0.00147 -0.00008 -0.00018
Br4 -0.00141 0.00012 -0.00070
Br5 0.00481 0.00436 -0.00414
Br6 -0.00045 0.00007 -0.00099
Br7 -0.00087 0.00051 -0.00112
Br8 0.00642 -0.00581 -0.00483
Br9 0.00137 0.00101 -0.00040
Br10 -0.00192 -0.00147 -0.00059
Br11 -0.00094 0.00014 -0.00058
Br12 0.00098 -0.00022 0.00037
Br13 0.02628 0.00675 0.04005
Br14 0.00100 -0.00052 -0.00162
Br15 -0.00254 0.00020 0.00021
Br16 -0.00219 -0.00106 0.00380
Br17 0.00019 0.00071 0.00069
Br18 -0.00059 -0.00082 0.00057
Br19 0.00342 -0.00117 0.00031
Br20 0.00081 0.00074 -0.00208
Br21 -0.00221 -0.00055 0.00001
Br22 -0.00051 0.00055 0.00187
Sm1 -0.01128 -0.00943 -0.01041
Sm2 0.00283 0.00025 0.00176
Sm3 0.00072 -0.00016 0.00031
Sm4 -0.00829 0.00532 -0.00888
Sm5 -0.00121 0.00021 -0.00027
Sm6 -0.00039 -0.00018 -0.00032
Sm7 -0.00037 -0.00001 0.00254
Sm8 -0.00003 0.00010 0.00172
Au1 0.00014 0.00064 -0.00060
Au2 0.00101 -0.00068 -0.00039
Au3 0.00014 0.00053 0.00023
Au4 -0.00018 -0.00063 0.00067
Au5 -0.00102 0.00075 -0.00005
Au6 -0.00024 -0.00076 0.00011

Br14 moved by 0.01500 -0.00026 0.00005
Br1 0.00054 -0.00274 0.00299
Br2 0.00047 0.00297 0.00268
Br3 0.00119 -0.00005 -0.00003
Br4 -0.00171 0.00019 0.00017
Br5 0.00063 -0.00009 -0.00032
Br6 0.00200 -0.00412 0.00548
Br7 0.00164 0.00526 0.00511
Br8 0.00094 -0.00047 0.00009
Br9 0.00291 -0.00266 -0.00462
Br10 -0.00131 -0.00084 -0.00007
Br11 -0.00109 0.00013 -0.00080
Br12 0.00191 0.00335 -0.00331
Br13 0.00234 0.00013 -0.00016
Br14 -0.06970 0.00175 0.00677
Br15 -0.00109 -0.00045 0.00155
Br16 -0.00087 -0.00021 0.00098
Br17 -0.00203 -0.00027 -0.00152
Br18 -0.00012 -0.00022 -0.00259
Br19 0.00271 0.00021 -0.00020
Br20 -0.00062 0.00005 -0.00016
Br21 0.01052 -0.00026 -0.00089
Br22 -0.00106 0.00005 0.00056
Sm1 0.00001 -0.00047 0.00055
Sm2 0.02342 -0.01608 -0.01231
Sm3 0.02116 0.01493 -0.01094
Sm4 0.00017 0.00039 0.00055
Sm5 0.00015 -0.00010 0.00024
Sm6 0.00034 0.00004 -0.00035
Sm7 0.00413 0.00004 0.01146
Sm8 0.00288 -0.00004 -0.00024
Au1 0.00015 0.00071 -0.00055
Au2 0.00094 -0.00075 -0.00033
Au3 0.00007 0.00057 0.00017
Au4 -0.00043 -0.00070 0.00028
Au5 -0.00105 0.00080 -0.00044
Au6 -0.00013 -0.00104 0.00020

Br14 moved by -0.01500 0.00026 -0.00005
Br1 0.00125 0.00288 -0.00432
Br2 0.00164 -0.00230 -0.00421
Br3 0.00170 -0.00011 0.00062
Br4 -0.00118 -0.00003 -0.00075
Br5 0.00058 -0.00007 0.00053
Br6 -0.00317 0.00421 -0.00564
Br7 -0.00346 -0.00423 -0.00578
Br8 0.00091 -0.00049 0.00062
Br9 -0.00019 0.00459 0.00455
Br10 -0.00141 -0.00102 0.00023
Br11 -0.00102 0.00022 -0.00056
Br12 0.00021 -0.00375 0.00473
Br13 0.00195 0.00032 -0.00006
Br14 0.07068 -0.00184 -0.00764
Br15 -0.00389 0.00024 -0.00118
Br16 -0.00064 -0.00032 0.00167
Br17 0.00025 0.00013 0.00280
Br18 -0.00197 -0.00045 0.00408
Br19 0.00226 -0.00001 -0.00018
Br20 0.00214 0.00048 -0.00249
Br21 -0.01473 -0.00017 0.00103
Br22 -0.00082 0.00014 0.00120
Sm1 -0.00091 -0.00037 -0.00055
Sm2 -0.02197 0.01605 0.01182
Sm3 -0.01948 -0.01486 0.01014
Sm4 -0.00145 0.00028 -0.00014
Sm5 -0.00029 -0.00013 -0.00090
Sm6 0.00024 0.00007 -0.00168
Sm7 -0.00488 -0.00016 -0.00949
Sm8 -0.00278 0.00029 0.00092
Au1 0.00014 0.00064 -0.00084
Au2 0.00100 -0.00065 -0.00017
Au3 0.00019 0.00067 -0.00012
Au4 0.00014 -0.00065 0.00110
Au5 -0.00089 0.00060 0.00091
Au6 -0.00013 -0.00020 -0.00025

Br14 moved by -0.00015 0.01500 0.00002
Br1 -0.00099 0.00480 -0.00838
Br2 0.00292 0.00511 0.00729
Br3 0.00143 -0.00001 0.00027
Br4 -0.00146 0.00046 -0.00023
Br5 0.00059 -0.00007 0.00008
Br6 -0.00484 0.00440 -0.00653
Br7 0.00436 0.00585 0.00666
Br8 0.00093 -0.00052 0.00039
Br9 -0.00096 0.00393 0.00458
Br10 -0.00142 -0.00096 0.00015
Br11 -0.00104 0.00020 -0.00067
Br12 0.00271 0.00277 -0.00354
Br13 0.00234 0.00018 0.00032
Br14 0.00152 -0.06367 -0.00296
Br15 -0.00261 0.00556 0.00019
Br16 -0.00074 -0.00018 0.00143
Br17 -0.00088 0.00316 0.00069
Br18 -0.00099 -0.00239 0.00076
Br19 0.00228 0.00005 -0.00060
Br20 0.00069 0.00694 -0.00135
Br21 -0.00237 -0.00323 0.00003
Br22 -0.00098 0.00018 0.00081
Sm1 -0.00047 0.00094 -0.00001
Sm2 -0.01253 0.01321 0.00812
Sm3 0.01313 0.01280 -0.00796
Sm4 -0.00064 -0.00143 0.00017
Sm5 -0.00001 -0.00012 -0.00035
Sm6 0.00030 0.00016 -0.00107
Sm7 -0.00028 0.00440 0.00126
Sm8 0.00026 -0.00268 0.00040
Au1 0.00004 0.00067 -0.00032
Au2 0.00090 -0.00084 -0.00055
Au3 0.00011 0.00061 -0.00005
Au4 -0.00030 -0.00075 0.00028
Au5 -0.00091 0.00065 0.00081
Au6 -0.00010 -0.00017 -0.00013

Br14 moved by 0.00015 -0.01500 -0.00002
Br1 0.00272 -0.00461 0.00693
Br2 -0.00087 -0.00448 -0.00895
Br3 0.00145 -0.00015 0.00032
Br4 -0.00143 -0.00030 -0.00035
Br5 0.00062 -0.00009 0.00012
Br6 0.00371 -0.00425 0.00640
Br7 -0.00610 -0.00486 -0.00727
Br8 0.00091 -0.00044 0.00031
Br9 0.00362 -0.00203 -0.00465
Br10 -0.00130 -0.00090 0.00000
Br11 -0.00106 0.00015 -0.00069
Br12 -0.00065 -0.00314 0.00497
Br13 0.00194 0.00027 -0.00054
Br14 -0.00131 0.06346 0.00226
Br15 -0.00234 -0.00577 0.00021
Br16 -0.00077 -0.00034 0.00121
Br17 -0.00091 -0.00329 0.00059
Br18 -0.00111 0.00172 0.00075
Br19 0.00269 0.00015 0.00022
Br20 0.00085 -0.00646 -0.00130
Br21 -0.00193 0.00278 0.00022
Br22 -0.00090 0.00001 0.00094
Sm1 -0.00043 -0.00178 0.00000
Sm2 0.01429 -0.01309 -0.00865
Sm3 -0.01102 -0.01272 0.00703
Sm4 -0.00064 0.00210 0.00024
Sm5 -0.00012 -0.00011 -0.00031
Sm6 0.00027 -0.00005 -0.00095
Sm7 -0.00031 -0.00450 0.00075
Sm8 -0.00011 0.00292 0.00026
Au1 0.00025 0.00068 -0.00107
Au2 0.00104 -0.00056 0.00006
Au3 0.00015 0.00062 0.00010
Au4 0.00002 -0.00060 0.00109
Au5 -0.00104 0.00075 -0.00034
Au6 -0.00016 -0.00106 0.00009

Br14 moved by 0.00059 0.00172 0.01489
Br1 0.00312 -0.00630 0.00711
Br2 0.00383 0.00840 0.00977
Br3 0.00141 0.00007 0.00072
Br4 -0.00144 -0.00011 0.00016
Br5 0.00033 -0.00004 0.00191
Br6 0.00362 -0.00452 0.00168
Br7 0.00504 0.00714 0.00308
Br8 0.00073 -0.00057 0.00230
Br9 -0.00150 0.00534 0.00425
Br10 -0.00139 -0.00108 0.00066
Br11 -0.00087 0.00029 0.00000
Br12 -0.00095 -0.00412 0.00370
Br13 0.00244 0.00007 0.00068
Br14 0.00540 -0.00964 -0.08525
Br15 -0.00522 0.00063 -0.00197
Br16 -0.00115 -0.00023 0.00266
Br17 -0.00045 0.00032 0.00123
Br18 -0.00488 -0.00068 0.00797
Br19 0.00267 0.00022 0.00049
Br20 0.00187 0.00113 -0.00308
Br21 -0.00333 -0.00066 -0.00082
Br22 -0.00128 0.00003 0.00223
Sm1 -0.00108 -0.00022 -0.00313
Sm2 -0.00794 0.00564 0.01216
Sm3 -0.00394 -0.00218 0.00973
Sm4 -0.00014 0.00002 -0.00333
Sm5 -0.00006 -0.00016 -0.00306
Sm6 0.00028 0.00001 -0.00387
Sm7 0.00443 0.00046 0.02705
Sm8 0.00008 -0.00002 0.00126
Au1 -0.00048 0.00024 0.00043
Au2 0.00123 -0.00005 0.00094
Au3 0.00040 0.00085 -0.00035
Au4 0.00031 -0.00034 0.00124
Au5 -0.00079 0.00021 0.00133
Au6 -0.00025 -0.00014 0.00012

Br14 moved by -0.00059 -0.00172 -0.01489
Br1 -0.00141 0.00660 -0.00853
Br2 -0.00183 -0.00801 -0.01155
Br3 0.00148 -0.00022 -0.00014
Br4 -0.00144 0.00027 -0.00075
Br5 0.00088 -0.00012 -0.00168
Br6 -0.00477 0.00463 -0.00190
Br7 -0.00676 -0.00606 -0.00375
Br8 0.00111 -0.00039 -0.00157
Br9 0.00414 -0.00335 -0.00430
Br10 -0.00133 -0.00079 -0.00050
Br11 -0.00123 0.00006 -0.00136
Br12 0.00301 0.00369 -0.00229
Br13 0.00185 0.00038 -0.00089
Br14 -0.00404 0.00968 0.08162
Br15 0.00026 -0.00087 0.00234
Br16 -0.00037 -0.00029 0.00001
Br17 -0.00131 -0.00046 0.00012
Br18 0.00292 0.00002 -0.00665
Br19 0.00231 -0.00002 -0.00086
Br20 -0.00035 -0.00060 0.00040
Br21 -0.00100 0.00022 0.00106
Br22 -0.00061 0.00016 -0.00045
Sm1 0.00018 -0.00063 0.00304
Sm2 0.00911 -0.00513 -0.01219
Sm3 0.00527 0.00164 -0.01007
Sm4 -0.00116 0.00066 0.00368
Sm5 -0.00008 -0.00008 0.00236
Sm6 0.00029 0.00010 0.00180
Sm7 -0.00475 -0.00057 -0.02285
Sm8 0.00004 0.00025 -0.00053
Au1 0.00075 0.00110 -0.00179
Au2 0.00073 -0.00133 -0.00139
Au3 -0.00013 0.00039 0.00039
Au4 -0.00058 -0.00100 0.00016
Au5 -0.00116 0.00118 -0.00083
Au6 -0.00002 -0.00109 -0.00016

Br15 moved by 0.01500 -0.00026 0.00005
Br1 0.00220 -0.00077 -0.00101
Br2 0.00313 0.00161 -0.00171
Br3 0.00150 -0.00008 0.00035
Br4 -0.00146 0.00008 -0.00029
Br5 0.00065 -0.00007 0.00027
Br6 0.00073 -0.00192 -0.00333
Br7 0.00048 0.00269 -0.00362
Br8 0.00094 -0.00049 0.00052
Br9 0.00168 0.00056 0.00011
Br10 -0.00138 -0.00096 0.00012
Br11 -0.00104 0.00018 -0.00062
Br12 0.00194 0.00021 0.00099
Br13 0.00222 0.00014 -0.00005
Br14 0.00236 -0.00031 -0.00368
Br15 -0.08331 -0.00012 -0.02056
Br16 -0.00054 -0.00005 0.00158
Br17 0.00680 0.00011 0.01259
Br18 -0.00113 -0.00042 0.00269
Br19 0.00255 0.00018 -0.00014
Br20 0.01333 0.00045 -0.00308
Br21 -0.00491 -0.00056 -0.00070
Br22 -0.00073 -0.00011 0.00108
Sm1 -0.00090 -0.00056 0.00050
Sm2 0.02918 -0.01780 0.00853
Sm3 0.02867 0.01755 0.00809
Sm4 -0.00250 0.00043 0.00086
Sm5 -0.00009 -0.00015 -0.00068
Sm6 0.00023 0.00006 -0.00139
Sm7 -0.00066 -0.00012 0.00179
Sm8 -0.00025 0.00022 0.00079
Au1 0.00016 0.00069 -0.00074
Au2 0.00100 -0.00075 -0.00024
Au3 0.00019 0.00065 -0.00001
Au4 -0.00010 -0.00066 0.00069
Au5 -0.00092 0.00065 0.00037
Au6 -0.00002 -0.00056 -0.00008

Br15 moved by -0.01500 0.00026 -0.00005
Br1 -0.00040 0.00089 -0.00032
Br2 -0.00099 -0.00091 0.00016
Br3 0.00138 -0.00008 0.00024
Br4 -0.00142 0.00008 -0.00030
Br5 0.00056 -0.00009 -0.00005
Br6 -0.00191 0.00210 0.00313
Br7 -0.00229 -0.00174 0.00291
Br8 0.00090 -0.00047 0.00019
Br9 0.00105 0.00129 -0.00025
Br10 -0.00134 -0.00091 0.00003
Br11 -0.00106 0.00017 -0.00074
Br12 0.00019 -0.00055 0.00038
Br13 0.00206 0.00030 -0.00017
Br14 -0.00048 0.00012 0.00193
Br15 0.08023 -0.00019 0.02179
Br16 -0.00097 -0.00047 0.00107
Br17 -0.00858 -0.00025 -0.01146
Br18 -0.00095 -0.00025 -0.00120
Br19 0.00242 0.00004 -0.00024
Br20 -0.01190 0.00007 0.00047
Br21 0.00063 0.00012 0.00093
Br22 -0.00116 0.00030 0.00069
Sm1 0.00000 -0.00028 -0.00050
Sm2 -0.02928 0.01988 -0.00889
Sm3 -0.02827 -0.01937 -0.00883
Sm4 0.00120 0.00024 -0.00047
Sm5 -0.00005 -0.00008 0.00000
Sm6 0.00035 0.00004 -0.00065
Sm7 0.00006 0.00001 0.00026
Sm8 0.00035 0.00002 -0.00011
Au1 0.00012 0.00066 -0.00064
Au2 0.00094 -0.00064 -0.00025
Au3 0.00007 0.00058 0.00005
Au4 -0.00018 -0.00069 0.00069
Au5 -0.00103 0.00075 0.00012
Au6 -0.00024 -0.00067 0.00003

Br15 moved by -0.00015 0.01500 0.00002
Br1 0.00140 0.00023 0.00125
Br2 0.00098 0.00059 -0.00302
Br3 0.00143 -0.00014 0.00029
Br4 -0.00145 0.00001 -0.00032
Br5 0.00058 -0.00009 0.00004
Br6 -0.00468 0.00332 0.00597
Br7 0.00361 0.00424 -0.00663
Br8 0.00091 -0.00045 0.00039
Br9 0.00117 0.00146 -0.00033
Br10 -0.00127 -0.00091 0.00014
Br11 -0.00105 0.00012 -0.00075
Br12 0.00155 0.00028 0.00104
Br13 0.00207 0.00024 -0.00043
Br14 0.00068 0.00557 -0.00074
Br15 -0.00143 -0.04842 0.00136
Br16 -0.00085 -0.00031 0.00120
Br17 -0.00076 -0.00477 0.00069
Br18 -0.00112 0.00311 0.00074
Br19 0.00256 0.00014 0.00014
Br20 0.00039 -0.00302 -0.00126
Br21 -0.00224 0.01057 0.00016
Br22 -0.00084 0.00004 0.00100
Sm1 -0.00042 -0.00182 0.00001
Sm2 -0.01306 0.01513 -0.00597
Sm3 0.01254 0.01338 0.00501
Sm4 -0.00059 0.00155 0.00011
Sm5 -0.00003 0.00019 -0.00037
Sm6 0.00029 -0.00026 -0.00103
Sm7 -0.00031 -0.00200 0.00103
Sm8 0.00001 0.00197 0.00039
Au1 0.00031 0.00071 -0.00076
Au2 0.00093 -0.00066 -0.00035
Au3 0.00019 0.00059 0.00003
Au4 -0.00002 -0.00057 0.00090
Au5 -0.00121 0.00068 0.00001
Au6 -0.00027 -0.00070 0.00003

Br15 moved by 0.00015 -0.01500 -0.00002
Br1 0.00035 -0.00009 -0.00260
Br2 0.00110 0.00007 0.00147
Br3 0.00145 -0.00002 0.00030
Br4 -0.00143 0.00015 -0.00026
Br5 0.00063 -0.00007 0.00018
Br6 0.00341 -0.00313 -0.00609
Br7 -0.00552 -0.00331 0.00601
Br8 0.00093 -0.00051 0.00033
Br9 0.00156 0.00041 0.00018
Br10 -0.00145 -0.00096 0.00001
Br11 -0.00105 0.00023 -0.00060
Br12 0.00056 -0.00063 0.00032
Br13 0.00221 0.00020 0.00020
Br14 0.00120 -0.00576 -0.00100
Br15 -0.00139 0.04822 -0.00065
Br16 -0.00066 -0.00020 0.00146
Br17 -0.00089 0.00463 0.00073
Br18 -0.00098 -0.00378 0.00076
Br19 0.00241 0.00008 -0.00052
Br20 0.00117 0.00354 -0.00139
Br21 -0.00209 -0.01101 0.00005
Br22 -0.00105 0.00014 0.00076
Sm1 -0.00048 0.00098 -0.00002
Sm2 0.01291 -0.01333 0.00568
Sm3 -0.01227 -0.01501 -0.00570
Sm4 -0.00072 -0.00088 0.00028
Sm5 -0.00010 -0.00042 -0.00031
Sm6 0.00029 0.00037 -0.00101
Sm7 -0.00026 0.00189 0.00100
Sm8 0.00013 -0.00173 0.00030
Au1 -0.00002 0.00064 -0.00062
Au2 0.00101 -0.00074 -0.00013
Au3 0.00007 0.00065 0.00002
Au4 -0.00027 -0.00078 0.00048
Au5 -0.00074 0.00072 0.00046
Au6 0.00001 -0.00054 -0.00007

Br15 moved by 0.00059 0.00172 0.01489
Br1 0.00032 0.00062 -0.00043
Br2 -0.00014 -0.00048 -0.00076
Br3 0.00136 -0.00008 0.00054
Br4 -0.00147 0.00005 -0.00019
Br5 0.00051 -0.00005 0.00094
Br6 -0.00531 0.00461 0.00512
Br7 -0.00506 -0.00398 0.00344
Br8 0.00077 -0.00052 0.00120
Br9 0.00134 0.00071 0.00017
Br10 -0.00133 -0.00105 0.00043
Br11 -0.00099 0.00027 -0.00030
Br12 0.00141 0.00018 0.00109
Br13 0.00219 -0.00009 -0.00013
Br14 0.00234 0.00055 -0.00320
Br15 -0.02638 -0.00478 -0.03935
Br16 -0.00080 0.00015 0.00204
Br17 0.01605 -0.00048 0.01664
Br18 -0.00101 0.00006 0.00042
Br19 0.00255 0.00044 -0.00009
Br20 0.00004 -0.00011 -0.00224
Br21 -0.00305 0.00103 -0.00038
Br22 -0.00094 -0.00032 0.00163
Sm1 -0.00054 -0.00057 -0.00050
Sm2 0.00817 -0.00479 0.00860
Sm3 0.01100 0.00796 0.00967
Sm4 -0.00303 0.00043 -0.00155
Sm5 0.00005 0.00004 -0.00165
Sm6 0.00040 -0.00013 -0.00249
Sm7 0.00076 -0.00025 0.00166
Sm8 0.00067 0.00036 -0.00037
Au1 0.00022 0.00067 -0.00062
Au2 0.00102 -0.00073 -0.00003
Au3 0.00019 0.00078 -0.00013
Au4 -0.00018 -0.00068 0.00066
Au5 -0.00109 0.00071 0.00023
Au6 -0.00006 -0.00054 -0.00003

Br15 moved by -0.00059 -0.00172 -0.01489
Br1 0.00148 -0.00049 -0.00087
Br2 0.00226 0.00116 -0.00074
Br3 0.00153 -0.00008 0.00005
Br4 -0.00142 0.00011 -0.00040
Br5 0.00070 -0.00011 -0.00072
Br6 0.00398 -0.00433 -0.00521
Br7 0.00314 0.00485 -0.00409
Br8 0.00107 -0.00045 -0.00048
Br9 0.00139 0.00114 -0.00031
Br10 -0.00139 -0.00082 -0.00027
Br11 -0.00111 0.00008 -0.00105
Br12 0.00072 -0.00052 0.00029
Br13 0.00209 0.00054 -0.00008
Br14 -0.00044 -0.00076 0.00141
Br15 0.02196 0.00467 0.03970
Br16 -0.00072 -0.00067 0.00063
Br17 -0.01830 0.00036 -0.01577
Br18 -0.00109 -0.00074 0.00112
Br19 0.00242 -0.00023 -0.00028
Br20 0.00154 0.00064 -0.00046
Br21 -0.00125 -0.00147 0.00059
Br22 -0.00095 0.00052 0.00014
Sm1 -0.00037 -0.00027 0.00046
Sm2 -0.00720 0.00561 -0.00844
Sm3 -0.00983 -0.00875 -0.00994
Sm4 0.00177 0.00024 0.00193
Sm5 -0.00019 -0.00028 0.00097
Sm6 0.00017 0.00024 0.00044
Sm7 -0.00133 0.00014 0.00040
Sm8 -0.00054 -0.00011 0.00106
Au1 0.00007 0.00068 -0.00076
Au2 0.00092 -0.00067 -0.00045
Au3 0.00007 0.00045 0.00018
Au4 -0.00010 -0.00067 0.00072
Au5 -0.00086 0.00069 0.00025
Au6 -0.00020 -0.00070 -0.00001

Br16 moved by 0.01500 -0.00026 0.00005
Br1 0.00154 0.00008 -0.00357
Br2 -0.00020 0.00039 -0.00316
Br3 0.00121 -0.00010 0.00022
Br4 -0.00150 0.00013 -0.00047
Br5 0.00359 0.00484 0.00594
Br6 -0.00058 0.00006 -0.00046
Br7 -0.00092 0.00052 -0.00082
Br8 0.00507 -0.00704 0.00732
Br9 0.00164 0.00115 -0.00032
Br10 0.00117 0.00386 -0.00555
Br11 0.00139 -0.00498 -0.00632
Br12 0.00105 -0.00018 0.00062
Br13 0.00343 0.00030 0.00125
Br14 0.00083 -0.00008 -0.00127
Br15 -0.00227 -0.00020 0.00015
Br16 -0.07500 0.00153 0.01514
Br17 -0.00143 0.00234 0.00382
Br18 -0.00149 -0.00275 0.00389
Br19 0.01503 -0.00011 -0.00137
Br20 0.00066 0.00026 -0.00173
Br21 -0.00193 -0.00012 0.00005
Br22 -0.00233 -0.00012 0.00205
Sm1 0.02156 0.01559 -0.01254
Sm2 0.00131 0.00035 0.00048
Sm3 0.00113 -0.00024 0.00042
Sm4 0.02149 -0.01536 -0.01173
Sm5 0.00373 0.00007 0.00619
Sm6 0.00259 0.00035 -0.00165
Sm7 -0.00016 0.00001 0.00176
Sm8 0.00012 0.00016 0.00091
Au1 0.00011 0.00064 -0.00090
Au2 0.00085 -0.00079 -0.00064
Au3 -0.00023 0.00017 0.00127
Au4 -0.00002 -0.00075 0.00079
Au5 -0.00094 0.00075 0.00021
Au6 -0.00047 -0.00075 0.00001

Br16 moved by -0.01500 0.00026 -0.00005
Br1 0.00023 0.00005 0.00227
Br2 0.00230 0.00028 0.00167
Br3 0.00167 -0.00006 0.00037
Br4 -0.00139 0.00003 -0.00011
Br5 -0.00241 -0.00506 -0.00578
Br6 -0.00063 0.00010 0.00026
Br7 -0.00092 0.00044 0.00011
Br8 -0.00327 0.00618 -0.00668
Br9 0.00109 0.00072 0.00017
Br10 -0.00387 -0.00566 0.00561
Br11 -0.00349 0.00525 0.00486
Br12 0.00106 -0.00017 0.00074
Br13 0.00086 0.00014 -0.00147
Br14 0.00106 -0.00011 -0.00049
Br15 -0.00270 -0.00001 0.00023
Br16 0.07443 -0.00210 -0.01322
Br17 -0.00036 -0.00247 -0.00251
Br18 -0.00062 0.00208 -0.00236
Br19 -0.01018 0.00031 0.00108
Br20 0.00086 0.00026 -0.00093
Br21 -0.00235 -0.00032 0.00017
Br22 0.00043 0.00031 -0.00030
Sm1 -0.02288 -0.01722 0.01301
Sm2 -0.00041 0.00049 -0.00047
Sm3 0.00017 -0.00043 -0.00082
Sm4 -0.02324 0.01686 0.01262
Sm5 -0.00375 -0.00031 -0.00695
Sm6 -0.00197 -0.00023 -0.00041
Sm7 -0.00041 -0.00011 0.00027
Sm8 0.00002 0.00007 -0.00025
Au1 0.00017 0.00071 -0.00048
Au2 0.00110 -0.00061 0.00017
Au3 0.00049 0.00106 -0.00120
Au4 -0.00026 -0.00060 0.00059
Au5 -0.00100 0.00065 0.00028
Au6 0.00021 -0.00049 -0.00006

Br16 moved by -0.00015 0.01500 0.00002
Br1 0.00093 -0.00217 -0.00085
Br2 0.00096 0.00411 -0.00081
Br3 0.00144 -0.00020 0.00032
Br4 -0.00144 0.00002 -0.00028
Br5 0.00557 0.00549 0.00758
Br6 -0.00060 0.00005 -0.00019
Br7 -0.00091 0.00053 -0.00037
Br8 -0.00605 0.00660 -0.00791
Br9 0.00159 0.00111 -0.00022
Br10 0.00193 0.00324 -0.00551
Br11 -0.00403 0.00402 0.00473
Br12 0.00104 -0.00025 0.00056
Br13 0.00224 0.00606 -0.00001
Br14 0.00100 -0.00001 -0.00085
Br15 -0.00227 -0.00016 0.00060
Br16 0.00155 -0.06855 0.00246
Br17 0.00077 0.00408 0.00773
Br18 -0.00280 0.00370 -0.00615
Br19 0.00250 -0.00317 -0.00019
Br20 0.00076 0.00035 -0.00151
Br21 -0.00234 -0.00025 -0.00036
Br22 -0.00104 0.00677 0.00097
Sm1 0.01281 0.01316 -0.00918
Sm2 0.00048 -0.00145 0.00016
Sm3 0.00067 0.00111 -0.00002
Sm4 -0.01450 0.01506 0.00902
Sm5 0.00012 0.00369 -0.00080
Sm6 0.00026 -0.00257 -0.00132
Sm7 -0.00048 -0.00023 0.00123
Sm8 0.00002 0.00023 0.00035
Au1 0.00033 0.00098 -0.00025
Au2 0.00095 -0.00078 -0.00064
Au3 -0.00030 0.00005 0.00091
Au4 0.00004 -0.00063 0.00037
Au5 -0.00095 0.00069 0.00036
Au6 -0.00022 -0.00070 0.00009

Br16 moved by 0.00015 -0.01500 -0.00002
Br1 0.00085 0.00231 -0.00045
Br2 0.00116 -0.00344 -0.00067
Br3 0.00144 0.00004 0.00028
Br4 -0.00145 0.00014 -0.00029
Br5 -0.00446 -0.00568 -0.00748
Br6 -0.00061 0.00011 -0.00001
Br7 -0.00093 0.00043 -0.00034
Br8 0.00776 -0.00752 0.00849
Br9 0.00113 0.00076 0.00006
Br10 -0.00459 -0.00507 0.00557
Br11 0.00198 -0.00368 -0.00617
Br12 0.00107 -0.00010 0.00080
Br13 0.00203 -0.00562 -0.00023
Br14 0.00089 -0.00018 -0.00090
Br15 -0.00269 -0.00005 -0.00022
Br16 -0.00125 0.06802 -0.00072
Br17 -0.00250 -0.00418 -0.00631
Br18 0.00075 -0.00440 0.00777
Br19 0.00249 0.00338 -0.00021
Br20 0.00075 0.00017 -0.00114
Br21 -0.00194 -0.00020 0.00058
Br22 -0.00087 -0.00662 0.00079
Sm1 -0.01458 -0.01478 0.00977
Sm2 0.00041 0.00229 -0.00015
Sm3 0.00061 -0.00178 -0.00038
Sm4 0.01234 -0.01360 -0.00802
Sm5 -0.00027 -0.00392 0.00001
Sm6 0.00031 0.00267 -0.00071
Sm7 -0.00010 0.00012 0.00079
Sm8 0.00012 0.00000 0.00031
Au1 -0.00005 0.00037 -0.00112
Au2 0.00099 -0.00062 0.00017
Au3 0.00057 0.00118 -0.00087
Au4 -0.00032 -0.00072 0.00101
Au5 -0.00099 0.00071 0.00012
Au6 -0.00004 -0.00053 -0.00014

Br16 moved by 0.00059 0.00172 0.01489
Br1 -0.00268 -0.00014 0.00613
Br2 0.00144 0.00072 -0.00027
Br3 0.00184 0.00002 0.00078
Br4 -0.00205 -0.00009 0.00087
Br5 0.00635 0.00698 0.00418
Br6 -0.00086 0.00011 0.00161
Br7 -0.00115 0.00040 0.00123
Br8 0.00679 -0.00766 0.00294
Br9 0.00115 0.00061 0.00059
Br10 -0.00483 -0.00584 0.00480
Br11 -0.00547 0.00666 0.00507
Br12 0.00114 -0.00001 0.00132
Br13 -0.00056 0.00067 -0.00236
Br14 0.00060 0.00002 0.00042
Br15 -0.00221 -0.00024 0.00094
Br16 0.01092 -0.00636 -0.05891
Br17 0.00158 0.00696 0.00981
Br18 0.00116 -0.00640 0.00834
Br19 0.00126 -0.00024 -0.00107
Br20 0.00035 0.00008 -0.00005
Br21 -0.00194 -0.00011 0.00077
Br22 0.00015 0.00085 -0.00083
Sm1 -0.00726 -0.00465 0.01177
Sm2 0.00096 0.00031 -0.00328
Sm3 0.00002 -0.00026 -0.00338
Sm4 -0.00999 0.00727 0.01372
Sm5 0.00171 0.00001 -0.00084
Sm6 0.00054 -0.00049 -0.00002
Sm7 -0.00014 -0.00017 -0.00185
Sm8 0.00015 0.00020 -0.00213
Au1 0.00020 0.00070 -0.00068
Au2 0.00139 -0.00045 0.00018
Au3 0.00043 0.00093 -0.00084
Au4 -0.00008 -0.00083 0.00059
Au5 -0.00106 0.00055 0.00067
Au6 0.00014 -0.00013 -0.00023

Br16 moved by -0.00059 -0.00172 -0.01489
Br1 0.00433 0.00027 -0.00725
Br2 0.00065 -0.00004 -0.00128
Br3 0.00104 -0.00019 -0.00021
Br4 -0.00082 0.00025 -0.00148
Br5 -0.00526 -0.00726 -0.00402
Br6 -0.00034 0.00005 -0.00184
Br7 -0.00069 0.00056 -0.00196
Br8 -0.00501 0.00677 -0.00222
Br9 0.00158 0.00126 -0.00075
Br10 0.00217 0.00406 -0.00471
Br11 0.00349 -0.00647 -0.00656
Br12 0.00097 -0.00034 0.00003
Br13 0.00484 -0.00020 0.00214
Br14 0.00129 -0.00021 -0.00220
Br15 -0.00277 0.00003 -0.00057
Br16 -0.01199 0.00564 0.06216
Br17 -0.00326 -0.00687 -0.00828
Br18 -0.00320 0.00558 -0.00672
Br19 0.00376 0.00044 0.00067
Br20 0.00117 0.00044 -0.00263
Br21 -0.00235 -0.00033 -0.00057
Br22 -0.00205 -0.00066 0.00262
Sm1 0.00627 0.00364 -0.01187
Sm2 -0.00005 0.00052 0.00335
Sm3 0.00127 -0.00040 0.00305
Sm4 0.00841 -0.00623 -0.01328
Sm5 -0.00198 -0.00023 -0.00062
Sm6 0.00004 0.00060 -0.00206
Sm7 -0.00044 0.00006 0.00391
Sm8 -0.00001 0.00004 0.00284
Au1 0.00008 0.00065 -0.00070
Au2 0.00054 -0.00096 -0.00067
Au3 -0.00017 0.00031 0.00090
Au4 -0.00021 -0.00052 0.00079
Au5 -0.00088 0.00086 -0.00020
Au6 -0.00041 -0.00110 0.00018

Sm1 moved by 0.01500 -0.00026 0.00005
Br1 0.00719 -0.00188 -0.00062
Br2 0.00710 0.00119 0.00026
Br3 0.00159 -0.00014 0.00017
Br4 -0.00140 0.00010 -0.00032
Br5 0.00504 -0.00018 0.00127
Br6 -0.00046 0.00010 -0.00055
Br7 -0.00078 0.00045 -0.00080
Br8 0.00443 -0.00059 -0.00013
Br9 0.00118 0.00087 -0.00029
Br10 -0.00157 -0.00098 0.00100
Br11 -0.00138 0.00023 -0.00006
Br12 0.00097 -0.00011 0.00054
Br13 0.02992 0.01302 0.00792
Br14 0.00142 -0.00013 -0.00155
Br15 -0.00294 -0.00006 0.00011
Br16 0.02163 0.01378 -0.00803
Br17 0.00027 0.00007 0.00046
Br18 0.00888 -0.00025 -0.00114
Br19 0.03131 -0.01229 0.00784
Br20 0.00163 0.00033 -0.00086
Br21 -0.00397 -0.00017 -0.00224
Br22 0.02208 -0.01370 -0.00732
Sm1 -0.09830 0.00130 0.00399
Sm2 -0.00136 -0.00513 0.00336
Sm3 -0.00163 0.00512 0.00317
Sm4 -0.02741 -0.00119 0.00140
Sm5 -0.00172 -0.00083 -0.00390
Sm6 -0.00149 0.00074 -0.00652
Sm7 -0.00036 0.00021 0.00176
Sm8 -0.00012 -0.00014 0.00069
Au1 0.00027 0.00075 -0.00057
Au2 0.00139 -0.00072 0.00000
Au3 0.00007 0.00080 -0.00013
Au4 -0.00037 -0.00073 0.00080
Au5 -0.00097 0.00079 0.00029
Au6 -0.00017 -0.00064 0.00003

Sm1 moved by -0.01500 0.00026 -0.00005
Br1 -0.00536 0.00203 -0.00069
Br2 -0.00497 -0.00054 -0.00178
Br3 0.00129 -0.00002 0.00042
Br4 -0.00148 0.00006 -0.00027
Br5 -0.00378 0.00002 -0.00105
Br6 -0.00075 0.00007 0.00034
Br7 -0.00105 0.00050 0.00009
Br8 -0.00259 -0.00037 0.00090
Br9 0.00154 0.00100 0.00014
Br10 -0.00115 -0.00088 -0.00085
Br11 -0.00071 0.00012 -0.00129
Br12 0.00114 -0.00023 0.00082
Br13 -0.02647 -0.01363 -0.00847
Br14 0.00048 -0.00006 -0.00022
Br15 -0.00205 -0.00015 0.00026
Br16 -0.02268 -0.01352 0.01029
Br17 -0.00201 -0.00020 0.00083
Br18 -0.01002 -0.00043 0.00305
Br19 -0.02735 0.01365 -0.00856
Br20 -0.00009 0.00019 -0.00177
Br21 -0.00031 -0.00027 0.00246
Br22 -0.02337 0.01303 0.00866
Sm1 0.09710 -0.00215 -0.00314
Sm2 0.00221 0.00589 -0.00329
Sm3 0.00286 -0.00572 -0.00351
Sm4 0.02615 0.00186 -0.00085
Sm5 0.00157 0.00058 0.00320
Sm6 0.00205 -0.00061 0.00444
Sm7 -0.00022 -0.00032 0.00027
Sm8 0.00025 0.00037 -0.00004
Au1 0.00001 0.00060 -0.00081
Au2 0.00055 -0.00068 -0.00046
Au3 0.00020 0.00043 0.00018
Au4 0.00009 -0.00062 0.00058
Au5 -0.00098 0.00061 0.00020
Au6 -0.00010 -0.00059 -0.00008

Sm1 moved by -0.00015 0.01500 0.00002
Br1 -0.00393 0.01251 0.01120
Br2 0.00563 0.01163 -0.01152
Br3 0.00152 0.00017 -0.00012
Br4 -0.00160 0.00002 -0.00023
Br5 0.00062 0.00434 -0.00035
Br6 -0.00071 0.00008 -0.00024
Br7 -0.00078 0.00038 -0.00021
Br8 0.00105 -0.00400 0.00038
Br9 0.00123 0.00082 0.00011
Br10 -0.00155 -0.00245 -0.00019
Br11 -0.00114 0.00240 -0.00058
Br12 0.00111 -0.00010 0.00065
Br13 0.02077 0.01478 0.00628
Br14 0.00091 0.00127 -0.00084
Br15 -0.00264 -0.00151 0.00020
Br16 0.01606 0.01414 -0.00529
Br17 -0.00092 -0.00404 0.00075
Br18 -0.00096 0.00611 0.00090
Br19 -0.01687 0.01477 -0.00654
Br20 0.00065 -0.00161 -0.00121
Br21 -0.00197 0.00099 0.00018
Br22 -0.01667 0.01284 0.00532
Sm1 0.00003 -0.14211 -0.00010
Sm2 -0.00502 -0.00014 -0.00374
Sm3 0.00618 -0.00029 0.00329
Sm4 -0.00122 0.05910 0.00073
Sm5 -0.00099 -0.00030 -0.00718
Sm6 0.00113 -0.00007 0.00809
Sm7 -0.00024 0.00012 0.00092
Sm8 0.00006 0.00002 0.00042
Au1 0.00003 0.00055 -0.00082
Au2 0.00104 -0.00048 -0.00046
Au3 0.00039 0.00061 -0.00031
Au4 -0.00001 -0.00058 0.00046
Au5 -0.00103 0.00049 0.00006
Au6 -0.00016 -0.00049 0.00000

Sm1 moved by 0.00015 -0.01500 -0.00002
Br1 0.00565 -0.01164 -0.01172
Br2 -0.00356 -0.01171 0.01078
Br3 0.00137 -0.00032 0.00070
Br4 -0.00128 0.00014 -0.00036
Br5 0.00063 -0.00451 0.00042
Br6 -0.00050 0.00008 0.00003
Br7 -0.00106 0.00058 -0.00051
Br8 0.00079 0.00304 0.00039
Br9 0.00149 0.00104 -0.00027
Br10 -0.00117 0.00058 0.00035
Br11 -0.00096 -0.00205 -0.00074
Br12 0.00099 -0.00024 0.00071
Br13 -0.01749 -0.01537 -0.00684
Br14 0.00097 -0.00146 -0.00095
Br15 -0.00233 0.00130 0.00016
Br16 -0.01680 -0.01384 0.00744
Br17 -0.00087 0.00391 0.00053
Br18 -0.00103 -0.00678 0.00072
Br19 0.02084 -0.01357 0.00586
Br20 0.00087 0.00213 -0.00143
Br21 -0.00229 -0.00144 0.00008
Br22 0.01554 -0.01342 -0.00399
Sm1 -0.00051 0.14123 0.00015
Sm2 0.00596 0.00104 0.00376
Sm3 -0.00486 -0.00044 -0.00368
Sm4 -0.00009 -0.05839 -0.00031
Sm5 0.00082 0.00002 0.00645
Sm6 -0.00059 0.00021 -0.01019
Sm7 -0.00034 -0.00022 0.00113
Sm8 0.00007 0.00020 0.00025
Au1 0.00026 0.00080 -0.00057
Au2 0.00092 -0.00092 0.00000
Au3 -0.00012 0.00063 0.00035
Au4 -0.00027 -0.00078 0.00092
Au5 -0.00092 0.00091 0.00043
Au6 -0.00010 -0.00074 -0.00005

Sm1 moved by 0.00059 0.00172 0.01489
Br1 -0.00220 0.01251 0.02559
Br2 -0.00059 -0.00890 0.02202
Br3 0.00181 0.00062 -0.00190
Br4 -0.00122 0.00021 -0.00177
Br5 0.00832 0.00011 0.00196
Br6 0.00017 -0.00001 -0.00437
Br7 -0.00024 0.00058 -0.00456
Br8 0.00077 -0.00066 0.00117
Br9 0.00115 0.00136 -0.00191
Br10 -0.00102 -0.00097 0.00024
Br11 -0.00075 0.00013 -0.00168
Br12 0.00072 -0.00040 -0.00106
Br13 0.01438 0.00870 0.01026
Br14 0.00152 0.00006 -0.00401
Br15 -0.00202 -0.00025 -0.00031
Br16 -0.01079 -0.00754 0.01366
Br17 -0.00284 -0.00058 0.00384
Br18 0.00170 0.00052 0.00249
Br19 0.01002 -0.00447 0.00831
Br20 0.00127 0.00021 -0.00464
Br21 -0.00154 -0.00009 -0.00173
Br22 -0.01360 0.00907 0.01274
Sm1 -0.00072 -0.01668 -0.09014
Sm2 0.00296 -0.00358 0.00708
Sm3 0.00459 0.00361 0.00797
Sm4 -0.00066 0.00696 -0.02487
Sm5 -0.00435 -0.00609 0.00425
Sm6 -0.00400 0.00633 0.00545
Sm7 -0.00084 0.00120 0.00888
Sm8 -0.00075 -0.00090 0.00727
Au1 -0.00006 0.00042 -0.00128
Au2 0.00111 -0.00038 0.00070
Au3 0.00001 0.00021 -0.00001
Au4 -0.00054 -0.00058 0.00050
Au5 -0.00109 0.00071 -0.00084
Au6 -0.00068 -0.00147 0.00069

Sm1 moved by -0.00059 -0.00172 -0.01489
Br1 0.00393 -0.01120 -0.02571
Br2 0.00269 0.00880 -0.02285
Br3 0.00107 -0.00078 0.00248
Br4 -0.00167 -0.00005 0.00118
Br5 -0.00730 -0.00029 -0.00295
Br6 -0.00138 0.00017 0.00416
Br7 -0.00160 0.00037 0.00384
Br8 0.00108 -0.00029 -0.00048
Br9 0.00158 0.00051 0.00175
Br10 -0.00171 -0.00089 -0.00013
Br11 -0.00136 0.00021 0.00032
Br12 0.00138 0.00005 0.00242
Br13 -0.01029 -0.00847 -0.01042
Br14 0.00037 -0.00025 0.00225
Br15 -0.00294 0.00003 0.00069
Br16 0.00940 0.00722 -0.01099
Br17 0.00105 0.00044 -0.00253
Br18 -0.00352 -0.00118 -0.00082
Br19 -0.00503 0.00473 -0.00860
Br20 0.00025 0.00031 0.00201
Br21 -0.00271 -0.00035 0.00197
Br22 0.01204 -0.00925 -0.01107
Sm1 -0.00060 0.01580 0.08934
Sm2 -0.00205 0.00440 -0.00707
Sm3 -0.00327 -0.00426 -0.00836
Sm4 -0.00068 -0.00630 0.02513
Sm5 0.00427 0.00593 -0.00492
Sm6 0.00464 -0.00631 -0.00748
Sm7 0.00026 -0.00131 -0.00683
Sm8 0.00089 0.00114 -0.00660
Au1 0.00035 0.00093 -0.00009
Au2 0.00083 -0.00102 -0.00118
Au3 0.00024 0.00101 0.00008
Au4 0.00026 -0.00077 0.00087
Au5 -0.00086 0.00069 0.00133
Au6 0.00042 0.00024 -0.00073

Sm3 moved by 0.01500 -0.00026 0.00005
Br1 0.01102 -0.00003 -0.00270
Br2 0.00216 0.00040 -0.00085
Br3 0.00145 -0.00013 0.00025
Br4 -0.00130 0.00011 -0.00040
Br5 0.00072 -0.00010 -0.00040
Br6 0.00246 0.00035 -0.00078
Br7 0.00359 0.00036 0.00214
Br8 0.00106 -0.00047 -0.00007
Br9 0.00155 0.00076 0.00026
Br10 -0.00144 -0.00090 -0.00005
Br11 -0.00114 0.00006 -0.00089
Br12 0.00045 -0.00004 0.00175
Br13 0.00169 0.00025 -0.00017
Br14 0.02098 0.01158 -0.00749
Br15 0.02632 0.01287 0.00816
Br16 -0.00028 -0.00025 0.00067
Br17 0.00494 0.00144 0.00125
Br18 0.00504 -0.00221 0.00098
Br19 0.00065 0.00014 -0.00255
Br20 0.02290 -0.01272 -0.00980
Br21 0.02594 -0.01254 0.00834
Br22 -0.00015 0.00014 0.00134
Sm1 -0.00267 0.00504 0.00334
Sm2 -0.02636 -0.00142 0.00102
Sm3 -0.09376 0.00227 0.00020
Sm4 -0.00242 -0.00507 0.00367
Sm5 -0.00015 -0.00012 0.00035
Sm6 0.00018 0.00008 -0.00074
Sm7 -0.00201 -0.00119 -0.00369
Sm8 -0.00163 0.00112 -0.00335
Au1 0.00006 0.00064 -0.00061
Au2 0.00094 -0.00060 -0.00032
Au3 0.00011 0.00059 0.00009
Au4 0.00003 -0.00061 0.00081
Au5 -0.00078 0.00069 0.00038
Au6 -0.00016 -0.00050 -0.00013

Sm3 moved by -0.01500 0.00026 -0.00005
Br1 -0.01025 0.00016 0.00097
Br2 -0.00010 0.00027 -0.00065
Br3 0.00143 -0.00003 0.00034
Br4 -0.00158 0.00006 -0.00019
Br5 0.00049 -0.00006 0.00061
Br6 -0.00366 -0.00019 0.00052
Br7 -0.00551 0.00060 -0.00292
Br8 0.00078 -0.00049 0.00079
Br9 0.00117 0.00111 -0.00042
Br10 -0.00128 -0.00097 0.00021
Br11 -0.00097 0.00029 -0.00047
Br12 0.00165 -0.00031 -0.00039
Br13 0.00261 0.00020 -0.00005
Br14 -0.01953 -0.01249 0.00605
Br15 -0.03041 -0.01203 -0.00748
Br16 -0.00125 -0.00027 0.00200
Br17 -0.00676 -0.00157 0.00007
Br18 -0.00718 0.00153 0.00054
Br19 0.00432 0.00007 0.00217
Br20 -0.02191 0.01407 0.00755
Br21 -0.02929 0.01101 -0.00778
Br22 -0.00177 0.00005 0.00040
Sm1 0.00182 -0.00596 -0.00341
Sm2 0.02722 0.00226 -0.00113
Sm3 0.09536 -0.00299 -0.00130
Sm4 0.00119 0.00582 -0.00333
Sm5 0.00001 -0.00012 -0.00102
Sm6 0.00040 0.00003 -0.00128
Sm7 0.00144 0.00110 0.00576
Sm8 0.00179 -0.00090 0.00406
Au1 0.00022 0.00071 -0.00077
Au2 0.00100 -0.00080 -0.00016
Au3 0.00014 0.00064 -0.00004
Au4 -0.00032 -0.00074 0.00056
Au5 -0.00116 0.00071 0.00010
Au6 -0.00011 -0.00074 0.00009

Sm3 moved by -0.00015 0.01500 0.00002
Br1 0.00068 0.00649 -0.00088
Br2 0.00097 -0.00361 -0.00077
Br3 0.00162 0.00000 0.00023
Br4 -0.00154 0.00016 0.00018
Br5 0.00071 -0.00012 0.00023
Br6 -0.00068 -0.00296 -0.00010
Br7 -0.00105 0.00545 -0.00001
Br8 0.00079 -0.00043 0.00018
Br9 0.00153 0.00216 0.00007
Br10 -0.00124 -0.00081 -0.00008
Br11 -0.00112 0.00007 -0.00072
Br12 0.00112 -0.00259 0.00066
Br13 0.00198 -0.00112 -0.00012
Br14 0.01550 0.01229 -0.00461
Br15 0.01642 0.01465 0.00629
Br16 -0.00063 0.00119 0.00124
Br17 0.00373 0.01300 -0.01142
Br18 -0.00589 0.01178 0.01258
Br19 0.00261 0.00132 -0.00024
Br20 -0.01575 0.01499 0.00481
Br21 -0.01938 0.01216 -0.00561
Br22 -0.00093 -0.00167 0.00075
Sm1 0.00496 -0.00032 0.00370
Sm2 0.00022 0.05919 -0.00015
Sm3 0.00160 -0.14052 -0.00184
Sm4 -0.00608 -0.00031 -0.00318
Sm5 -0.00006 0.00000 -0.00042
Sm6 0.00019 -0.00017 -0.00082
Sm7 -0.00117 -0.00004 -0.00800
Sm8 0.00106 -0.00021 0.00699
Au1 0.00000 0.00059 -0.00045
Au2 0.00101 -0.00052 -0.00006
Au3 0.00018 0.00046 0.00002
Au4 0.00008 -0.00037 0.00080
Au5 -0.00104 0.00043 0.00045
Au6 -0.00040 -0.00060 0.00028

Sm3 moved by 0.00015 -0.01500 -0.00002
Br1 0.00100 -0.00636 -0.00053
Br2 0.00115 0.00428 -0.00071
Br3 0.00126 -0.00016 0.00035
Br4 -0.00135 0.00001 -0.00076
Br5 0.00050 -0.00004 -0.00001
Br6 -0.00052 0.00312 -0.00017
Br7 -0.00083 -0.00449 -0.00058
Br8 0.00106 -0.00054 0.00053
Br9 0.00119 -0.00029 -0.00026
Br10 -0.00148 -0.00105 0.00023
Br11 -0.00099 0.00028 -0.00064
Br12 0.00097 0.00224 0.00070
Br13 0.00230 0.00156 -0.00009
Br14 -0.01433 -0.01327 0.00326
Br15 -0.02041 -0.01387 -0.00561
Br16 -0.00087 -0.00171 0.00144
Br17 -0.00546 -0.01239 0.01193
Br18 0.00385 -0.01321 -0.01188
Br19 0.00234 -0.00112 -0.00018
Br20 0.01650 -0.01363 -0.00699
Br21 0.01604 -0.01356 0.00613
Br22 -0.00097 0.00186 0.00100
Sm1 -0.00591 -0.00046 -0.00373
Sm2 0.00072 -0.05831 0.00014
Sm3 -0.00074 0.13976 0.00153
Sm4 0.00476 0.00092 0.00358
Sm5 -0.00007 -0.00024 -0.00026
Sm6 0.00039 0.00029 -0.00122
Sm7 0.00062 -0.00002 0.01010
Sm8 -0.00088 0.00040 -0.00626
Au1 0.00028 0.00076 -0.00093
Au2 0.00093 -0.00088 -0.00042
Au3 0.00008 0.00078 0.00002
Au4 -0.00037 -0.00099 0.00057
Au5 -0.00090 0.00097 0.00002
Au6 0.00014 -0.00064 -0.00031

Sm3 moved by 0.00059 0.00172 0.01489
Br1 0.00385 0.00076 0.00115
Br2 -0.00093 -0.00014 0.00230
Br3 0.00172 -0.00013 -0.00125
Br4 -0.00106 -0.00052 -0.00258
Br5 0.00134 -0.00024 -0.00439
Br6 -0.00058 -0.00047 0.00032
Br7 0.00729 0.00211 0.01343
Br8 0.00151 -0.00019 -0.00383
Br9 0.00190 0.00171 -0.00102
Br10 -0.00109 -0.00027 -0.00165
Br11 -0.00142 -0.00046 -0.00273
Br12 0.00149 -0.00049 0.00103
Br13 0.00258 0.00011 -0.00063
Br14 -0.00718 -0.00576 0.00958
Br15 0.00933 0.00751 0.01000
Br16 -0.00009 0.00009 -0.00198
Br17 -0.00288 -0.00844 0.02326
Br18 -0.00399 0.01115 0.02629
Br19 0.00307 0.00017 -0.00206
Br20 -0.01236 0.00989 0.01207
Br21 0.00528 -0.00440 0.00898
Br22 -0.00056 -0.00013 -0.00265
Sm1 0.00342 0.00328 0.00818
Sm2 0.00058 0.00770 -0.02501
Sm3 -0.00179 -0.01792 -0.09952
Sm4 0.00205 -0.00328 0.00771
Sm5 -0.00073 0.00001 0.00663
Sm6 -0.00049 -0.00004 0.00679
Sm7 -0.00475 -0.00617 0.00542
Sm8 -0.00454 0.00605 0.00643
Au1 0.00027 0.00090 -0.00127
Au2 0.00080 -0.00053 -0.00149
Au3 -0.00018 -0.00050 0.00091
Au4 0.00035 -0.00046 0.00191
Au5 -0.00137 0.00064 -0.00089
Au6 -0.00083 -0.00159 0.00056

Sm3 moved by -0.00059 -0.00172 -0.01489
Br1 -0.00236 -0.00064 -0.00263
Br2 0.00305 0.00081 -0.00381
Br3 0.00117 -0.00003 0.00184
Br4 -0.00182 0.00069 0.00200
Br5 -0.00013 0.00008 0.00461
Br6 -0.00063 0.00062 -0.00049
Br7 -0.00889 -0.00114 -0.01240
Br8 0.00033 -0.00078 0.00455
Br9 0.00083 0.00016 0.00087
Br10 -0.00164 -0.00160 0.00181
Br11 -0.00069 0.00081 0.00138
Br12 0.00062 0.00015 0.00037
Br13 0.00170 0.00034 0.00041
Br14 0.00900 0.00543 -0.01135
Br15 -0.01413 -0.00755 -0.00970
Br16 -0.00142 -0.00062 0.00463
Br17 0.00110 0.00911 -0.02271
Br18 0.00194 -0.01301 -0.02598
Br19 0.00187 0.00004 0.00166
Br20 0.01352 -0.00894 -0.01461
Br21 -0.00956 0.00389 -0.00884
Br22 -0.00134 0.00032 0.00438
Sm1 -0.00435 -0.00414 -0.00820
Sm2 0.00037 -0.00686 0.02515
Sm3 0.00344 0.01725 0.09943
Sm4 -0.00333 0.00397 -0.00730
Sm5 0.00059 -0.00024 -0.00732
Sm6 0.00107 0.00014 -0.00881
Sm7 0.00411 0.00597 -0.00342
Sm8 0.00462 -0.00574 -0.00575
Au1 0.00001 0.00045 -0.00012
Au2 0.00114 -0.00087 0.00101
Au3 0.00044 0.00174 -0.00086
Au4 -0.00064 -0.00089 -0.00053
Au5 -0.00058 0.00075 0.00137
Au6 0.00057 0.00036 -0.00062

Sm5 moved by 0.01500 -0.00026 0.00005
Br1 0.00110 0.00000 -0.00073
Br2 0.00115 0.00039 -0.00068
Br3 0.03131 -0.00433 0.00830
Br4 0.01802 -0.00204 -0.01238
Br5 0.01887 0.00965 -0.00827
Br6 0.00013 0.00000 0.00115
Br7 -0.00017 0.00067 0.00059
Br8 0.01801 -0.00942 -0.00752
Br9 0.00087 -0.00024 -0.00047
Br10 0.01779 0.00618 0.01113
Br11 0.03004 -0.01303 0.01065
Br12 0.00116 0.00053 -0.00043
Br13 0.00152 0.00031 0.00107
Br14 0.00117 -0.00004 -0.00090
Br15 -0.00251 -0.00008 0.00029
Br16 0.00297 -0.00010 0.00308
Br17 -0.00077 -0.00007 0.00091
Br18 -0.00096 -0.00032 0.00100
Br19 0.00217 0.00001 0.00044
Br20 0.00081 0.00021 -0.00126
Br21 -0.00221 -0.00026 0.00021
Br22 0.00189 0.00036 0.00074
Sm1 -0.00209 -0.00133 -0.00404
Sm2 0.00028 0.00042 -0.00076
Sm3 0.00057 -0.00033 -0.00084
Sm4 -0.00234 0.00131 -0.00453
Sm5 -0.11329 0.00297 -0.00275
Sm6 -0.01930 -0.00380 -0.00122
Sm7 -0.00294 0.00186 0.00228
Sm8 -0.00896 -0.00019 0.00536
Au1 -0.00072 -0.00132 0.00042
Au2 0.00613 0.00680 0.00226
Au3 0.00171 0.00256 -0.00320
Au4 -0.00209 -0.00173 0.00013
Au5 0.00069 0.00379 -0.00035
Au6 -0.00004 0.00058 0.00033

Sm5 moved by -0.01500 0.00026 -0.00005
Br1 0.00066 0.00013 -0.00058
Br2 0.00094 0.00028 -0.00084
Br3 -0.02999 0.00431 -0.00869
Br4 -0.02049 0.00220 0.01112
Br5 -0.01805 -0.01040 0.00887
Br6 -0.00133 0.00014 -0.00139
Br7 -0.00166 0.00030 -0.00131
Br8 -0.01662 0.00904 0.00865
Br9 0.00184 0.00211 0.00032
Br10 -0.01986 -0.00738 -0.01057
Br11 -0.03101 0.01223 -0.01151
Br12 0.00094 -0.00091 0.00180
Br13 0.00276 0.00013 -0.00127
Br14 0.00072 -0.00015 -0.00087
Br15 -0.00247 -0.00014 0.00008
Br16 -0.00454 -0.00043 -0.00029
Br17 -0.00100 -0.00005 0.00040
Br18 -0.00114 -0.00036 0.00051
Br19 0.00278 0.00020 -0.00082
Br20 0.00071 0.00031 -0.00140
Br21 -0.00208 -0.00018 0.00001
Br22 -0.00377 -0.00017 0.00098
Sm1 0.00121 0.00054 0.00405
Sm2 0.00063 0.00042 0.00080
Sm3 0.00072 -0.00034 0.00045
Sm4 0.00107 -0.00068 0.00495
Sm5 0.11345 -0.00276 0.00225
Sm6 0.01982 0.00387 -0.00094
Sm7 0.00237 -0.00200 -0.00022
Sm8 0.00915 0.00044 -0.00470
Au1 0.00102 0.00268 -0.00179
Au2 -0.00420 -0.00834 -0.00287
Au3 -0.00142 -0.00128 0.00322
Au4 0.00179 0.00039 0.00127
Au5 -0.00270 -0.00236 0.00073
Au6 -0.00025 -0.00184 -0.00041

Sm5 moved by -0.00015 0.01500 0.00002
Br1 0.00093 0.00053 -0.00054
Br2 0.00108 -0.00012 -0.00065
Br3 0.00239 0.00096 0.00100
Br4 0.00026 0.00061 -0.00094
Br5 0.01327 0.01384 -0.00805
Br6 -0.00051 0.00056 0.00312
Br7 -0.00079 0.00058 -0.00104
Br8 -0.01302 0.01326 0.00799
Br9 0.00056 0.00016 0.00014
Br10 0.01069 0.00754 0.00948
Br11 -0.02246 0.01765 -0.01019
Br12 0.00134 -0.00026 0.00084
Br13 0.00216 -0.00191 -0.00019
Br14 0.00096 -0.00010 -0.00093
Br15 -0.00252 0.00020 0.00031
Br16 -0.00055 0.00354 0.00100
Br17 -0.00097 0.00013 0.00113
Br18 -0.00094 -0.00028 0.00049
Br19 0.00262 0.00196 -0.00019
Br20 0.00081 0.00038 -0.00127
Br21 -0.00217 -0.00045 0.00015
Br22 -0.00118 -0.00271 0.00107
Sm1 -0.00112 -0.00057 -0.00595
Sm2 0.00020 0.00033 -0.00098
Sm3 0.00065 -0.00021 -0.00006
Sm4 0.00036 0.00002 0.00620
Sm5 0.00200 -0.10984 -0.00334
Sm6 0.00212 0.03742 -0.00053
Sm7 -0.00275 0.00626 0.00139
Sm8 -0.00025 -0.00612 0.00027
Au1 -0.00344 0.00106 -0.00026
Au2 0.00956 0.00919 0.00237
Au3 0.00099 0.00342 -0.00333
Au4 -0.00462 -0.00014 0.00224
Au5 0.00584 0.00444 -0.00005
Au6 -0.00152 -0.00133 -0.00071

Sm5 moved by 0.00015 -0.01500 -0.00002
Br1 0.00083 -0.00040 -0.00077
Br2 0.00101 0.00079 -0.00087
Br3 0.00057 -0.00114 -0.00052
Br4 -0.00330 -0.00040 0.00032
Br5 -0.01273 -0.01474 0.00877
Br6 -0.00071 -0.00039 -0.00331
Br7 -0.00106 0.00038 0.00032
Br8 0.01420 -0.01353 -0.00676
Br9 0.00217 0.00170 -0.00030
Br10 -0.01279 -0.00883 -0.00902
Br11 0.02141 -0.01812 0.00923
Br12 0.00077 -0.00008 0.00051
Br13 0.00212 0.00236 -0.00001
Br14 0.00093 -0.00009 -0.00084
Br15 -0.00246 -0.00041 0.00006
Br16 -0.00101 -0.00407 0.00169
Br17 -0.00081 -0.00026 0.00018
Br18 -0.00115 -0.00039 0.00102
Br19 0.00235 -0.00175 -0.00021
Br20 0.00071 0.00015 -0.00140
Br21 -0.00212 0.00000 0.00006
Br22 -0.00070 0.00290 0.00067
Sm1 0.00024 -0.00025 0.00596
Sm2 0.00070 0.00051 0.00100
Sm3 0.00064 -0.00046 -0.00032
Sm4 -0.00162 0.00063 -0.00577
Sm5 -0.00221 0.11008 0.00162
Sm6 -0.00152 -0.03741 -0.00148
Sm7 0.00214 -0.00638 0.00061
Sm8 0.00040 0.00636 0.00043
Au1 0.00367 0.00028 -0.00109
Au2 -0.00791 -0.01098 -0.00319
Au3 -0.00072 -0.00217 0.00337
Au4 0.00438 -0.00121 -0.00087
Au5 -0.00767 -0.00278 0.00025
Au6 0.00124 0.00010 0.00064

Sm5 moved by 0.00059 0.00172 0.01489
Br1 0.00076 0.00011 -0.00372
Br2 0.00038 0.00029 -0.00303
Br3 0.01856 -0.00364 0.01053
Br4 -0.01879 0.00477 0.01777
Br5 -0.00618 -0.00261 0.01136
Br6 -0.00035 0.00060 -0.00344
Br7 -0.00034 -0.00025 -0.00350
Br8 -0.01021 0.00665 0.01488
Br9 0.00039 0.00000 -0.00071
Br10 0.00585 0.00242 0.01103
Br11 0.00739 -0.00286 0.00801
Br12 0.00052 0.00080 -0.00030
Br13 0.00260 -0.00003 -0.00014
Br14 0.00153 -0.00011 -0.00362
Br15 -0.00283 -0.00010 -0.00109
Br16 0.00600 -0.00015 0.00144
Br17 -0.00158 -0.00077 -0.00242
Br18 -0.00172 0.00038 -0.00232
Br19 0.00295 0.00036 -0.00089
Br20 0.00135 0.00030 -0.00383
Br21 -0.00245 -0.00023 -0.00125
Br22 -0.00143 -0.00016 0.00182
Sm1 -0.00428 -0.00733 0.00464
Sm2 0.00076 0.00049 0.00678
Sm3 0.00129 -0.00040 0.00675
Sm4 -0.00421 0.00691 0.00617
Sm5 -0.00656 -0.01517 -0.08280
Sm6 0.00116 0.00275 -0.01994
Sm7 -0.00001 0.00000 0.00673
Sm8 0.00453 -0.00066 0.01906
Au1 0.00159 -0.00149 -0.00058
Au2 0.00634 0.00856 0.00498
Au3 0.00093 0.00211 -0.00364
Au4 -0.00241 0.00204 0.00187
Au5 -0.00186 -0.00510 0.00311
Au6 0.00034 0.00150 0.00028

Sm5 moved by -0.00059 -0.00172 -0.01489
Br1 0.00101 0.00002 0.00241
Br2 0.00171 0.00038 0.00152
Br3 -0.01624 0.00354 -0.01016
Br4 0.01680 -0.00468 -0.01942
Br5 0.00727 0.00225 -0.01107
Br6 -0.00085 -0.00044 0.00319
Br7 -0.00150 0.00121 0.00278
Br8 0.01170 -0.00717 -0.01394
Br9 0.00233 0.00187 0.00055
Br10 -0.00834 -0.00405 -0.01080
Br11 -0.00947 0.00313 -0.00941
Br12 0.00158 -0.00116 0.00166
Br13 0.00170 0.00048 -0.00003
Br14 0.00036 -0.00008 0.00186
Br15 -0.00215 -0.00011 0.00146
Br16 -0.00739 -0.00037 0.00204
Br17 -0.00019 0.00062 0.00372
Br18 -0.00037 -0.00105 0.00383
Br19 0.00204 -0.00015 0.00052
Br20 0.00016 0.00022 0.00117
Br21 -0.00183 -0.00021 0.00147
Br22 -0.00046 0.00034 -0.00004
Sm1 0.00332 0.00640 -0.00469
Sm2 0.00015 0.00035 -0.00675
Sm3 0.00000 -0.00027 -0.00714
Sm4 0.00287 -0.00615 -0.00578
Sm5 0.00655 0.01470 0.08296
Sm6 -0.00056 -0.00261 0.01800
Sm7 -0.00056 -0.00012 -0.00471
Sm8 -0.00450 0.00093 -0.01880
Au1 -0.00133 0.00284 -0.00078
Au2 -0.00458 -0.01032 -0.00577
Au3 -0.00069 -0.00087 0.00371
Au4 0.00213 -0.00341 -0.00048
Au5 -0.00005 0.00666 -0.00276
Au6 -0.00062 -0.00274 -0.00034

Sm6 moved by 0.01500 -0.00026 0.00005
Br1 0.00097 0.00008 -0.00057
Br2 0.00131 0.00033 -0.00097
Br3 0.00379 -0.00035 0.00029
Br4 0.00138 -0.00045 0.00032
Br5 0.02263 -0.01453 -0.01035
Br6 -0.00029 0.00008 0.00082
Br7 -0.00039 0.00028 0.00091
Br8 0.01907 0.01409 -0.00950
Br9 -0.00022 0.00049 -0.00062
Br10 0.01560 -0.01453 0.00942
Br11 0.02537 0.02068 0.00806
Br12 0.00112 -0.00112 -0.00136
Br13 0.00196 0.00017 0.00058
Br14 0.00100 -0.00008 -0.00090
Br15 -0.00255 -0.00010 0.00030
Br16 0.00151 -0.00022 0.00148
Br17 -0.00081 -0.00010 0.00091
Br18 -0.00097 -0.00031 0.00101
Br19 0.00212 0.00011 0.00089
Br20 0.00088 0.00007 -0.00117
Br21 -0.00217 -0.00027 0.00020
Br22 0.00353 0.00007 0.00540
Sm1 -0.00220 0.00044 -0.00446
Sm2 0.00038 0.00047 -0.00053
Sm3 0.00054 -0.00043 -0.00093
Sm4 -0.00235 -0.00058 -0.00396
Sm5 -0.01956 0.00087 0.00104
Sm6 -0.10278 -0.00493 0.00521
Sm7 -0.00506 -0.00011 0.00247
Sm8 -0.00265 -0.00244 0.00103
Au1 0.01393 0.01031 0.00821
Au2 0.00956 -0.00876 0.00681
Au3 0.01228 -0.00100 -0.00815
Au4 0.00068 0.00609 -0.00752
Au5 -0.00163 -0.00302 -0.00496
Au6 0.00403 -0.00130 0.00060

Sm6 moved by -0.01500 0.00026 -0.00005
Br1 0.00080 0.00005 -0.00075
Br2 0.00077 0.00034 -0.00054
Br3 -0.00092 0.00021 0.00033
Br4 -0.00426 0.00061 -0.00087
Br5 -0.02214 0.01529 0.01098
Br6 -0.00091 0.00008 -0.00109
Br7 -0.00145 0.00069 -0.00163
Br8 -0.01770 -0.01580 0.01055
Br9 0.00292 0.00136 0.00047
Br10 -0.01774 0.01184 -0.00898
Br11 -0.02681 -0.01927 -0.00921
Br12 0.00098 0.00077 0.00272
Br13 0.00231 0.00028 -0.00081
Br14 0.00089 -0.00011 -0.00087
Br15 -0.00242 -0.00011 0.00007
Br16 -0.00303 -0.00030 0.00114
Br17 -0.00096 -0.00005 0.00040
Br18 -0.00113 -0.00035 0.00050
Br19 0.00284 0.00010 -0.00126
Br20 0.00063 0.00045 -0.00149
Br21 -0.00212 -0.00018 0.00002
Br22 -0.00552 0.00011 -0.00365
Sm1 0.00134 -0.00132 0.00447
Sm2 0.00052 0.00037 0.00057
Sm3 0.00075 -0.00024 0.00055
Sm4 0.00110 0.00129 0.00437
Sm5 0.01941 -0.00109 -0.00178
Sm6 0.10336 0.00481 -0.00707
Sm7 0.00452 -0.00001 -0.00047
Sm8 0.00281 0.00272 -0.00038
Au1 -0.01405 -0.00925 -0.01005
Au2 -0.00764 0.00756 -0.00757
Au3 -0.01143 0.00203 0.00781
Au4 -0.00101 -0.00742 0.00880
Au5 -0.00044 0.00444 0.00539
Au6 -0.00430 0.00008 -0.00067

Sm6 moved by -0.00015 0.01500 0.00002
Br1 0.00084 -0.00039 -0.00088
Br2 0.00098 0.00073 -0.00095
Br3 0.00103 0.00225 0.00055
Br4 -0.00189 0.00188 0.00049
Br5 -0.01712 0.01736 0.00919
Br6 -0.00067 -0.00013 -0.00352
Br7 -0.00077 0.00035 0.00039
Br8 0.01605 0.01712 -0.00733
Br9 0.00231 0.00191 0.00010
Br10 -0.01324 0.01310 -0.00817
Br11 0.02279 0.02397 0.00864
Br12 0.00115 -0.00047 0.00017
Br13 0.00218 0.00211 -0.00012
Br14 0.00093 0.00001 -0.00095
Br15 -0.00248 -0.00042 0.00004
Br16 -0.00053 -0.00288 0.00107
Br17 -0.00086 0.00005 -0.00004
Br18 -0.00115 -0.00002 0.00108
Br19 0.00239 -0.00184 -0.00016
Br20 0.00082 0.00009 -0.00144
Br21 -0.00211 0.00004 0.00003
Br22 -0.00083 0.00455 0.00086
Sm1 0.00022 -0.00058 0.00642
Sm2 0.00072 0.00059 0.00127
Sm3 0.00067 -0.00056 -0.00024
Sm4 -0.00174 0.00034 -0.00580
Sm5 -0.00311 0.03730 -0.00197
Sm6 -0.00584 -0.13308 -0.00494
Sm7 -0.00041 -0.00649 0.00139
Sm8 0.00214 0.00649 -0.00040
Au1 0.00993 0.00416 0.00465
Au2 -0.01078 0.00422 -0.00619
Au3 -0.00206 -0.00248 0.00342
Au4 0.00815 0.00276 -0.01211
Au5 -0.00935 0.00879 0.01395
Au6 0.00164 -0.00082 0.00151

Sm6 moved by 0.00015 -0.01500 -0.00002
Br1 0.00093 0.00053 -0.00044
Br2 0.00110 -0.00006 -0.00056
Br3 0.00182 -0.00233 0.00009
Br4 -0.00095 -0.00177 -0.00105
Br5 0.01745 -0.01676 -0.00852
Br6 -0.00054 0.00030 0.00330
Br7 -0.00107 0.00061 -0.00113
Br8 -0.01503 -0.01893 0.00848
Br9 0.00040 -0.00004 -0.00027
Br10 0.01129 -0.01575 0.00856
Br11 -0.02369 -0.02250 -0.00973
Br12 0.00095 0.00011 0.00117
Br13 0.00209 -0.00167 -0.00012
Br14 0.00096 -0.00020 -0.00082
Br15 -0.00249 0.00021 0.00034
Br16 -0.00097 0.00236 0.00157
Br17 -0.00091 -0.00019 0.00135
Br18 -0.00094 -0.00064 0.00043
Br19 0.00258 0.00205 -0.00021
Br20 0.00070 0.00044 -0.00122
Br21 -0.00218 -0.00049 0.00019
Br22 -0.00112 -0.00436 0.00088
Sm1 -0.00110 -0.00031 -0.00640
Sm2 0.00019 0.00025 -0.00124
Sm3 0.00062 -0.00011 -0.00014
Sm4 0.00048 0.00038 0.00624
Sm5 0.00288 -0.03744 0.00112
Sm6 0.00638 0.13296 0.00276
Sm7 -0.00019 0.00639 0.00062
Sm8 -0.00201 -0.00625 0.00110
Au1 -0.00975 -0.00278 -0.00615
Au2 0.01252 -0.00550 0.00538
Au3 0.00239 0.00364 -0.00341
Au4 -0.00837 -0.00420 0.01332
Au5 0.00745 -0.00755 -0.01392
Au6 -0.00186 -0.00040 -0.00155

Sm6 moved by 0.00059 0.00172 0.01489
Br1 0.00021 0.00001 -0.00326
Br2 0.00095 0.00039 -0.00425
Br3 0.00060 0.00273 0.00419
Br4 -0.00082 -0.00166 0.00228
Br5 -0.00973 0.00600 0.01409
Br6 0.00008 -0.00004 -0.00352
Br7 -0.00058 0.00076 -0.00339
Br8 -0.00637 -0.00434 0.01231
Br9 0.00112 0.00116 -0.00094
Br10 0.00189 -0.00421 0.00762
Br11 0.00975 0.00796 0.00874
Br12 0.00108 -0.00094 -0.00027
Br13 0.00274 0.00039 -0.00081
Br14 0.00162 -0.00013 -0.00376
Br15 -0.00286 -0.00015 -0.00128
Br16 -0.00126 -0.00087 0.00240
Br17 -0.00162 0.00079 -0.00300
Br18 -0.00178 -0.00120 -0.00277
Br19 0.00323 -0.00010 0.00047
Br20 0.00152 0.00046 -0.00428
Br21 -0.00256 -0.00015 -0.00140
Br22 0.00972 0.00093 0.02665
Sm1 -0.00579 0.00867 0.00620
Sm2 0.00119 0.00033 0.00799
Sm3 0.00089 -0.00017 0.00756
Sm4 -0.00575 -0.00880 0.00500
Sm5 -0.00125 0.00473 -0.01944
Sm6 0.00197 -0.01893 -0.13218
Sm7 0.00094 -0.00041 0.01032
Sm8 0.00141 0.00113 0.00590
Au1 0.01557 0.01079 0.01095
Au2 0.01103 -0.01175 0.00793
Au3 -0.00499 0.00329 -0.00051
Au4 -0.00961 -0.01415 0.02006
Au5 -0.01228 0.01862 0.02388
Au6 -0.00024 -0.00113 0.00051

Sm6 moved by -0.00059 -0.00172 -0.01489
Br1 0.00156 0.00012 0.00194
Br2 0.00114 0.00028 0.00272
Br3 0.00227 -0.00289 -0.00354
Br4 -0.00203 0.00180 -0.00284
Br5 0.01071 -0.00596 -0.01384
Br6 -0.00128 0.00020 0.00322
Br7 -0.00127 0.00021 0.00260
Br8 0.00813 0.00328 -0.01162
Br9 0.00159 0.00070 0.00077
Br10 -0.00458 0.00231 -0.00751
Br11 -0.01177 -0.00751 -0.01020
Br12 0.00101 0.00058 0.00159
Br13 0.00156 0.00006 0.00059
Br14 0.00028 -0.00006 0.00197
Br15 -0.00212 -0.00006 0.00165
Br16 -0.00025 0.00035 0.00028
Br17 -0.00016 -0.00091 0.00428
Br18 -0.00032 0.00052 0.00426
Br19 0.00176 0.00031 -0.00082
Br20 0.00000 0.00006 0.00160
Br21 -0.00172 -0.00030 0.00161
Br22 -0.01132 -0.00074 -0.02270
Sm1 0.00481 -0.00939 -0.00618
Sm2 -0.00028 0.00051 -0.00792
Sm3 0.00040 -0.00050 -0.00790
Sm4 0.00439 0.00936 -0.00459
Sm5 0.00115 -0.00499 0.01884
Sm6 -0.00129 0.01928 0.13107
Sm7 -0.00151 0.00032 -0.00838
Sm8 -0.00130 -0.00092 -0.00523
Au1 -0.01595 -0.00978 -0.01279
Au2 -0.00933 0.01075 -0.00881
Au3 0.00534 -0.00210 0.00061
Au4 0.00982 0.01335 -0.01962
Au5 0.01063 -0.01816 -0.02453
Au6 -0.00006 -0.00009 -0.00056

Au1 moved by 0.01500 -0.00026 0.00005
Br1 0.00088 0.00014 -0.00067
Br2 0.00105 0.00025 -0.00076
Br3 0.00065 -0.00062 0.00016
Br4 -0.00263 0.00495 -0.00061
Br5 0.00084 0.00020 0.00005
Br6 -0.00043 -0.00033 0.00071
Br7 -0.00090 0.00088 -0.00051
Br8 -0.00045 -0.00085 -0.00045
Br9 0.00280 0.00198 -0.00117
Br10 0.00033 -0.00090 -0.00180
Br11 -0.00066 0.00158 -0.00085
Br12 0.00196 0.00150 0.00491
Br13 0.00217 0.00015 -0.00010
Br14 0.00095 -0.00020 -0.00148
Br15 -0.00246 0.00006 0.00025
Br16 -0.00079 -0.00008 0.00137
Br17 -0.00090 -0.00005 0.00068
Br18 -0.00104 -0.00035 0.00076
Br19 0.00253 0.00023 -0.00025
Br20 0.00089 0.00044 -0.00129
Br21 -0.00213 -0.00031 0.00015
Br22 -0.00124 -0.00007 0.00136
Sm1 -0.00032 -0.00053 -0.00021
Sm2 0.00023 0.00054 -0.00040
Sm3 0.00056 -0.00047 -0.00005
Sm4 -0.00046 0.00056 0.00067
Sm5 -0.00095 -0.00369 0.00164
Sm6 0.01452 0.01015 0.01334
Sm7 0.00062 0.00821 -0.00957
Sm8 -0.00192 -0.00441 -0.00140
Au1 -0.17666 0.02481 0.00940
Au2 0.00178 0.00900 -0.00249
Au3 0.06405 -0.00523 -0.01467
Au4 0.00226 0.00087 0.00003
Au5 0.08183 -0.02685 -0.01519
Au6 0.01305 -0.02155 0.01843

Au1 moved by -0.01500 0.00026 -0.00005
Br1 0.00089 0.00000 -0.00064
Br2 0.00105 0.00042 -0.00075
Br3 0.00230 0.00047 0.00041
Br4 -0.00021 -0.00488 0.00000
Br5 0.00036 -0.00036 0.00015
Br6 -0.00078 0.00049 -0.00096
Br7 -0.00096 0.00007 -0.00021
Br8 0.00230 -0.00008 0.00108
Br9 -0.00008 -0.00006 0.00097
Br10 -0.00309 -0.00100 0.00202
Br11 -0.00144 -0.00122 -0.00050
Br12 0.00021 -0.00183 -0.00352
Br13 0.00211 0.00029 -0.00012
Br14 0.00094 0.00001 -0.00029
Br15 -0.00251 -0.00027 0.00013
Br16 -0.00073 -0.00045 0.00129
Br17 -0.00087 -0.00008 0.00063
Br18 -0.00105 -0.00032 0.00076
Br19 0.00244 -0.00002 -0.00013
Br20 0.00063 0.00008 -0.00137
Br21 -0.00215 -0.00014 0.00007
Br22 -0.00066 0.00026 0.00042
Sm1 -0.00058 -0.00031 0.00018
Sm2 0.00068 0.00030 0.00042
Sm3 0.00073 -0.00019 -0.00034
Sm4 -0.00082 0.00012 -0.00027
Sm5 0.00085 0.00345 -0.00228
Sm6 -0.01342 -0.00968 -0.01474
Sm7 -0.00115 -0.00815 0.01134
Sm8 0.00207 0.00463 0.00205
Au1 0.17627 -0.02386 -0.01044
Au2 -0.00004 -0.01033 0.00199
Au3 -0.06875 0.00723 0.01603
Au4 -0.00246 -0.00216 0.00130
Au5 -0.07847 0.02643 0.01438
Au6 -0.01362 0.02115 -0.01903

Au1 moved by -0.00015 0.01500 0.00002
Br1 0.00087 0.00012 -0.00071
Br2 0.00102 0.00026 -0.00081
Br3 0.01010 0.00911 -0.00140
Br4 -0.00151 0.00252 -0.00027
Br5 0.00104 0.00040 0.00162
Br6 -0.00058 0.00044 0.00003
Br7 -0.00088 0.00038 -0.00092
Br8 0.00054 0.00167 -0.00592
Br9 0.00092 0.00113 -0.00160
Br10 0.00051 -0.00076 -0.00020
Br11 -0.00077 -0.00008 -0.00062
Br12 0.00215 0.00241 0.00482
Br13 0.00212 0.00018 -0.00007
Br14 0.00098 -0.00010 -0.00130
Br15 -0.00247 -0.00007 0.00018
Br16 -0.00078 0.00003 0.00132
Br17 -0.00091 -0.00006 0.00063
Br18 -0.00105 -0.00033 0.00071
Br19 0.00250 0.00021 -0.00021
Br20 0.00069 0.00030 -0.00149
Br21 -0.00213 -0.00023 0.00006
Br22 -0.00097 0.00002 0.00122
Sm1 -0.00038 -0.00054 -0.00025
Sm2 0.00040 0.00052 0.00011
Sm3 0.00061 -0.00042 0.00004
Sm4 -0.00057 0.00065 0.00037
Sm5 -0.00202 0.00031 -0.00250
Sm6 0.01008 0.00349 0.00849
Sm7 0.00662 0.00337 -0.01349
Sm8 -0.00096 0.00071 0.00306
Au1 0.02453 -0.08704 0.01196
Au2 0.01076 0.03743 0.00019
Au3 -0.01761 0.00173 0.00816
Au4 0.00142 0.00157 -0.00139
Au5 -0.02248 0.00118 0.00436
Au6 -0.02180 0.01947 -0.01414

Au1 moved by 0.00015 -0.01500 -0.00002
Br1 0.00090 0.00001 -0.00060
Br2 0.00107 0.00041 -0.00070
Br3 -0.00745 -0.00998 0.00204
Br4 -0.00134 -0.00245 -0.00032
Br5 0.00016 -0.00056 -0.00136
Br6 -0.00063 -0.00027 -0.00025
Br7 -0.00097 0.00057 0.00021
Br8 0.00132 -0.00258 0.00677
Br9 0.00182 0.00079 0.00135
Br10 -0.00322 -0.00111 0.00038
Br11 -0.00133 0.00041 -0.00073
Br12 -0.00005 -0.00274 -0.00354
Br13 0.00216 0.00027 -0.00015
Br14 0.00091 -0.00009 -0.00046
Br15 -0.00250 -0.00014 0.00020
Br16 -0.00073 -0.00057 0.00133
Br17 -0.00086 -0.00008 0.00068
Br18 -0.00104 -0.00034 0.00080
Br19 0.00247 0.00000 -0.00017
Br20 0.00083 0.00022 -0.00117
Br21 -0.00215 -0.00021 0.00016
Br22 -0.00092 0.00017 0.00054
Sm1 -0.00053 -0.00030 0.00024
Sm2 0.00051 0.00032 -0.00008
Sm3 0.00068 -0.00025 -0.00043
Sm4 -0.00072 0.00002 0.00001
Sm5 0.00194 -0.00050 0.00183
Sm6 -0.00928 -0.00343 -0.01038
Sm7 -0.00707 -0.00357 0.01529
Sm8 0.00113 -0.00043 -0.00244
Au1 -0.02453 0.08596 -0.01237
Au2 -0.00818 -0.03645 -0.00079
Au3 0.01796 -0.00074 -0.00817
Au4 -0.00165 -0.00293 0.00275
Au5 0.02077 0.00049 -0.00393
Au6 0.02053 -0.01992 0.01347

Au1 moved by 0.00059 0.00172 0.01489
Br1 0.00091 0.00006 -0.00056
Br2 0.00105 0.00038 -0.00057
Br3 0.00282 0.00052 -0.00074
Br4 -0.00135 0.00008 -0.00063
Br5 0.00093 0.00150 0.00130
Br6 -0.00073 0.00079 0.00017
Br7 -0.00145 -0.00113 -0.00005
Br8 -0.00002 -0.00497 0.00876
Br9 0.00139 -0.00200 0.00177
Br10 -0.00294 -0.00233 0.00108
Br11 -0.00044 0.00196 -0.00124
Br12 0.00468 0.00448 0.00724
Br13 0.00216 0.00009 -0.00018
Br14 0.00110 0.00027 0.00010
Br15 -0.00253 -0.00016 0.00027
Br16 -0.00096 0.00022 0.00129
Br17 -0.00085 -0.00011 0.00078
Br18 -0.00104 -0.00029 0.00084
Br19 0.00249 0.00034 -0.00025
Br20 0.00084 -0.00004 -0.00141
Br21 -0.00219 -0.00018 0.00012
Br22 -0.00138 -0.00033 0.00155
Sm1 -0.00032 -0.00056 -0.00063
Sm2 0.00054 0.00021 -0.00015
Sm3 0.00072 -0.00011 -0.00076
Sm4 -0.00051 0.00049 0.00147
Sm5 0.00079 0.00019 -0.00051
Sm6 0.01137 0.00645 0.01172
Sm7 -0.00765 -0.01182 0.02017
Sm8 -0.00067 0.00152 0.00160
Au1 0.00580 0.00356 -0.05463
Au2 -0.00017 -0.00084 -0.00437
Au3 -0.00467 0.00604 0.00128
Au4 -0.00054 -0.00241 0.00141
Au5 -0.01519 0.00446 -0.00068
Au6 0.00799 -0.00632 0.00445

Au1 moved by -0.00059 -0.00172 -0.01489
Br1 0.00086 0.00008 -0.00075
Br2 0.00105 0.00029 -0.00095
Br3 0.00007 -0.00067 0.00135
Br4 -0.00154 0.00001 0.00005
Br5 0.00028 -0.00163 -0.00103
Br6 -0.00048 -0.00064 -0.00040
Br7 -0.00037 0.00212 -0.00068
Br8 0.00185 0.00384 -0.00777
Br9 0.00134 0.00395 -0.00198
Br10 0.00024 0.00043 -0.00091
Br11 -0.00166 -0.00158 -0.00012
Br12 -0.00271 -0.00497 -0.00612
Br13 0.00212 0.00035 -0.00004
Br14 0.00079 -0.00047 -0.00188
Br15 -0.00244 -0.00005 0.00010
Br16 -0.00056 -0.00073 0.00136
Br17 -0.00092 -0.00002 0.00052
Br18 -0.00106 -0.00038 0.00067
Br19 0.00248 -0.00012 -0.00013
Br20 0.00067 0.00057 -0.00125
Br21 -0.00210 -0.00026 0.00009
Br22 -0.00052 0.00052 0.00022
Sm1 -0.00058 -0.00028 0.00061
Sm2 0.00036 0.00063 0.00019
Sm3 0.00057 -0.00057 0.00039
Sm4 -0.00077 0.00018 -0.00101
Sm5 -0.00089 -0.00046 -0.00019
Sm6 -0.01023 -0.00601 -0.01336
Sm7 0.00750 0.01220 -0.01893
Sm8 0.00082 -0.00131 -0.00093
Au1 -0.00603 -0.00295 0.05342
Au2 0.00208 -0.00071 0.00389
Au3 0.00488 -0.00475 -0.00128
Au4 0.00024 0.00107 -0.00002
Au5 0.01314 -0.00297 0.00134
Au6 -0.00851 0.00526 -0.00446

Au2 moved by 0.01500 -0.00026 0.00005
Br1 0.00090 0.00002 -0.00055
Br2 0.00106 0.00039 -0.00069
Br3 0.01168 -0.01702 -0.00303
Br4 0.00211 0.00498 -0.00132
Br5 0.00076 -0.00056 -0.00516
Br6 -0.00130 0.00027 0.00005
Br7 -0.00072 0.00051 -0.00109
Br8 0.00082 -0.00027 0.00056
Br9 0.00453 -0.00151 0.00733
Br10 -0.00138 -0.00104 0.00005
Br11 -0.00069 0.00040 0.00027
Br12 0.00207 -0.00001 0.00046
Br13 0.00215 0.00044 -0.00017
Br14 0.00092 -0.00016 -0.00062
Br15 -0.00245 -0.00015 0.00024
Br16 -0.00088 -0.00028 0.00176
Br17 -0.00085 -0.00007 0.00073
Br18 -0.00107 -0.00033 0.00084
Br19 0.00254 -0.00013 -0.00028
Br20 0.00079 0.00028 -0.00141
Br21 -0.00214 -0.00018 0.00016
Br22 -0.00103 0.00016 0.00107
Sm1 -0.00004 -0.00036 0.00008
Sm2 0.00045 0.00036 -0.00011
Sm3 0.00061 -0.00030 -0.00039
Sm4 -0.00045 0.00027 -0.00021
Sm5 0.00511 0.00860 0.00392
Sm6 0.00882 -0.01177 0.01065
Sm7 -0.00101 -0.00859 -0.00980
Sm8 0.00180 0.00690 -0.00136
Au1 0.00114 0.00958 -0.00290
Au2 -0.14666 0.02524 0.00475
Au3 0.00042 0.00169 -0.00057
Au4 0.08266 -0.02232 -0.01505
Au5 0.00103 -0.00257 -0.00073
Au6 0.02830 0.00754 0.01252

Au2 moved by -0.01500 0.00026 -0.00005
Br1 0.00087 0.00012 -0.00075
Br2 0.00103 0.00028 -0.00082
Br3 -0.00867 0.01716 0.00362
Br4 -0.00493 -0.00470 0.00071
Br5 0.00051 0.00040 0.00546
Br6 0.00007 -0.00011 -0.00026
Br7 -0.00113 0.00045 0.00036
Br8 0.00103 -0.00069 0.00015
Br9 -0.00175 0.00342 -0.00761
Br10 -0.00136 -0.00084 0.00012
Br11 -0.00140 -0.00005 -0.00162
Br12 0.00005 -0.00034 0.00089
Br13 0.00214 0.00000 -0.00005
Br14 0.00097 -0.00003 -0.00113
Br15 -0.00252 -0.00006 0.00014
Br16 -0.00063 -0.00024 0.00090
Br17 -0.00091 -0.00006 0.00058
Br18 -0.00102 -0.00034 0.00068
Br19 0.00243 0.00034 -0.00009
Br20 0.00073 0.00024 -0.00124
Br21 -0.00215 -0.00026 0.00007
Br22 -0.00086 0.00002 0.00069
Sm1 -0.00088 -0.00048 -0.00015
Sm2 0.00045 0.00047 0.00011
Sm3 0.00068 -0.00037 -0.00003
Sm4 -0.00084 0.00040 0.00059
Sm5 -0.00524 -0.00863 -0.00439
Sm6 -0.00821 0.01160 -0.01233
Sm7 0.00031 0.00836 0.01172
Sm8 -0.00172 -0.00653 0.00193
Au1 -0.00065 -0.00811 0.00151
Au2 0.14522 -0.02450 -0.00317
Au3 -0.00017 -0.00053 0.00065
Au4 -0.07785 0.01932 0.01520
Au5 -0.00298 0.00396 0.00121
Au6 -0.03061 -0.00970 -0.01368

Au2 moved by -0.00015 0.01500 0.00002
Br1 0.00086 0.00003 -0.00067
Br2 0.00106 0.00037 -0.00081
Br3 -0.02209 0.01844 0.00498
Br4 0.00195 0.00291 -0.00101
Br5 0.00023 -0.00173 0.00231
Br6 -0.00058 0.00088 0.00006
Br7 -0.00077 0.00017 -0.00046
Br8 0.00089 -0.00029 0.00065
Br9 -0.00040 0.00018 -0.00160
Br10 -0.00162 0.00054 -0.00010
Br11 -0.00109 -0.00037 -0.00092
Br12 0.00097 -0.00054 0.00029
Br13 0.00213 0.00029 -0.00014
Br14 0.00089 -0.00024 -0.00023
Br15 -0.00254 -0.00006 0.00016
Br16 -0.00085 -0.00034 0.00160
Br17 -0.00089 -0.00003 0.00060
Br18 -0.00107 -0.00038 0.00073
Br19 0.00243 0.00008 -0.00018
Br20 0.00081 0.00025 -0.00149
Br21 -0.00219 -0.00024 0.00006
Br22 -0.00084 0.00005 0.00040
Sm1 -0.00047 -0.00020 0.00029
Sm2 0.00054 0.00021 0.00005
Sm3 0.00075 -0.00016 -0.00005
Sm4 -0.00066 0.00007 0.00018
Sm5 0.00778 0.01014 0.00788
Sm6 -0.00765 0.00484 -0.01248
Sm7 -0.00387 0.00803 0.01859
Sm8 0.00328 0.00384 -0.00630
Au1 0.01006 0.03639 -0.00533
Au2 0.02642 -0.08585 -0.01704
Au3 0.00289 0.00076 -0.00148
Au4 -0.02766 -0.00022 0.00565
Au5 -0.00418 0.00366 0.00166
Au6 0.01547 -0.00144 0.00414

Au2 moved by 0.00015 -0.01500 -0.00002
Br1 0.00091 0.00010 -0.00064
Br2 0.00103 0.00030 -0.00071
Br3 0.02391 -0.01714 -0.00419
Br4 -0.00477 -0.00272 0.00043
Br5 0.00101 0.00152 -0.00218
Br6 -0.00062 -0.00070 -0.00029
Br7 -0.00108 0.00079 -0.00027
Br8 0.00095 -0.00069 0.00008
Br9 0.00318 0.00163 0.00155
Br10 -0.00108 -0.00241 0.00027
Br11 -0.00103 0.00074 -0.00043
Br12 0.00113 0.00019 0.00107
Br13 0.00215 0.00016 -0.00008
Br14 0.00100 0.00005 -0.00155
Br15 -0.00243 -0.00015 0.00022
Br16 -0.00067 -0.00018 0.00107
Br17 -0.00088 -0.00010 0.00071
Br18 -0.00102 -0.00029 0.00078
Br19 0.00254 0.00013 -0.00020
Br20 0.00070 0.00027 -0.00118
Br21 -0.00210 -0.00020 0.00016
Br22 -0.00105 0.00015 0.00138
Sm1 -0.00043 -0.00064 -0.00031
Sm2 0.00036 0.00063 -0.00002
Sm3 0.00054 -0.00051 -0.00034
Sm4 -0.00062 0.00060 0.00022
Sm5 -0.00756 -0.01000 -0.00811
Sm6 0.00856 -0.00497 0.01086
Sm7 0.00345 -0.00840 -0.01715
Sm8 -0.00301 -0.00334 0.00660
Au1 -0.01056 -0.03753 0.00416
Au2 -0.02340 0.08510 0.01632
Au3 -0.00267 0.00049 0.00154
Au4 0.02724 -0.00080 -0.00423
Au5 0.00231 -0.00231 -0.00120
Au6 -0.01601 0.00025 -0.00431

Au2 moved by 0.00059 0.00172 0.01489
Br1 0.00099 0.00001 -0.00020
Br2 0.00112 0.00037 -0.00030
Br3 -0.00332 0.00348 -0.00459
Br4 -0.00286 -0.00194 -0.00220
Br5 -0.00555 0.00103 0.01262
Br6 -0.00237 0.00013 -0.00031
Br7 -0.00195 0.00055 0.00143
Br8 -0.00008 -0.00012 0.00070
Br9 0.00584 -0.00093 0.00641
Br10 0.00098 -0.00056 -0.00036
Br11 0.00102 -0.00016 0.00047
Br12 0.00252 -0.00090 0.00020
Br13 0.00226 0.00043 0.00000
Br14 0.00085 -0.00042 0.00039
Br15 -0.00248 -0.00021 0.00040
Br16 -0.00118 -0.00068 0.00186
Br17 -0.00077 -0.00009 0.00104
Br18 -0.00096 -0.00029 0.00125
Br19 0.00260 -0.00014 -0.00018
Br20 0.00073 0.00038 -0.00093
Br21 -0.00216 -0.00016 0.00039
Br22 -0.00160 0.00066 0.00188
Sm1 -0.00021 -0.00063 0.00103
Sm2 0.00050 0.00021 -0.00104
Sm3 0.00058 -0.00014 -0.00144
Sm4 -0.00049 0.00052 -0.00098
Sm5 0.00370 0.00440 0.00588
Sm6 0.00682 -0.00573 0.00702
Sm7 -0.00561 0.01389 0.02492
Sm8 -0.00006 0.00070 0.00241
Au1 -0.00080 0.00583 -0.00542
Au2 0.00191 -0.02576 -0.05547
Au3 0.00162 -0.00114 0.00002
Au4 -0.01474 0.00254 -0.00016
Au5 -0.00221 0.00234 -0.00117
Au6 0.01540 0.00250 0.00441

Au2 moved by -0.00059 -0.00172 -0.01489
Br1 0.00078 0.00012 -0.00112
Br2 0.00097 0.00030 -0.00122
Br3 0.00631 -0.00366 0.00510
Br4 -0.00011 0.00212 0.00166
Br5 0.00654 -0.00115 -0.01190
Br6 0.00121 0.00002 0.00010
Br7 0.00014 0.00042 -0.00221
Br8 0.00192 -0.00085 0.00004
Br9 -0.00326 0.00287 -0.00676
Br10 -0.00365 -0.00131 0.00050
Br11 -0.00310 0.00053 -0.00181
Br12 -0.00044 0.00053 0.00115
Br13 0.00202 0.00002 -0.00023
Br14 0.00104 0.00023 -0.00219
Br15 -0.00248 0.00000 -0.00003
Br16 -0.00033 0.00015 0.00079
Br17 -0.00100 -0.00004 0.00025
Br18 -0.00114 -0.00038 0.00025
Br19 0.00237 0.00033 -0.00020
Br20 0.00079 0.00014 -0.00173
Br21 -0.00212 -0.00029 -0.00017
Br22 -0.00029 -0.00046 -0.00010
Sm1 -0.00068 -0.00022 -0.00096
Sm2 0.00040 0.00063 0.00109
Sm3 0.00071 -0.00054 0.00107
Sm4 -0.00079 0.00015 0.00138
Sm5 -0.00364 -0.00417 -0.00621
Sm6 -0.00601 0.00545 -0.00871
Sm7 0.00525 -0.01482 -0.02394
Sm8 0.00016 -0.00035 -0.00191
Au1 0.00114 -0.00437 0.00405
Au2 0.00030 0.02483 0.05513
Au3 -0.00133 0.00241 0.00004
Au4 0.01426 -0.00378 0.00171
Au5 0.00024 -0.00091 0.00166
Au6 -0.01617 -0.00397 -0.00453

Au3 moved by 0.01500 -0.00026 0.00005
Br1 0.00095 0.00004 -0.00039
Br2 0.00114 0.00036 -0.00051
Br3 0.00209 -0.00046 -0.00045
Br4 -0.00259 0.00363 0.00030
Br5 0.00076 -0.00159 0.00016
Br6 -0.00101 -0.00013 0.00026
Br7 -0.00146 0.00102 -0.00101
Br8 0.00227 -0.00141 0.00280
Br9 -0.00037 -0.00126 0.00221
Br10 0.00289 0.01532 -0.02011
Br11 -0.00143 -0.00188 -0.00187
Br12 0.00159 -0.00028 0.00076
Br13 0.00220 0.00027 -0.00013
Br14 0.00089 -0.00011 -0.00062
Br15 -0.00243 -0.00004 0.00024
Br16 -0.00112 -0.00069 0.00169
Br17 -0.00082 -0.00003 0.00088
Br18 -0.00098 -0.00038 0.00098
Br19 0.00259 -0.00003 -0.00011
Br20 0.00042 0.00017 -0.00104
Br21 -0.00211 -0.00029 0.00022
Br22 -0.00093 0.00012 0.00076
Sm1 -0.00051 -0.00017 -0.00014
Sm2 0.00042 0.00039 -0.00051
Sm3 0.00063 -0.00028 -0.00049
Sm4 -0.00067 0.00007 -0.00045
Sm5 0.00146 0.00068 0.00028
Sm6 0.01178 -0.00186 -0.00632
Sm7 0.00390 0.00175 0.00054
Sm8 0.00011 -0.00125 0.00092
Au1 0.06875 -0.01681 -0.00688
Au2 0.00126 0.00210 0.00092
Au3 -0.13809 -0.02479 0.04328
Au4 0.01305 -0.02175 0.01082
Au5 0.02753 0.01624 0.01253
Au6 0.00784 0.03332 -0.03954

Au3 moved by -0.01500 0.00026 -0.00005
Br1 0.00081 0.00009 -0.00092
Br2 0.00096 0.00031 -0.00100
Br3 0.00076 0.00032 0.00106
Br4 -0.00025 -0.00351 -0.00090
Br5 0.00043 0.00146 0.00007
Br6 -0.00019 0.00028 -0.00051
Br7 -0.00036 -0.00007 0.00033
Br8 -0.00043 0.00044 -0.00208
Br9 0.00309 0.00323 -0.00251
Br10 -0.00547 -0.01752 0.02065
Br11 -0.00065 0.00220 0.00051
Br12 0.00050 -0.00006 0.00059
Br13 0.00208 0.00017 -0.00010
Br14 0.00100 -0.00007 -0.00115
Br15 -0.00254 -0.00017 0.00014
Br16 -0.00041 0.00016 0.00098
Br17 -0.00095 -0.00010 0.00043
Br18 -0.00111 -0.00029 0.00053
Br19 0.00237 0.00024 -0.00026
Br20 0.00110 0.00036 -0.00162
Br21 -0.00217 -0.00015 0.00000
Br22 -0.00096 0.00007 0.00101
Sm1 -0.00039 -0.00067 0.00012
Sm2 0.00049 0.00045 0.00055
Sm3 0.00065 -0.00039 0.00009
Sm4 -0.00061 0.00060 0.00087
Sm5 -0.00161 -0.00093 -0.00096
Sm6 -0.01190 0.00222 0.00466
Sm7 -0.00453 -0.00185 0.00146
Sm8 -0.00001 0.00148 -0.00028
Au1 -0.06361 0.01743 0.00424
Au2 0.00063 -0.00345 -0.00144
Au3 0.13647 0.02644 -0.04027
Au4 -0.01367 0.02112 -0.00993
Au5 -0.03163 -0.01586 -0.01315
Au6 -0.00790 -0.03397 0.03884

Au3 moved by -0.00015 0.01500 0.00002
Br1 0.00098 0.00007 -0.00027
Br2 0.00114 0.00032 -0.00036
Br3 0.00147 0.00080 0.00004
Br4 -0.00113 0.00400 0.00027
Br5 0.00053 0.00055 -0.00035
Br6 -0.00039 0.00043 -0.00021
Br7 -0.00084 -0.00014 0.00047
Br8 0.00040 -0.00049 -0.00034
Br9 0.00068 -0.00213 -0.00090
Br10 0.00887 0.02528 -0.03122
Br11 -0.00079 0.00345 0.00245
Br12 0.00060 0.00064 0.00125
Br13 0.00219 0.00032 -0.00003
Br14 0.00090 -0.00010 -0.00065
Br15 -0.00245 -0.00013 0.00035
Br16 -0.00122 -0.00083 0.00173
Br17 -0.00080 -0.00009 0.00101
Br18 -0.00094 -0.00031 0.00116
Br19 0.00254 0.00003 -0.00010
Br20 0.00063 0.00018 -0.00083
Br21 -0.00209 -0.00020 0.00024
Br22 -0.00136 0.00053 0.00132
Sm1 -0.00026 -0.00042 -0.00042
Sm2 0.00043 0.00055 -0.00085
Sm3 0.00062 -0.00049 -0.00130
Sm4 -0.00052 0.00036 -0.00078
Sm5 0.00187 0.00271 0.00076
Sm6 -0.00145 -0.00298 0.00214
Sm7 -0.00103 -0.00027 0.00055
Sm8 0.00124 -0.00061 0.00248
Au1 -0.00691 0.00214 0.00490
Au2 0.00206 -0.00058 -0.00211
Au3 -0.02591 -0.11159 0.09080
Au4 -0.02170 0.01937 -0.00698
Au5 0.00726 -0.00020 0.00310
Au6 0.03536 0.05985 -0.06733

Au3 moved by 0.00015 -0.01500 -0.00002
Br1 0.00078 0.00006 -0.00104
Br2 0.00095 0.00035 -0.00115
Br3 0.00142 -0.00090 0.00055
Br4 -0.00176 -0.00393 -0.00090
Br5 0.00068 -0.00073 0.00059
Br6 -0.00082 -0.00028 -0.00001
Br7 -0.00100 0.00111 -0.00120
Br8 0.00144 -0.00045 0.00105
Br9 0.00210 0.00402 0.00066
Br10 -0.01230 -0.02764 0.03265
Br11 -0.00128 -0.00305 -0.00372
Br12 0.00151 -0.00101 0.00010
Br13 0.00209 0.00012 -0.00019
Br14 0.00100 -0.00009 -0.00112
Br15 -0.00252 -0.00008 0.00002
Br16 -0.00032 0.00029 0.00094
Br17 -0.00097 -0.00004 0.00029
Br18 -0.00116 -0.00036 0.00035
Br19 0.00243 0.00018 -0.00028
Br20 0.00089 0.00035 -0.00183
Br21 -0.00220 -0.00024 -0.00002
Br22 -0.00053 -0.00035 0.00043
Sm1 -0.00064 -0.00041 0.00040
Sm2 0.00047 0.00029 0.00088
Sm3 0.00066 -0.00018 0.00091
Sm4 -0.00076 0.00031 0.00118
Sm5 -0.00202 -0.00289 -0.00141
Sm6 0.00196 0.00313 -0.00423
Sm7 0.00043 0.00020 0.00148
Sm8 -0.00114 0.00078 -0.00185
Au1 0.00688 -0.00056 -0.00631
Au2 -0.00017 -0.00082 0.00161
Au3 0.02696 0.11095 -0.08836
Au4 0.02049 -0.01999 0.00773
Au5 -0.00937 0.00163 -0.00267
Au6 -0.03421 -0.05976 0.06445

Au3 moved by 0.00059 0.00172 0.01489
Br1 0.00084 0.00007 -0.00097
Br2 0.00092 0.00034 -0.00105
Br3 0.00179 0.00194 0.00050
Br4 -0.00162 0.00112 0.00029
Br5 0.00052 0.00093 0.00098
Br6 -0.00057 -0.00004 -0.00034
Br7 -0.00108 0.00075 -0.00066
Br8 0.00141 -0.00173 0.00148
Br9 0.00173 -0.00030 -0.00275
Br10 -0.01081 -0.02619 0.04526
Br11 -0.00093 0.00389 0.00149
Br12 0.00073 0.00062 0.00156
Br13 0.00193 0.00017 -0.00029
Br14 0.00108 -0.00017 -0.00121
Br15 -0.00251 -0.00010 0.00005
Br16 0.00041 0.00055 0.00037
Br17 -0.00095 -0.00009 0.00042
Br18 -0.00112 -0.00030 0.00047
Br19 0.00245 0.00014 -0.00019
Br20 0.00077 0.00037 -0.00148
Br21 -0.00217 -0.00022 0.00000
Br22 -0.00077 0.00004 0.00107
Sm1 -0.00059 -0.00073 -0.00006
Sm2 0.00050 0.00046 0.00059
Sm3 0.00070 -0.00035 0.00055
Sm4 -0.00073 0.00061 0.00062
Sm5 -0.00300 -0.00309 -0.00334
Sm6 -0.00736 0.00295 -0.00149
Sm7 0.00045 0.00155 0.00129
Sm8 0.00054 -0.00072 0.00096
Au1 -0.01315 0.00812 0.00072
Au2 0.00046 -0.00208 -0.00022
Au3 0.03526 0.07544 -0.13614
Au4 0.01617 -0.01267 0.00553
Au5 0.01398 0.00549 0.00451
Au6 -0.03527 -0.05677 0.08147

Au3 moved by -0.00059 -0.00172 -0.01489
Br1 0.00093 0.00006 -0.00033
Br2 0.00118 0.00033 -0.00046
Br3 0.00108 -0.00206 0.00008
Br4 -0.00124 -0.00098 -0.00087
Br5 0.00069 -0.00111 -0.00076
Br6 -0.00065 0.00019 0.00011
Br7 -0.00077 0.00023 -0.00007
Br8 0.00043 0.00077 -0.00078
Br9 0.00109 0.00227 0.00254
Br10 0.00700 0.02268 -0.04327
Br11 -0.00117 -0.00351 -0.00284
Br12 0.00139 -0.00099 -0.00020
Br13 0.00236 0.00027 0.00007
Br14 0.00081 -0.00002 -0.00055
Br15 -0.00246 -0.00011 0.00032
Br16 -0.00194 -0.00108 0.00229
Br17 -0.00082 -0.00004 0.00089
Br18 -0.00098 -0.00037 0.00104
Br19 0.00253 0.00007 -0.00019
Br20 0.00075 0.00016 -0.00118
Br21 -0.00212 -0.00022 0.00022
Br22 -0.00112 0.00015 0.00069
Sm1 -0.00031 -0.00010 0.00004
Sm2 0.00040 0.00038 -0.00058
Sm3 0.00058 -0.00032 -0.00094
Sm4 -0.00055 0.00005 -0.00023
Sm5 0.00289 0.00290 0.00268
Sm6 0.00780 -0.00280 -0.00053
Sm7 -0.00104 -0.00159 0.00077
Sm8 -0.00045 0.00088 -0.00033
Au1 0.01325 -0.00672 -0.00205
Au2 0.00145 0.00068 -0.00026
Au3 -0.03462 -0.07592 0.13696
Au4 -0.01672 0.01156 -0.00420
Au5 -0.01644 -0.00423 -0.00410
Au6 0.03680 0.05855 -0.08402
```

### The stretched cell

Its vectors, as rows in Å, are:

```
 7.6378  -0.1349   0.0114
-0.0869   8.1937   0.0151
 0.6256   1.9243  16.6895
```

It returned this stress in GPa, positive in tension:

```
 0.3026  -0.0013   0.0005
-0.0013   0.3060   0.0012
 0.0005   0.0012   0.3038
```

So its pressure is -0.3052 GPa from the relaxed cell's 0.0011, at a volume +1.20% from it. The largest force left on an atom is 2.2 meV/Å. Its displaced cells returned these forces in eV/Å, with the shifts in Å:

```
at rest
Br1 0.00071 0.00009 -0.00052
Br2 0.00086 0.00033 -0.00062
Br3 0.00118 -0.00009 0.00031
Br4 -0.00118 0.00009 -0.00031
Br5 0.00047 -0.00006 0.00009
Br6 -0.00047 0.00006 -0.00009
Br7 -0.00079 0.00048 -0.00028
Br8 0.00079 -0.00048 0.00028
Br9 0.00126 0.00099 -0.00015
Br10 -0.00126 -0.00099 0.00015
Br11 -0.00093 0.00012 -0.00058
Br12 0.00093 -0.00012 0.00058
Br13 0.00188 0.00020 -0.00003
Br14 0.00081 -0.00005 -0.00096
Br15 -0.00220 -0.00011 0.00009
Br16 -0.00067 -0.00027 0.00131
Br17 -0.00071 -0.00009 0.00052
Br18 -0.00086 -0.00033 0.00062
Br19 0.00220 0.00011 -0.00009
Br20 0.00067 0.00027 -0.00131
Br21 -0.00188 -0.00020 0.00003
Br22 -0.00081 0.00005 0.00096
Sm1 -0.00048 -0.00041 0.00009
Sm2 0.00048 0.00041 -0.00009
Sm3 0.00066 -0.00036 -0.00029
Sm4 -0.00066 0.00036 0.00029
Sm5 -0.00008 -0.00008 -0.00019
Sm6 0.00018 0.00008 -0.00102
Sm7 -0.00018 -0.00008 0.00102
Sm8 0.00008 0.00008 0.00019
Au1 0.00013 0.00064 -0.00061
Au2 0.00092 -0.00054 -0.00013
Au3 0.00008 0.00066 0.00019
Au4 -0.00013 -0.00064 0.00061
Au5 -0.00092 0.00054 0.00013
Au6 -0.00008 -0.00066 -0.00019

Br1 moved by 0.01500 -0.00026 0.00002
Br1 -0.05049 0.00085 -0.01017
Br2 0.00016 0.00011 -0.00113
Br3 0.00114 -0.00010 0.00049
Br4 -0.00118 0.00010 -0.00012
Br5 0.00029 -0.00005 0.00049
Br6 -0.00050 0.00007 0.00031
Br7 -0.00118 0.00047 0.00089
Br8 0.00064 -0.00049 0.00075
Br9 0.00124 0.00093 0.00007
Br10 -0.00127 -0.00097 0.00029
Br11 -0.00074 0.00005 -0.00042
Br12 0.00095 -0.00008 0.00080
Br13 0.00170 0.00009 0.00004
Br14 0.00034 -0.00171 0.00132
Br15 -0.00120 0.00072 -0.00038
Br16 -0.00003 -0.00017 -0.00213
Br17 0.00817 0.00949 -0.00127
Br18 0.00853 -0.01007 -0.00117
Br19 0.00945 0.00033 0.01660
Br20 0.00000 0.00163 0.00055
Br21 -0.00043 -0.00070 -0.00073
Br22 -0.00192 0.00000 0.00143
Sm1 0.00600 -0.00540 -0.00300
Sm2 0.00185 0.00048 -0.00202
Sm3 0.01231 -0.00052 0.00306
Sm4 0.00548 0.00487 -0.00242
Sm5 0.00015 -0.00004 -0.00036
Sm6 0.00028 0.00004 -0.00170
Sm7 -0.00009 -0.00004 0.00026
Sm8 0.00021 -0.00001 -0.00049
Au1 0.00012 0.00062 -0.00058
Au2 0.00093 -0.00056 -0.00001
Au3 0.00015 0.00077 0.00013
Au4 -0.00015 -0.00067 0.00065
Au5 -0.00089 0.00053 0.00026
Au6 -0.00002 -0.00057 -0.00027

Br1 moved by -0.01500 0.00026 -0.00002
Br1 0.05075 -0.00065 0.00877
Br2 0.00156 0.00054 -0.00013
Br3 0.00122 -0.00009 0.00014
Br4 -0.00118 0.00009 -0.00050
Br5 0.00065 -0.00006 -0.00029
Br6 -0.00044 0.00004 -0.00048
Br7 -0.00041 0.00048 -0.00144
Br8 0.00094 -0.00047 -0.00016
Br9 0.00127 0.00104 -0.00036
Br10 -0.00125 -0.00101 0.00001
Br11 -0.00111 0.00019 -0.00073
Br12 0.00091 -0.00016 0.00036
Br13 0.00208 0.00030 -0.00010
Br14 0.00126 0.00162 -0.00325
Br15 -0.00321 -0.00091 0.00056
Br16 -0.00132 -0.00036 0.00474
Br17 -0.00936 -0.00942 0.00224
Br18 -0.01000 0.00917 0.00235
Br19 -0.00509 -0.00010 -0.01708
Br20 0.00133 -0.00110 -0.00318
Br21 -0.00334 0.00027 0.00080
Br22 0.00028 0.00011 0.00050
Sm1 -0.00702 0.00461 0.00328
Sm2 -0.00086 0.00034 0.00186
Sm3 -0.01010 -0.00019 -0.00308
Sm4 -0.00687 -0.00419 0.00311
Sm5 -0.00030 -0.00013 -0.00004
Sm6 0.00009 0.00011 -0.00035
Sm7 -0.00027 -0.00011 0.00174
Sm8 -0.00005 0.00017 0.00085
Au1 0.00014 0.00066 -0.00064
Au2 0.00091 -0.00051 -0.00025
Au3 0.00001 0.00056 0.00025
Au4 -0.00011 -0.00062 0.00057
Au5 -0.00094 0.00054 0.00001
Au6 -0.00015 -0.00075 -0.00011

Br1 moved by -0.00016 0.01500 0.00003
Br1 0.00073 -0.05335 0.00062
Br2 0.00079 0.00756 -0.00064
Br3 0.00117 -0.00018 0.00030
Br4 -0.00117 0.00012 -0.00033
Br5 0.00041 -0.00023 0.00159
Br6 -0.00047 0.00058 -0.00010
Br7 -0.00080 0.00034 -0.00032
Br8 0.00090 -0.00078 -0.00153
Br9 0.00128 0.00093 -0.00014
Br10 -0.00127 -0.00097 0.00023
Br11 -0.00093 0.00013 -0.00065
Br12 0.00090 0.00007 0.00054
Br13 0.00196 0.00355 -0.00002
Br14 -0.00157 0.00415 -0.00726
Br15 -0.00280 -0.00019 0.00050
Br16 -0.00070 -0.00250 0.00142
Br17 0.00886 0.00654 -0.00003
Br18 -0.01034 0.00616 0.00112
Br19 0.00226 -0.00459 -0.00008
Br20 0.00296 0.00415 0.00471
Br21 -0.00106 -0.00020 -0.00057
Br22 -0.00094 0.00331 0.00098
Sm1 -0.00233 0.01027 0.00911
Sm2 0.00052 -0.00351 -0.00011
Sm3 0.00060 0.00630 -0.00033
Sm4 0.00109 0.01202 -0.00901
Sm5 -0.00014 0.00036 -0.00019
Sm6 0.00019 -0.00036 -0.00101
Sm7 -0.00020 0.00002 0.00185
Sm8 0.00006 0.00026 -0.00050
Au1 0.00020 0.00069 -0.00063
Au2 0.00087 -0.00057 -0.00017
Au3 0.00006 0.00066 0.00020
Au4 -0.00012 -0.00063 0.00056
Au5 -0.00092 0.00057 0.00010
Au6 -0.00005 -0.00068 -0.00021

Br1 moved by 0.00016 -0.01500 -0.00003
Br1 0.00008 0.05353 -0.00033
Br2 0.00096 -0.00690 -0.00061
Br3 0.00119 -0.00001 0.00032
Br4 -0.00119 0.00007 -0.00031
Br5 0.00054 0.00012 -0.00145
Br6 -0.00046 -0.00047 -0.00010
Br7 -0.00078 0.00061 -0.00027
Br8 0.00068 -0.00018 0.00206
Br9 0.00123 0.00105 -0.00016
Br10 -0.00124 -0.00100 0.00006
Br11 -0.00092 0.00010 -0.00051
Br12 0.00095 -0.00030 0.00061
Br13 0.00177 -0.00316 -0.00003
Br14 0.00323 -0.00428 0.00548
Br15 -0.00161 -0.00006 -0.00032
Br16 -0.00064 0.00197 0.00125
Br17 -0.01009 -0.00668 0.00104
Br18 0.00880 -0.00685 0.00010
Br19 0.00216 0.00482 -0.00005
Br20 -0.00158 -0.00359 -0.00721
Br21 -0.00270 -0.00017 0.00064
Br22 -0.00065 -0.00321 0.00093
Sm1 0.00141 -0.01170 -0.00972
Sm2 0.00043 0.00433 -0.00009
Sm3 0.00080 -0.00702 -0.00021
Sm4 -0.00239 -0.01069 0.00881
Sm5 -0.00003 -0.00052 -0.00018
Sm6 0.00017 0.00051 -0.00100
Sm7 -0.00017 -0.00018 0.00020
Sm8 0.00009 -0.00009 0.00090
Au1 0.00006 0.00060 -0.00058
Au2 0.00096 -0.00051 -0.00009
Au3 0.00010 0.00066 0.00018
Au4 -0.00014 -0.00065 0.00065
Au5 -0.00091 0.00050 0.00016
Au6 -0.00012 -0.00064 -0.00017

Br1 moved by 0.00056 0.00172 0.01489
Br1 -0.01050 -0.00536 -0.08011
Br2 0.00029 0.00119 -0.00374
Br3 0.00113 -0.00012 0.00101
Br4 -0.00120 0.00005 0.00039
Br5 0.00017 -0.00011 0.00198
Br6 -0.00030 0.00021 0.00184
Br7 -0.00107 0.00040 0.00132
Br8 0.00056 -0.00046 0.00177
Br9 0.00116 0.00075 0.00033
Br10 -0.00136 -0.00135 0.00093
Br11 -0.00075 0.00052 0.00022
Br12 0.00092 0.00008 0.00139
Br13 0.00381 0.00065 -0.00044
Br14 0.00365 -0.00670 0.00652
Br15 -0.00228 0.00173 0.00002
Br16 -0.00352 -0.00074 0.00767
Br17 -0.00107 0.00046 -0.00240
Br18 -0.00336 0.00057 -0.00210
Br19 0.01413 -0.00031 0.01647
Br20 0.00391 0.00751 0.00722
Br21 -0.00221 -0.00221 -0.00001
Br22 -0.00302 0.00045 0.00162
Sm1 -0.00034 0.01006 0.02348
Sm2 0.00035 0.00003 0.00298
Sm3 -0.00038 0.00019 0.00208
Sm4 0.00001 -0.00784 0.02155
Sm5 -0.00011 0.00010 -0.00326
Sm6 0.00029 -0.00019 -0.00363
Sm7 0.00006 -0.00071 -0.00249
Sm8 0.00033 0.00054 -0.00306
Au1 0.00012 0.00059 -0.00051
Au2 0.00101 -0.00055 0.00035
Au3 0.00035 0.00106 -0.00019
Au4 -0.00011 -0.00068 0.00073
Au5 -0.00084 0.00049 0.00056
Au6 0.00016 -0.00029 -0.00049

Br1 moved by -0.00056 -0.00172 -0.01489
Br1 0.01185 0.00585 0.08089
Br2 0.00142 -0.00054 0.00251
Br3 0.00124 -0.00007 -0.00038
Br4 -0.00117 0.00014 -0.00101
Br5 0.00076 0.00001 -0.00178
Br6 -0.00063 -0.00009 -0.00202
Br7 -0.00051 0.00056 -0.00189
Br8 0.00102 -0.00049 -0.00117
Br9 0.00136 0.00122 -0.00063
Br10 -0.00115 -0.00062 -0.00063
Br11 -0.00111 -0.00029 -0.00137
Br12 0.00093 -0.00031 -0.00022
Br13 -0.00008 -0.00028 0.00039
Br14 -0.00194 0.00641 -0.00828
Br15 -0.00212 -0.00194 0.00015
Br16 0.00224 0.00022 -0.00518
Br17 -0.00043 -0.00070 0.00342
Br18 0.00158 -0.00118 0.00334
Br19 -0.01011 0.00056 -0.01711
Br20 -0.00244 -0.00674 -0.00960
Br21 -0.00155 0.00179 0.00006
Br22 0.00143 -0.00037 0.00029
Sm1 -0.00054 -0.01202 -0.02446
Sm2 0.00059 0.00079 -0.00307
Sm3 0.00193 -0.00090 -0.00245
Sm4 -0.00130 0.00934 -0.02172
Sm5 -0.00004 -0.00026 0.00287
Sm6 0.00008 0.00034 0.00160
Sm7 -0.00042 0.00055 0.00451
Sm8 -0.00018 -0.00037 0.00342
Au1 0.00014 0.00070 -0.00071
Au2 0.00083 -0.00053 -0.00061
Au3 -0.00019 0.00027 0.00057
Au4 -0.00015 -0.00061 0.00048
Au5 -0.00100 0.00058 -0.00029
Au6 -0.00032 -0.00104 0.00011

Br2 moved by 0.01500 -0.00026 0.00002
Br1 0.00000 -0.00014 -0.00106
Br2 -0.04925 0.00070 -0.01008
Br3 0.00116 -0.00010 0.00052
Br4 -0.00119 0.00007 -0.00009
Br5 0.00024 -0.00004 0.00058
Br6 -0.00080 0.00008 0.00100
Br7 -0.00079 0.00045 0.00009
Br8 0.00062 -0.00049 0.00064
Br9 0.00121 0.00091 0.00008
Br10 -0.00118 -0.00114 0.00035
Br11 -0.00084 0.00027 -0.00045
Br12 0.00096 -0.00007 0.00078
Br13 0.00896 0.00028 0.01655
Br14 0.00010 0.00144 0.00114
Br15 -0.00066 -0.00060 -0.00076
Br16 -0.00190 -0.00045 0.00176
Br17 0.00868 -0.00979 -0.00126
Br18 0.00797 0.00942 -0.00097
Br19 0.00205 -0.00001 -0.00002
Br20 0.00013 -0.00139 0.00092
Br21 -0.00096 0.00071 -0.00036
Br22 0.00004 0.00015 -0.00275
Sm1 0.00584 0.00416 -0.00230
Sm2 0.01116 0.00045 0.00288
Sm3 0.00204 -0.00034 -0.00226
Sm4 0.00563 -0.00469 -0.00265
Sm5 0.00004 -0.00003 -0.00088
Sm6 0.00045 0.00001 -0.00115
Sm7 -0.00009 -0.00020 0.00030
Sm8 0.00019 0.00020 -0.00052
Au1 0.00013 0.00062 -0.00060
Au2 0.00093 -0.00053 -0.00005
Au3 0.00017 0.00076 0.00005
Au4 -0.00012 -0.00065 0.00062
Au5 -0.00094 0.00051 0.00024
Au6 -0.00001 -0.00055 -0.00028

Br2 moved by -0.01500 0.00026 -0.00002
Br1 0.00141 0.00031 0.00001
Br2 0.04984 -0.00002 0.00849
Br3 0.00120 -0.00009 0.00011
Br4 -0.00118 0.00012 -0.00053
Br5 0.00070 -0.00007 -0.00038
Br6 -0.00014 0.00004 -0.00116
Br7 -0.00079 0.00051 -0.00065
Br8 0.00096 -0.00047 -0.00005
Br9 0.00130 0.00106 -0.00037
Br10 -0.00133 -0.00084 -0.00005
Br11 -0.00102 -0.00003 -0.00070
Br12 0.00090 -0.00016 0.00038
Br13 -0.00524 0.00011 -0.01691
Br14 0.00150 -0.00154 -0.00307
Br15 -0.00377 0.00032 0.00095
Br16 0.00053 -0.00008 0.00088
Br17 -0.00985 0.00937 0.00224
Br18 -0.00948 -0.00983 0.00216
Br19 0.00237 0.00023 -0.00016
Br20 0.00120 0.00192 -0.00355
Br21 -0.00281 -0.00107 0.00042
Br22 -0.00165 -0.00005 0.00464
Sm1 -0.00685 -0.00501 0.00259
Sm2 -0.00935 0.00037 -0.00252
Sm3 -0.00068 -0.00037 0.00170
Sm4 -0.00702 0.00543 0.00333
Sm5 -0.00019 -0.00013 0.00048
Sm6 -0.00009 0.00014 -0.00090
Sm7 -0.00028 0.00004 0.00171
Sm8 -0.00003 -0.00003 0.00088
Au1 0.00013 0.00067 -0.00061
Au2 0.00090 -0.00055 -0.00021
Au3 -0.00001 0.00057 0.00033
Au4 -0.00014 -0.00064 0.00060
Au5 -0.00090 0.00056 0.00003
Au6 -0.00015 -0.00077 -0.00010

Br2 moved by -0.00016 0.01500 0.00003
Br1 0.00064 0.00731 -0.00048
Br2 0.00048 -0.05360 -0.00113
Br3 0.00120 -0.00003 0.00031
Br4 -0.00119 0.00008 -0.00031
Br5 0.00055 -0.00023 -0.00136
Br6 -0.00045 -0.00009 -0.00010
Br7 -0.00081 0.00108 -0.00029
Br8 0.00068 -0.00068 0.00202
Br9 0.00123 0.00111 -0.00016
Br10 -0.00123 -0.00096 0.00005
Br11 -0.00092 0.00013 -0.00051
Br12 0.00093 -0.00021 0.00061
Br13 0.00183 -0.00445 -0.00018
Br14 0.00318 0.00423 0.00596
Br15 -0.00133 -0.00009 -0.00053
Br16 -0.00055 0.00357 0.00125
Br17 -0.01022 0.00640 0.00102
Br18 0.00888 0.00652 0.00019
Br19 0.00216 0.00350 -0.00008
Br20 -0.00145 0.00404 -0.00725
Br21 -0.00239 -0.00035 0.00041
Br22 -0.00075 -0.00197 0.00092
Sm1 0.00066 0.01049 -0.00941
Sm2 0.00059 0.00710 0.00002
Sm3 0.00065 -0.00425 -0.00032
Sm4 -0.00238 0.01114 0.00924
Sm5 -0.00004 -0.00051 -0.00017
Sm6 0.00018 0.00045 -0.00100
Sm7 -0.00017 0.00021 0.00015
Sm8 0.00010 0.00012 0.00090
Au1 0.00005 0.00058 -0.00055
Au2 0.00097 -0.00050 -0.00012
Au3 0.00010 0.00065 0.00020
Au4 -0.00014 -0.00064 0.00065
Au5 -0.00091 0.00050 0.00018
Au6 -0.00013 -0.00064 -0.00015

Br2 moved by 0.00016 -0.01500 -0.00003
Br1 0.00080 -0.00715 -0.00056
Br2 0.00064 0.05425 0.00122
Br3 0.00116 -0.00016 0.00031
Br4 -0.00117 0.00011 -0.00033
Br5 0.00039 0.00011 0.00150
Br6 -0.00048 0.00020 -0.00011
Br7 -0.00077 -0.00013 -0.00029
Br8 0.00090 -0.00027 -0.00150
Br9 0.00129 0.00087 -0.00014
Br10 -0.00128 -0.00101 0.00024
Br11 -0.00093 0.00010 -0.00065
Br12 0.00092 -0.00003 0.00054
Br13 0.00195 0.00484 0.00016
Br14 -0.00152 -0.00430 -0.00773
Br15 -0.00308 -0.00011 0.00072
Br16 -0.00078 -0.00410 0.00137
Br17 0.00899 -0.00661 -0.00001
Br18 -0.01042 -0.00713 0.00103
Br19 0.00223 -0.00327 -0.00009
Br20 0.00283 -0.00353 0.00475
Br21 -0.00137 -0.00007 -0.00034
Br22 -0.00087 0.00207 0.00105
Sm1 -0.00160 -0.01068 0.00880
Sm2 0.00046 -0.00628 -0.00015
Sm3 0.00066 0.00353 -0.00029
Sm4 0.00109 -0.01105 -0.00946
Sm5 -0.00012 0.00035 -0.00019
Sm6 0.00018 -0.00030 -0.00102
Sm7 -0.00020 -0.00036 0.00190
Sm8 0.00005 0.00004 -0.00050
Au1 0.00021 0.00071 -0.00066
Au2 0.00087 -0.00057 -0.00015
Au3 0.00006 0.00067 0.00019
Au4 -0.00012 -0.00064 0.00057
Au5 -0.00093 0.00058 0.00008
Au6 -0.00004 -0.00069 -0.00023

Br2 moved by 0.00056 0.00172 0.01489
Br1 0.00017 0.00090 -0.00363
Br2 -0.01020 -0.00684 -0.08112
Br3 0.00114 -0.00012 0.00098
Br4 -0.00118 0.00006 0.00036
Br5 0.00020 0.00005 0.00158
Br6 -0.00077 0.00008 0.00153
Br7 -0.00046 0.00040 0.00150
Br8 0.00056 -0.00070 0.00215
Br9 0.00111 0.00074 0.00064
Br10 -0.00129 -0.00112 0.00094
Br11 -0.00075 0.00010 0.00020
Br12 0.00101 0.00000 0.00106
Br13 0.01364 -0.00037 0.01651
Br14 0.00416 0.00796 0.00888
Br15 -0.00256 -0.00218 0.00007
Br16 -0.00311 0.00005 0.00192
Br17 -0.00322 0.00082 -0.00220
Br18 -0.00102 0.00036 -0.00218
Br19 0.00404 0.00050 -0.00049
Br20 0.00315 -0.00601 0.00591
Br21 -0.00189 0.00152 -0.00004
Br22 -0.00387 -0.00020 0.00769
Sm1 0.00053 -0.00846 0.02108
Sm2 -0.00076 0.00128 0.00208
Sm3 0.00060 -0.00081 0.00266
Sm4 -0.00030 0.01133 0.02376
Sm5 0.00004 -0.00001 -0.00252
Sm6 0.00002 -0.00007 -0.00446
Sm7 0.00007 0.00024 -0.00268
Sm8 0.00032 -0.00012 -0.00282
Au1 0.00011 0.00058 -0.00041
Au2 0.00099 -0.00057 0.00035
Au3 0.00034 0.00106 -0.00016
Au4 -0.00014 -0.00070 0.00070
Au5 -0.00084 0.00051 0.00066
Au6 0.00016 -0.00025 -0.00053

Br2 moved by -0.00056 -0.00172 -0.01489
Br1 0.00123 -0.00072 0.00261
Br2 0.01185 0.00778 0.08161
Br3 0.00122 -0.00007 -0.00035
Br4 -0.00118 0.00012 -0.00098
Br5 0.00073 -0.00017 -0.00138
Br6 -0.00016 0.00003 -0.00171
Br7 -0.00111 0.00056 -0.00206
Br8 0.00102 -0.00025 -0.00157
Br9 0.00141 0.00123 -0.00093
Br10 -0.00122 -0.00086 -0.00065
Br11 -0.00111 0.00013 -0.00136
Br12 0.00085 -0.00024 0.00009
Br13 -0.01027 0.00079 -0.01704
Br14 -0.00242 -0.00779 -0.01051
Br15 -0.00184 0.00193 0.00010
Br16 0.00180 -0.00060 0.00071
Br17 0.00174 -0.00094 0.00323
Br18 -0.00080 -0.00109 0.00340
Br19 0.00033 -0.00029 0.00032
Br20 -0.00172 0.00637 -0.00838
Br21 -0.00186 -0.00189 0.00010
Br22 0.00234 0.00031 -0.00592
Sm1 -0.00147 0.00841 -0.02160
Sm2 0.00194 -0.00046 -0.00206
Sm3 0.00071 0.00009 -0.00316
Sm4 -0.00095 -0.01176 -0.02434
Sm5 -0.00019 -0.00015 0.00213
Sm6 0.00035 0.00023 0.00242
Sm7 -0.00044 -0.00038 0.00469
Sm8 -0.00016 0.00027 0.00318
Au1 0.00015 0.00071 -0.00080
Au2 0.00084 -0.00050 -0.00062
Au3 -0.00018 0.00026 0.00054
Au4 -0.00013 -0.00059 0.00051
Au5 -0.00099 0.00056 -0.00039
Au6 -0.00032 -0.00107 0.00015

Br3 moved by 0.01500 -0.00026 0.00002
Br1 0.00067 0.00007 -0.00056
Br2 0.00084 0.00034 -0.00066
Br3 -0.07596 0.01215 -0.00143
Br4 0.01247 -0.00078 0.00278
Br5 -0.00055 -0.00063 0.00111
Br6 -0.00061 0.00033 -0.00080
Br7 -0.00077 -0.00003 -0.00077
Br8 -0.00024 -0.00027 0.00140
Br9 0.00037 0.00220 0.00126
Br10 -0.00049 -0.00039 0.00017
Br11 0.00057 -0.00183 -0.00005
Br12 -0.00071 -0.00267 0.00284
Br13 0.00190 0.00020 -0.00005
Br14 0.00055 -0.00006 -0.00097
Br15 -0.00214 -0.00013 0.00000
Br16 -0.00089 -0.00027 0.00171
Br17 -0.00070 -0.00008 0.00050
Br18 -0.00087 -0.00033 0.00063
Br19 0.00217 0.00011 -0.00011
Br20 0.00063 0.00027 -0.00188
Br21 -0.00181 -0.00018 -0.00001
Br22 -0.00107 0.00002 0.00098
Sm1 -0.00032 -0.00034 0.00042
Sm2 0.00052 0.00025 0.00015
Sm3 0.00069 -0.00018 -0.00004
Sm4 -0.00052 0.00027 0.00066
Sm5 0.03073 0.00119 0.01615
Sm6 0.00248 -0.00036 -0.00205
Sm7 0.00264 -0.00056 0.00174
Sm8 0.01974 0.00207 -0.01936
Au1 -0.00053 0.00857 -0.00013
Au2 0.01078 -0.02247 -0.00281
Au3 0.00075 0.00079 0.00053
Au4 -0.00144 -0.00072 0.00077
Au5 0.00250 0.00398 -0.00171
Au6 -0.00136 -0.00053 -0.00043

Br3 moved by -0.01500 0.00026 -0.00002
Br1 0.00075 0.00010 -0.00047
Br2 0.00088 0.00031 -0.00058
Br3 0.07685 -0.01182 0.00196
Br4 -0.01542 0.00098 -0.00357
Br5 0.00146 0.00053 -0.00095
Br6 -0.00033 -0.00023 0.00061
Br7 -0.00081 0.00099 0.00021
Br8 0.00179 -0.00071 -0.00088
Br9 0.00215 -0.00021 -0.00154
Br10 -0.00204 -0.00156 0.00012
Br11 -0.00244 0.00201 -0.00110
Br12 0.00258 0.00241 -0.00165
Br13 0.00186 0.00019 -0.00001
Br14 0.00107 -0.00004 -0.00094
Br15 -0.00226 -0.00010 0.00017
Br16 -0.00046 -0.00026 0.00094
Br17 -0.00071 -0.00009 0.00053
Br18 -0.00085 -0.00032 0.00062
Br19 0.00223 0.00012 -0.00007
Br20 0.00072 0.00027 -0.00076
Br21 -0.00194 -0.00021 0.00007
Br22 -0.00055 0.00007 0.00093
Sm1 -0.00063 -0.00047 -0.00024
Sm2 0.00043 0.00056 -0.00033
Sm3 0.00063 -0.00053 -0.00054
Sm4 -0.00080 0.00044 -0.00008
Sm5 -0.02927 -0.00146 -0.01544
Sm6 -0.00207 0.00051 0.00004
Sm7 -0.00301 0.00039 0.00027
Sm8 -0.01912 -0.00191 0.01893
Au1 0.00074 -0.00732 -0.00108
Au2 -0.00899 0.02099 0.00252
Au3 -0.00059 0.00053 -0.00014
Au4 0.00121 -0.00059 0.00043
Au5 -0.00428 -0.00282 0.00194
Au6 0.00122 -0.00077 0.00006

Br3 moved by -0.00016 0.01500 0.00003
Br1 0.00070 0.00000 -0.00053
Br2 0.00086 0.00039 -0.00065
Br3 0.01245 -0.05324 -0.00060
Br4 -0.00211 0.00384 -0.00001
Br5 -0.00141 0.00254 -0.00480
Br6 -0.00018 0.00032 -0.00049
Br7 -0.00094 -0.00016 -0.00020
Br8 0.00315 0.00285 0.00611
Br9 0.00083 0.00211 0.00191
Br10 -0.00185 -0.00032 0.00013
Br11 -0.00120 -0.00045 -0.00053
Br12 0.00158 0.00341 -0.00409
Br13 0.00187 0.00035 -0.00004
Br14 0.00083 0.00003 -0.00082
Br15 -0.00220 -0.00016 0.00010
Br16 -0.00069 -0.00038 0.00142
Br17 -0.00070 -0.00006 0.00047
Br18 -0.00088 -0.00034 0.00059
Br19 0.00220 0.00005 -0.00011
Br20 0.00072 0.00022 -0.00146
Br21 -0.00187 -0.00016 -0.00001
Br22 -0.00068 0.00042 0.00073
Sm1 -0.00054 -0.00020 0.00071
Sm2 0.00049 0.00035 0.00002
Sm3 0.00061 -0.00028 -0.00035
Sm4 -0.00064 0.00042 -0.00031
Sm5 -0.00468 0.00082 -0.00383
Sm6 -0.00006 0.00224 0.00166
Sm7 -0.00071 0.00163 -0.00098
Sm8 -0.00237 0.00047 0.00518
Au1 -0.00029 0.00881 -0.00110
Au2 -0.01449 0.01483 0.00191
Au3 -0.00020 0.00136 0.00201
Au4 0.00478 0.00164 0.00009
Au5 0.00397 0.00347 -0.00236
Au6 0.00362 0.00315 0.00024

Br3 moved by 0.00016 -0.01500 -0.00003
Br1 0.00071 0.00017 -0.00050
Br2 0.00087 0.00027 -0.00059
Br3 -0.01125 0.05384 0.00137
Br4 -0.00021 -0.00367 -0.00060
Br5 0.00237 -0.00266 0.00513
Br6 -0.00076 -0.00022 0.00030
Br7 -0.00065 0.00113 -0.00037
Br8 -0.00154 -0.00379 -0.00540
Br9 0.00171 -0.00011 -0.00228
Br10 -0.00067 -0.00169 0.00019
Br11 -0.00067 0.00072 -0.00062
Br12 0.00027 -0.00365 0.00515
Br13 0.00188 0.00004 -0.00002
Br14 0.00078 -0.00013 -0.00110
Br15 -0.00220 -0.00006 0.00008
Br16 -0.00065 -0.00016 0.00120
Br17 -0.00072 -0.00011 0.00056
Br18 -0.00084 -0.00031 0.00065
Br19 0.00219 0.00018 -0.00007
Br20 0.00062 0.00032 -0.00116
Br21 -0.00188 -0.00023 0.00007
Br22 -0.00093 -0.00032 0.00119
Sm1 -0.00042 -0.00063 -0.00053
Sm2 0.00046 0.00047 -0.00020
Sm3 0.00071 -0.00043 -0.00023
Sm4 -0.00069 0.00030 0.00089
Sm5 0.00453 -0.00097 0.00345
Sm6 0.00056 -0.00211 -0.00368
Sm7 0.00040 -0.00177 0.00294
Sm8 0.00251 -0.00028 -0.00481
Au1 0.00065 -0.00694 -0.00014
Au2 0.01723 -0.01724 -0.00233
Au3 0.00026 -0.00001 -0.00159
Au4 -0.00507 -0.00300 0.00112
Au5 -0.00570 -0.00239 0.00261
Au6 -0.00387 -0.00453 -0.00065

Br3 moved by 0.00056 0.00172 0.01489
Br1 0.00088 0.00006 0.00017
Br2 0.00106 0.00034 0.00004
Br3 -0.00279 -0.00675 -0.05149
Br4 0.00240 0.00083 -0.00160
Br5 0.00276 -0.00527 0.00588
Br6 -0.00089 -0.00191 -0.00009
Br7 -0.00138 0.00238 0.00014
Br8 0.00430 0.00623 0.00993
Br9 0.00154 0.00462 0.00396
Br10 -0.00096 0.00080 0.00000
Br11 -0.00039 -0.00308 -0.00051
Br12 0.00106 -0.00558 0.00662
Br13 0.00180 0.00022 0.00044
Br14 0.00048 -0.00007 -0.00048
Br15 -0.00214 -0.00013 0.00033
Br16 -0.00076 -0.00026 0.00183
Br17 -0.00052 -0.00009 0.00121
Br18 -0.00065 -0.00032 0.00128
Br19 0.00222 0.00008 0.00002
Br20 0.00048 0.00026 -0.00025
Br21 -0.00179 -0.00016 0.00042
Br22 -0.00035 0.00015 0.00139
Sm1 -0.00061 -0.00077 -0.00197
Sm2 0.00045 0.00045 -0.00155
Sm3 0.00061 -0.00038 -0.00182
Sm4 -0.00075 0.00081 -0.00210
Sm5 0.00859 0.00089 0.00981
Sm6 0.00019 0.00055 0.00318
Sm7 0.00048 0.00090 0.00331
Sm8 -0.01070 -0.00057 0.01902
Au1 -0.00006 0.00025 -0.00128
Au2 -0.00370 0.00482 -0.00500
Au3 -0.00067 0.00047 0.00070
Au4 0.00013 -0.00036 0.00025
Au5 -0.00123 0.00029 -0.00213
Au6 0.00090 0.00030 0.00035

Br3 moved by -0.00056 -0.00172 -0.01489
Br1 0.00054 0.00010 -0.00120
Br2 0.00066 0.00031 -0.00127
Br3 0.00357 0.00644 0.05275
Br4 -0.00476 -0.00063 0.00102
Br5 -0.00177 0.00502 -0.00559
Br6 -0.00004 0.00207 -0.00009
Br7 -0.00019 -0.00145 -0.00071
Br8 -0.00260 -0.00697 -0.00905
Br9 0.00096 -0.00277 -0.00442
Br10 -0.00156 -0.00276 0.00029
Br11 -0.00147 0.00329 -0.00065
Br12 0.00078 0.00549 -0.00562
Br13 0.00195 0.00017 -0.00050
Br14 0.00113 -0.00003 -0.00144
Br15 -0.00226 -0.00010 -0.00015
Br16 -0.00058 -0.00027 0.00079
Br17 -0.00090 -0.00008 -0.00017
Br18 -0.00108 -0.00033 -0.00004
Br19 0.00218 0.00015 -0.00020
Br20 0.00086 0.00027 -0.00238
Br21 -0.00196 -0.00023 -0.00036
Br22 -0.00125 -0.00005 0.00053
Sm1 -0.00035 -0.00006 0.00215
Sm2 0.00050 0.00037 0.00137
Sm3 0.00071 -0.00034 0.00124
Sm4 -0.00057 -0.00008 0.00267
Sm5 -0.00819 -0.00110 -0.00994
Sm6 0.00016 -0.00040 -0.00514
Sm7 -0.00086 -0.00105 -0.00134
Sm8 0.01177 0.00070 -0.01972
Au1 0.00034 0.00099 0.00005
Au2 0.00550 -0.00573 0.00481
Au3 0.00084 0.00086 -0.00032
Au4 -0.00036 -0.00093 0.00097
Au5 -0.00064 0.00076 0.00242
Au6 -0.00107 -0.00165 -0.00074

Br5 moved by 0.01500 -0.00026 0.00002
Br1 0.00053 0.00002 -0.00080
Br2 0.00064 0.00041 -0.00089
Br3 0.00016 -0.00205 0.00295
Br4 -0.00133 0.00038 -0.00072
Br5 -0.06533 0.00586 0.01562
Br6 -0.00043 0.00004 -0.00084
Br7 -0.00076 0.00051 -0.00068
Br8 -0.00033 -0.00081 0.00129
Br9 0.00117 0.00098 -0.00023
Br10 -0.00048 -0.00151 0.00081
Br11 0.01055 0.00005 -0.00182
Br12 0.00075 -0.00021 0.00073
Br13 0.00308 0.00446 -0.00445
Br14 0.00083 -0.00006 -0.00124
Br15 -0.00216 -0.00013 -0.00001
Br16 0.00204 0.00436 0.00615
Br17 -0.00073 -0.00010 0.00068
Br18 -0.00119 -0.00031 0.00032
Br19 0.00342 -0.00382 -0.00423
Br20 0.00069 0.00028 -0.00158
Br21 -0.00187 -0.00018 -0.00013
Br22 0.00162 -0.00416 0.00557
Sm1 0.00384 -0.00046 0.00739
Sm2 0.00063 0.00030 0.00070
Sm3 0.00079 -0.00025 0.00044
Sm4 0.00236 0.00038 0.00022
Sm5 0.01842 0.01298 -0.00940
Sm6 0.02249 -0.01716 -0.01047
Sm7 0.00013 -0.00014 0.00171
Sm8 0.00082 0.00019 0.00038
Au1 0.00036 0.00106 -0.00036
Au2 0.00110 -0.00091 -0.00585
Au3 0.00022 0.00056 0.00010
Au4 0.00007 -0.00063 0.00048
Au5 -0.00161 0.00054 -0.00168
Au6 -0.00048 -0.00046 -0.00016

Br5 moved by -0.01500 0.00026 -0.00002
Br1 0.00089 0.00014 -0.00024
Br2 0.00109 0.00025 -0.00035
Br3 0.00222 0.00187 -0.00233
Br4 -0.00104 -0.00019 0.00011
Br5 0.06531 -0.00570 -0.01481
Br6 -0.00050 0.00008 0.00065
Br7 -0.00082 0.00044 0.00010
Br8 0.00191 -0.00015 -0.00071
Br9 0.00134 0.00100 -0.00006
Br10 -0.00202 -0.00047 -0.00051
Br11 -0.01229 0.00021 0.00058
Br12 0.00111 -0.00002 0.00042
Br13 0.00068 -0.00412 0.00446
Br14 0.00078 -0.00004 -0.00068
Br15 -0.00223 -0.00009 0.00018
Br16 -0.00335 -0.00483 -0.00347
Br17 -0.00068 -0.00007 0.00035
Br18 -0.00053 -0.00034 0.00091
Br19 0.00099 0.00409 0.00412
Br20 0.00065 0.00026 -0.00105
Br21 -0.00188 -0.00021 0.00019
Br22 -0.00320 0.00420 -0.00359
Sm1 -0.00491 -0.00036 -0.00718
Sm2 0.00033 0.00052 -0.00087
Sm3 0.00054 -0.00047 -0.00100
Sm4 -0.00373 0.00034 0.00036
Sm5 -0.01824 -0.01255 0.00859
Sm6 -0.02150 0.01641 0.00795
Sm7 -0.00050 -0.00002 0.00032
Sm8 -0.00067 -0.00001 0.00000
Au1 -0.00011 0.00023 -0.00085
Au2 0.00067 -0.00016 0.00569
Au3 -0.00006 0.00077 0.00029
Au4 -0.00033 -0.00066 0.00074
Au5 -0.00023 0.00054 0.00193
Au6 0.00032 -0.00087 -0.00022

Br5 moved by -0.00016 0.01500 0.00003
Br1 0.00071 -0.00010 -0.00056
Br2 0.00087 0.00016 -0.00049
Br3 0.00066 0.00254 -0.00521
Br4 -0.00089 0.00036 -0.00238
Br5 0.00510 -0.05792 0.00162
Br6 -0.00049 0.00021 0.00005
Br7 -0.00079 0.00027 -0.00029
Br8 0.00097 0.00445 0.00054
Br9 0.00143 0.00078 0.00014
Br10 -0.00145 0.00135 0.00061
Br11 -0.00070 -0.00213 -0.00050
Br12 0.00089 0.00033 0.00060
Br13 0.00399 0.00378 -0.00467
Br14 0.00080 -0.00004 -0.00093
Br15 -0.00219 -0.00012 0.00012
Br16 0.00402 0.00509 0.00749
Br17 -0.00068 0.00044 0.00061
Br18 -0.00085 -0.00047 0.00066
Br19 0.00027 0.00327 0.00406
Br20 0.00066 0.00024 -0.00128
Br21 -0.00187 -0.00019 0.00004
Br22 -0.00472 0.00430 -0.00393
Sm1 -0.00053 0.00398 -0.00024
Sm2 0.00050 0.00041 -0.00018
Sm3 0.00063 -0.00040 -0.00043
Sm4 -0.00046 -0.00274 0.00009
Sm5 0.01004 0.01449 -0.00490
Sm6 -0.01376 0.01633 0.00340
Sm7 -0.00018 -0.00029 0.00091
Sm8 0.00000 0.00056 0.00068
Au1 0.00044 0.00107 0.00089
Au2 0.00041 -0.00203 0.00123
Au3 -0.00136 0.00125 0.00115
Au4 -0.00052 -0.00029 0.00130
Au5 -0.00068 0.00135 0.00011
Au6 -0.00027 -0.00031 -0.00032

Br5 moved by 0.00016 -0.01500 -0.00003
Br1 0.00070 0.00025 -0.00049
Br2 0.00084 0.00051 -0.00076
Br3 0.00169 -0.00269 0.00575
Br4 -0.00146 -0.00019 0.00171
Br5 -0.00585 0.05780 -0.00077
Br6 -0.00045 -0.00010 -0.00025
Br7 -0.00079 0.00069 -0.00030
Br8 0.00064 -0.00539 0.00005
Br9 0.00109 0.00120 -0.00044
Br10 -0.00106 -0.00333 -0.00030
Br11 -0.00118 0.00235 -0.00063
Br12 0.00096 -0.00057 0.00055
Br13 -0.00029 -0.00340 0.00469
Br14 0.00082 -0.00006 -0.00100
Br15 -0.00221 -0.00010 0.00005
Br16 -0.00527 -0.00560 -0.00475
Br17 -0.00074 -0.00061 0.00042
Br18 -0.00089 -0.00018 0.00056
Br19 0.00409 -0.00303 -0.00416
Br20 0.00069 0.00029 -0.00136
Br21 -0.00189 -0.00020 0.00001
Br22 0.00317 -0.00421 0.00593
Sm1 -0.00041 -0.00479 0.00049
Sm2 0.00046 0.00041 0.00003
Sm3 0.00069 -0.00031 -0.00011
Sm4 -0.00084 0.00345 0.00048
Sm5 -0.00952 -0.01396 0.00399
Sm6 0.01502 -0.01690 -0.00591
Sm7 -0.00018 0.00014 0.00114
Sm8 0.00016 -0.00039 -0.00028
Au1 -0.00017 0.00021 -0.00213
Au2 0.00142 0.00098 -0.00142
Au3 0.00154 0.00006 -0.00079
Au4 0.00026 -0.00100 -0.00009
Au5 -0.00116 -0.00028 0.00015
Au6 0.00011 -0.00102 -0.00006

Br5 moved by 0.00056 0.00172 0.01489
Br1 0.00111 0.00159 0.00116
Br2 0.00130 -0.00113 0.00102
Br3 0.00199 -0.00473 0.00601
Br4 -0.00186 -0.00026 -0.00048
Br5 0.01346 -0.00507 -0.05656
Br6 -0.00121 0.00021 0.00153
Br7 -0.00141 0.00053 0.00173
Br8 0.00167 0.00003 -0.00250
Br9 0.00278 0.00089 0.00188
Br10 -0.00238 0.00030 -0.00198
Br11 -0.00148 -0.00015 -0.00212
Br12 0.00125 -0.00033 0.00126
Br13 -0.00093 -0.00559 0.00421
Br14 0.00037 -0.00006 0.00085
Br15 -0.00202 -0.00018 0.00091
Br16 0.00565 0.00788 0.00517
Br17 -0.00032 -0.00003 0.00245
Br18 0.00021 -0.00032 0.00219
Br19 -0.00102 0.00621 0.00476
Br20 0.00031 0.00017 0.00040
Br21 -0.00165 -0.00014 0.00090
Br22 0.00411 -0.00593 0.00284
Sm1 0.00047 -0.00026 0.00100
Sm2 0.00004 0.00029 -0.00431
Sm3 0.00017 -0.00025 -0.00477
Sm4 -0.00120 0.00002 0.00062
Sm5 -0.00691 -0.00639 0.01161
Sm6 -0.01087 0.00972 0.01265
Sm7 0.00070 -0.00348 -0.00205
Sm8 0.00137 0.00326 -0.00343
Au1 0.00016 0.00209 0.00051
Au2 -0.00402 0.00139 0.01114
Au3 -0.00005 0.00020 0.00116
Au4 0.00070 -0.00050 0.00082
Au5 -0.00079 0.00080 -0.00015
Au6 0.00027 -0.00073 -0.00045

Br5 moved by -0.00056 -0.00172 -0.01489
Br1 0.00030 -0.00138 -0.00219
Br2 0.00042 0.00174 -0.00225
Br3 0.00034 0.00469 -0.00548
Br4 -0.00050 0.00046 -0.00012
Br5 -0.01319 0.00490 0.05613
Br6 0.00028 -0.00010 -0.00170
Br7 -0.00017 0.00042 -0.00230
Br8 -0.00009 -0.00098 0.00305
Br9 -0.00030 0.00108 -0.00219
Br10 -0.00014 -0.00229 0.00228
Br11 -0.00043 0.00039 0.00099
Br12 0.00060 0.00010 -0.00010
Br13 0.00462 0.00587 -0.00421
Br14 0.00124 -0.00003 -0.00276
Br15 -0.00238 -0.00004 -0.00073
Br16 -0.00687 -0.00828 -0.00251
Br17 -0.00109 -0.00014 -0.00142
Br18 -0.00192 -0.00033 -0.00095
Br19 0.00532 -0.00584 -0.00483
Br20 0.00104 0.00037 -0.00302
Br21 -0.00210 -0.00025 -0.00084
Br22 -0.00566 0.00597 -0.00094
Sm1 -0.00129 -0.00055 0.00025
Sm2 0.00091 0.00053 0.00411
Sm3 0.00115 -0.00047 0.00418
Sm4 -0.00014 0.00069 0.00002
Sm5 0.00693 0.00649 -0.01204
Sm6 0.01153 -0.00988 -0.01470
Sm7 -0.00107 0.00338 0.00402
Sm8 -0.00122 -0.00316 0.00378
Au1 0.00010 -0.00085 -0.00175
Au2 0.00602 -0.00253 -0.01188
Au3 0.00020 0.00114 -0.00079
Au4 -0.00096 -0.00080 0.00037
Au5 -0.00104 0.00027 0.00046
Au6 -0.00044 -0.00059 0.00005

Br7 moved by 0.01500 -0.00026 0.00002
Br1 0.00032 0.00008 -0.00077
Br2 0.00086 0.00030 -0.00028
Br3 0.00121 -0.00022 -0.00031
Br4 -0.00218 0.00237 0.00283
Br5 0.00050 -0.00005 -0.00053
Br6 -0.00158 0.00011 0.00081
Br7 -0.06293 -0.00205 0.00860
Br8 0.00084 -0.00058 -0.00008
Br9 0.01236 0.00159 -0.00095
Br10 -0.00131 -0.00107 0.00031
Br11 -0.00106 0.00028 -0.00032
Br12 0.00206 0.00048 0.00154
Br13 0.00192 0.00021 -0.00009
Br14 0.00318 0.00492 0.00403
Br15 -0.00089 0.00427 -0.00437
Br16 -0.00067 -0.00026 0.00109
Br17 -0.00085 0.00002 0.00028
Br18 -0.00104 -0.00042 0.00042
Br19 0.00221 0.00010 -0.00023
Br20 0.00447 -0.00633 0.00518
Br21 -0.00028 -0.00500 -0.00487
Br22 -0.00079 0.00006 0.00077
Sm1 -0.00033 -0.00026 0.00073
Sm2 0.00401 0.00065 -0.00039
Sm3 0.00530 -0.00054 0.00720
Sm4 -0.00052 0.00022 0.00087
Sm5 0.00068 0.00007 0.00034
Sm6 0.00076 0.00023 -0.00072
Sm7 0.01747 0.01433 -0.00833
Sm8 0.01677 -0.01282 -0.00967
Au1 0.00016 0.00068 -0.00111
Au2 0.00111 -0.00038 -0.00125
Au3 -0.00050 0.00076 0.00004
Au4 -0.00144 -0.00107 -0.00015
Au5 -0.00102 0.00048 -0.00092
Au6 0.00118 -0.00114 0.00029

Br7 moved by -0.01500 0.00026 -0.00002
Br1 0.00109 0.00010 -0.00025
Br2 0.00086 0.00036 -0.00095
Br3 0.00116 0.00004 0.00093
Br4 -0.00021 -0.00218 -0.00346
Br5 0.00044 -0.00007 0.00072
Br6 0.00065 -0.00001 -0.00100
Br7 0.06208 0.00312 -0.00972
Br8 0.00073 -0.00038 0.00066
Br9 -0.00992 0.00037 0.00073
Br10 -0.00120 -0.00092 -0.00001
Br11 -0.00080 -0.00005 -0.00084
Br12 -0.00021 -0.00072 -0.00039
Br13 0.00183 0.00018 0.00003
Br14 -0.00158 -0.00508 -0.00600
Br15 -0.00351 -0.00445 0.00448
Br16 -0.00067 -0.00027 0.00155
Br17 -0.00056 -0.00020 0.00076
Br18 -0.00069 -0.00021 0.00083
Br19 0.00218 0.00012 0.00006
Br20 -0.00318 0.00698 -0.00791
Br21 -0.00347 0.00454 0.00484
Br22 -0.00082 0.00004 0.00115
Sm1 -0.00063 -0.00056 -0.00057
Sm2 -0.00302 0.00017 0.00020
Sm3 -0.00385 -0.00018 -0.00778
Sm4 -0.00081 0.00050 -0.00031
Sm5 -0.00083 -0.00022 -0.00073
Sm6 -0.00039 -0.00008 -0.00132
Sm7 -0.01823 -0.01523 0.01078
Sm8 -0.01694 0.01357 0.01050
Au1 0.00010 0.00061 -0.00010
Au2 0.00071 -0.00070 0.00097
Au3 0.00065 0.00057 0.00034
Au4 0.00117 -0.00019 0.00128
Au5 -0.00081 0.00060 0.00120
Au6 -0.00134 -0.00018 -0.00066

Br7 moved by -0.00016 0.01500 0.00003
Br1 0.00071 -0.00005 -0.00057
Br2 0.00085 0.00093 -0.00077
Br3 0.00064 -0.00075 0.00237
Br4 -0.00089 0.00340 0.00597
Br5 0.00050 -0.00026 0.00019
Br6 -0.00071 0.00498 -0.00016
Br7 -0.00297 -0.06178 -0.00003
Br8 0.00069 -0.00019 0.00007
Br9 0.00112 -0.00067 -0.00010
Br10 -0.00127 -0.00055 0.00015
Br11 -0.00094 -0.00049 -0.00105
Br12 0.00108 0.00372 0.00049
Br13 0.00186 0.00017 -0.00005
Br14 0.00539 0.00523 0.00474
Br15 -0.00001 0.00353 -0.00468
Br16 -0.00063 -0.00022 0.00123
Br17 -0.00072 -0.00040 0.00058
Br18 -0.00087 -0.00052 0.00043
Br19 0.00219 0.00014 -0.00012
Br20 -0.00549 0.00709 -0.00912
Br21 -0.00426 0.00362 0.00482
Br22 -0.00080 0.00002 0.00088
Sm1 -0.00052 -0.00051 0.00018
Sm2 0.00027 -0.00318 0.00013
Sm3 0.00056 0.00461 0.00063
Sm4 -0.00065 0.00041 0.00054
Sm5 0.00010 0.00003 -0.00096
Sm6 -0.00006 -0.00007 -0.00071
Sm7 0.01378 0.01691 -0.00499
Sm8 -0.00896 0.01357 0.00624
Au1 0.00054 0.00055 -0.00225
Au2 0.00095 -0.00086 -0.00003
Au3 0.00062 0.00003 0.00049
Au4 -0.00047 0.00151 -0.00374
Au5 -0.00071 0.00077 0.00049
Au6 -0.00092 -0.00072 -0.00130

Br7 moved by 0.00016 -0.01500 -0.00003
Br1 0.00071 0.00022 -0.00045
Br2 0.00088 -0.00028 -0.00047
Br3 0.00170 0.00055 -0.00170
Br4 -0.00146 -0.00319 -0.00651
Br5 0.00044 0.00015 0.00001
Br6 -0.00025 -0.00485 -0.00004
Br7 0.00305 0.06280 -0.00131
Br8 0.00088 -0.00077 0.00051
Br9 0.00142 0.00266 -0.00022
Br10 -0.00124 -0.00142 0.00014
Br11 -0.00092 0.00073 -0.00010
Br12 0.00076 -0.00396 0.00065
Br13 0.00189 0.00022 0.00000
Br14 -0.00386 -0.00535 -0.00676
Br15 -0.00434 -0.00375 0.00477
Br16 -0.00071 -0.00031 0.00141
Br17 -0.00069 0.00021 0.00047
Br18 -0.00085 -0.00012 0.00083
Br19 0.00221 0.00009 -0.00005
Br20 0.00671 -0.00651 0.00635
Br21 0.00056 -0.00403 -0.00485
Br22 -0.00082 0.00008 0.00105
Sm1 -0.00044 -0.00031 -0.00004
Sm2 0.00067 0.00399 -0.00030
Sm3 0.00075 -0.00532 -0.00126
Sm4 -0.00068 0.00030 0.00000
Sm5 -0.00025 -0.00019 0.00056
Sm6 0.00042 0.00022 -0.00134
Sm7 -0.01501 -0.01784 0.00753
Sm8 0.00849 -0.01277 -0.00532
Au1 -0.00029 0.00074 0.00105
Au2 0.00089 -0.00021 -0.00023
Au3 -0.00046 0.00130 -0.00011
Au4 0.00021 -0.00277 0.00497
Au5 -0.00113 0.00030 -0.00021
Au6 0.00075 -0.00061 0.00095

Br7 moved by 0.00056 0.00172 0.01489
Br1 0.00184 0.00005 0.00102
Br2 0.00123 0.00040 0.00115
Br3 0.00063 -0.00009 0.00095
Br4 0.00006 0.00640 0.00945
Br5 0.00008 -0.00008 0.00211
Br6 0.00047 0.00089 -0.00290
Br7 0.00596 -0.00611 -0.06867
Br8 0.00041 -0.00067 0.00196
Br9 0.00099 0.00116 -0.00193
Br10 -0.00128 -0.00118 0.00082
Br11 -0.00063 0.00095 0.00126
Br12 -0.00120 0.00001 -0.00192
Br13 0.00202 0.00019 0.00071
Br14 0.00674 0.00759 0.00226
Br15 -0.00506 -0.00562 0.00380
Br16 -0.00112 -0.00028 0.00289
Br17 -0.00030 -0.00187 0.00217
Br18 -0.00050 0.00138 0.00223
Br19 0.00237 0.00015 0.00073
Br20 0.00659 -0.00706 0.00129
Br21 -0.00528 0.00604 0.00477
Br22 -0.00109 0.00008 0.00286
Sm1 -0.00091 -0.00029 -0.00407
Sm2 0.00008 0.00001 0.00063
Sm3 0.00267 0.00049 0.00888
Sm4 -0.00107 0.00022 -0.00381
Sm5 0.00088 -0.00073 -0.00335
Sm6 0.00142 0.00081 -0.00405
Sm7 -0.00776 -0.00529 0.01333
Sm8 -0.00831 0.00846 0.01455
Au1 0.00002 0.00007 -0.00049
Au2 0.00015 -0.00071 0.00191
Au3 -0.00051 0.00139 -0.00015
Au4 -0.00093 -0.00636 0.00850
Au5 -0.00070 0.00084 0.00041
Au6 0.00206 -0.00124 0.00071

Br7 moved by -0.00056 -0.00172 -0.01489
Br1 -0.00044 0.00012 -0.00207
Br2 0.00050 0.00025 -0.00238
Br3 0.00172 -0.00010 -0.00034
Br4 -0.00236 -0.00595 -0.00979
Br5 0.00085 -0.00003 -0.00193
Br6 -0.00140 -0.00077 0.00273
Br7 -0.00696 0.00672 0.06916
Br8 0.00117 -0.00028 -0.00141
Br9 0.00158 0.00083 0.00160
Br10 -0.00123 -0.00080 -0.00052
Br11 -0.00123 -0.00071 -0.00241
Br12 0.00306 -0.00022 0.00307
Br13 0.00173 0.00020 -0.00077
Br14 -0.00526 -0.00782 -0.00422
Br15 0.00073 0.00550 -0.00367
Br16 -0.00022 -0.00025 -0.00028
Br17 -0.00112 0.00175 -0.00115
Br18 -0.00122 -0.00207 -0.00100
Br19 0.00202 0.00008 -0.00091
Br20 -0.00532 0.00767 -0.00390
Br21 0.00163 -0.00658 -0.00482
Br22 -0.00052 0.00002 -0.00095
Sm1 -0.00004 -0.00053 0.00427
Sm2 0.00090 0.00082 -0.00087
Sm3 -0.00153 -0.00122 -0.01102
Sm4 -0.00024 0.00050 0.00441
Sm5 -0.00102 0.00056 0.00300
Sm6 -0.00105 -0.00066 0.00209
Sm7 0.00728 0.00499 -0.01135
Sm8 0.00808 -0.00783 -0.01394
Au1 0.00024 0.00121 -0.00074
Au2 0.00164 -0.00037 -0.00212
Au3 0.00066 -0.00006 0.00053
Au4 0.00070 0.00489 -0.00704
Au5 -0.00114 0.00023 -0.00016
Au6 -0.00218 -0.00010 -0.00109

Br9 moved by 0.01500 -0.00026 0.00002
Br1 0.00069 0.00011 -0.00062
Br2 0.00082 0.00029 -0.00076
Br3 0.00026 -0.00057 0.00062
Br4 -0.00044 -0.00049 0.00000
Br5 0.00038 0.00011 0.00164
Br6 0.00031 -0.00017 -0.00125
Br7 0.01037 0.00047 -0.00103
Br8 0.00073 -0.00050 0.00027
Br9 -0.05815 -0.00798 0.00313
Br10 0.00118 0.00121 -0.00203
Br11 -0.00060 -0.00001 -0.00049
Br12 -0.00074 -0.00059 0.00019
Br13 0.00185 0.00013 -0.00003
Br14 0.00216 -0.00210 -0.00343
Br15 -0.00194 -0.00025 -0.00001
Br16 -0.00040 -0.00004 0.00106
Br17 -0.00072 -0.00010 0.00042
Br18 -0.00079 -0.00030 0.00058
Br19 0.00218 0.00020 -0.00006
Br20 0.00285 0.00308 -0.00486
Br21 -0.00116 0.00021 0.00032
Br22 -0.00075 -0.00002 0.00092
Sm1 -0.00065 -0.00053 -0.00009
Sm2 0.00028 0.00023 0.00031
Sm3 0.00082 -0.00020 0.00029
Sm4 -0.00074 0.00047 0.00057
Sm5 -0.00055 -0.00093 -0.00103
Sm6 -0.00140 0.00106 -0.00131
Sm7 0.01671 -0.01263 0.00501
Sm8 0.01873 0.01164 0.00487
Au1 0.00155 0.00025 -0.00061
Au2 0.00421 -0.00230 0.00465
Au3 -0.00169 -0.00010 0.00058
Au4 0.00150 0.00125 -0.00121
Au5 -0.00094 0.00023 0.00251
Au6 0.00407 0.00884 -0.00912

Br9 moved by -0.01500 0.00026 -0.00002
Br1 0.00072 0.00006 -0.00042
Br2 0.00090 0.00036 -0.00048
Br3 0.00209 0.00037 -0.00002
Br4 -0.00194 0.00070 -0.00062
Br5 0.00055 -0.00023 -0.00144
Br6 -0.00124 0.00028 0.00106
Br7 -0.01189 0.00048 0.00042
Br8 0.00084 -0.00045 0.00029
Br9 0.05932 0.01026 -0.00410
Br10 -0.00369 -0.00319 0.00234
Br11 -0.00126 0.00024 -0.00067
Br12 0.00259 0.00032 0.00097
Br13 0.00190 0.00026 -0.00003
Br14 -0.00057 0.00198 0.00150
Br15 -0.00246 0.00003 0.00018
Br16 -0.00094 -0.00049 0.00156
Br17 -0.00070 -0.00007 0.00061
Br18 -0.00094 -0.00035 0.00066
Br19 0.00222 0.00002 -0.00011
Br20 -0.00148 -0.00248 0.00215
Br21 -0.00261 -0.00062 -0.00028
Br22 -0.00086 0.00011 0.00099
Sm1 -0.00030 -0.00029 0.00027
Sm2 0.00069 0.00058 -0.00049
Sm3 0.00052 -0.00051 -0.00086
Sm4 -0.00058 0.00025 0.00001
Sm5 0.00041 0.00076 0.00065
Sm6 0.00177 -0.00090 -0.00072
Sm7 -0.01648 0.01167 -0.00273
Sm8 -0.01794 -0.01074 -0.00418
Au1 -0.00128 0.00106 -0.00064
Au2 -0.00240 0.00122 -0.00490
Au3 0.00182 0.00136 -0.00013
Au4 -0.00176 -0.00256 0.00243
Au5 -0.00089 0.00085 -0.00220
Au6 -0.00412 -0.01035 0.00893

Br9 moved by -0.00016 0.01500 0.00003
Br1 0.00066 0.00003 -0.00074
Br2 0.00079 0.00045 -0.00087
Br3 0.00242 0.00104 0.00389
Br4 -0.00059 0.00078 0.00139
Br5 0.00046 -0.00027 0.00000
Br6 -0.00095 0.00239 0.00095
Br7 -0.00035 -0.00119 0.00006
Br8 0.00072 -0.00004 0.00005
Br9 -0.00892 -0.06362 0.03175
Br10 0.00095 0.00095 -0.00119
Br11 -0.00054 -0.00035 -0.00065
Br12 0.00158 0.00798 0.00062
Br13 0.00183 0.00019 -0.00011
Br14 -0.00241 0.00257 0.00289
Br15 -0.00249 0.00033 -0.00008
Br16 -0.00047 -0.00010 0.00096
Br17 -0.00069 -0.00007 0.00014
Br18 -0.00101 -0.00030 0.00049
Br19 0.00218 0.00014 -0.00020
Br20 0.00499 0.00397 -0.00646
Br21 -0.00160 0.00015 0.00034
Br22 -0.00071 0.00002 0.00081
Sm1 -0.00054 -0.00052 0.00055
Sm2 0.00040 -0.00107 0.00005
Sm3 0.00050 0.00085 0.00036
Sm4 -0.00062 0.00047 0.00095
Sm5 -0.00128 -0.00085 -0.00100
Sm6 -0.00022 0.00104 -0.00087
Sm7 -0.01269 0.01384 -0.00330
Sm8 0.00636 0.00793 0.00201
Au1 0.00116 0.00087 -0.00371
Au2 -0.00163 -0.00123 -0.00188
Au3 -0.00218 -0.00247 -0.00079
Au4 -0.00015 -0.00049 -0.00075
Au5 -0.00103 0.00200 0.00034
Au6 0.01608 0.02461 -0.02600

Br9 moved by 0.00016 -0.01500 -0.00003
Br1 0.00076 0.00014 -0.00029
Br2 0.00093 0.00021 -0.00037
Br3 -0.00004 -0.00121 -0.00321
Br4 -0.00176 -0.00061 -0.00198
Br5 0.00048 0.00015 0.00017
Br6 0.00003 -0.00228 -0.00116
Br7 -0.00127 0.00213 -0.00062
Br8 0.00086 -0.00091 0.00052
Br9 0.01045 0.06617 -0.03370
Br10 -0.00346 -0.00294 0.00150
Br11 -0.00132 0.00058 -0.00050
Br12 0.00032 -0.00805 0.00055
Br13 0.00192 0.00021 0.00004
Br14 0.00406 -0.00268 -0.00486
Br15 -0.00191 -0.00055 0.00024
Br16 -0.00088 -0.00043 0.00166
Br17 -0.00073 -0.00010 0.00088
Br18 -0.00071 -0.00035 0.00074
Br19 0.00222 0.00009 0.00003
Br20 -0.00354 -0.00337 0.00370
Br21 -0.00215 -0.00053 -0.00028
Br22 -0.00090 0.00008 0.00111
Sm1 -0.00042 -0.00030 -0.00037
Sm2 0.00056 0.00186 -0.00022
Sm3 0.00082 -0.00154 -0.00094
Sm4 -0.00070 0.00024 -0.00037
Sm5 0.00114 0.00070 0.00062
Sm6 0.00060 -0.00091 -0.00114
Sm7 0.01313 -0.01478 0.00557
Sm8 -0.00566 -0.00728 -0.00140
Au1 -0.00087 0.00039 0.00253
Au2 0.00343 0.00018 0.00158
Au3 0.00228 0.00379 0.00127
Au4 -0.00008 -0.00078 0.00198
Au5 -0.00081 -0.00093 -0.00006
Au6 -0.01678 -0.02641 0.02679

Br9 moved by 0.00056 0.00172 0.01489
Br1 0.00091 0.00009 -0.00008
Br2 0.00108 0.00033 0.00011
Br3 0.00273 0.00216 0.00471
Br4 -0.00107 0.00013 -0.00025
Br5 0.00038 0.00021 0.00215
Br6 0.00017 0.00079 -0.00221
Br7 -0.00116 0.00034 -0.00199
Br8 0.00094 -0.00042 0.00091
Br9 0.00250 0.02656 -0.07966
Br10 -0.00311 -0.00205 0.00181
Br11 -0.00087 0.00004 -0.00052
Br12 0.00009 0.00064 -0.00029
Br13 0.00195 0.00015 0.00029
Br14 -0.00360 0.00425 0.00304
Br15 -0.00213 -0.00023 0.00021
Br16 -0.00087 -0.00037 0.00195
Br17 -0.00057 0.00000 0.00123
Br18 -0.00068 -0.00041 0.00139
Br19 0.00225 0.00018 0.00024
Br20 -0.00375 -0.00407 0.00310
Br21 -0.00138 0.00023 0.00048
Br22 -0.00095 0.00012 0.00152
Sm1 -0.00069 -0.00026 -0.00171
Sm2 0.00136 -0.00001 0.00005
Sm3 0.00102 -0.00006 -0.00121
Sm4 -0.00079 0.00024 -0.00133
Sm5 -0.00064 0.00001 -0.00093
Sm6 -0.00048 0.00044 -0.00184
Sm7 0.00779 -0.00708 0.00872
Sm8 0.01208 0.01048 0.00984
Au1 -0.00078 -0.00093 0.00119
Au2 0.00824 -0.00219 0.00630
Au3 0.00214 -0.00033 -0.00249
Au4 -0.00191 -0.00083 0.00145
Au5 -0.00094 0.00052 -0.00026
Au6 -0.01925 -0.02866 0.04409

Br9 moved by -0.00056 -0.00172 -0.01489
Br1 0.00050 0.00008 -0.00096
Br2 0.00064 0.00032 -0.00136
Br3 -0.00033 -0.00224 -0.00393
Br4 -0.00130 0.00007 -0.00038
Br5 0.00055 -0.00032 -0.00196
Br6 -0.00111 -0.00065 0.00205
Br7 -0.00045 0.00062 0.00147
Br8 0.00064 -0.00053 -0.00036
Br9 0.00064 -0.02316 0.07766
Br10 0.00059 0.00006 -0.00149
Br11 -0.00098 0.00019 -0.00064
Br12 0.00177 -0.00089 0.00145
Br13 0.00180 0.00024 -0.00035
Br14 0.00533 -0.00447 -0.00505
Br15 -0.00227 0.00001 -0.00004
Br16 -0.00047 -0.00016 0.00066
Br17 -0.00085 -0.00017 -0.00021
Br18 -0.00105 -0.00024 -0.00017
Br19 0.00214 0.00005 -0.00041
Br20 0.00521 0.00472 -0.00581
Br21 -0.00240 -0.00064 -0.00044
Br22 -0.00066 -0.00002 0.00038
Sm1 -0.00026 -0.00056 0.00191
Sm2 -0.00041 0.00083 -0.00024
Sm3 0.00031 -0.00065 0.00063
Sm4 -0.00053 0.00048 0.00194
Sm5 0.00048 -0.00017 0.00057
Sm6 0.00083 -0.00028 -0.00015
Sm7 -0.00822 0.00696 -0.00686
Sm8 -0.01175 -0.01015 -0.00952
Au1 0.00105 0.00217 -0.00239
Au2 -0.00622 0.00108 -0.00641
Au3 -0.00205 0.00154 0.00287
Au4 0.00163 -0.00046 -0.00022
Au5 -0.00089 0.00055 0.00051
Au6 0.01810 0.02580 -0.04275

Br11 moved by 0.01500 -0.00026 0.00002
Br1 0.00090 0.00008 -0.00035
Br2 0.00095 0.00033 -0.00044
Br3 0.00273 -0.00033 0.00088
Br4 -0.00276 0.00064 -0.00005
Br5 0.01184 0.00033 -0.00088
Br6 -0.00065 0.00001 0.00025
Br7 -0.00092 0.00047 0.00002
Br8 0.00191 -0.00037 -0.00191
Br9 0.00160 0.00139 -0.00015
Br10 -0.00291 -0.00053 -0.00070
Br11 -0.07380 -0.00308 -0.01603
Br12 0.00125 -0.00020 0.00071
Br13 0.00234 0.00001 -0.00018
Br14 0.00077 -0.00004 -0.00078
Br15 -0.00219 -0.00011 0.00015
Br16 0.00150 -0.00294 -0.00268
Br17 -0.00069 -0.00011 0.00051
Br18 -0.00083 -0.00032 0.00070
Br19 0.00301 0.00053 0.00007
Br20 0.00066 0.00026 -0.00123
Br21 -0.00186 -0.00020 0.00010
Br22 -0.00013 0.00153 -0.00102
Sm1 -0.00079 -0.00053 0.00049
Sm2 0.00040 0.00047 -0.00042
Sm3 0.00058 -0.00042 -0.00063
Sm4 -0.00122 0.00046 0.00074
Sm5 0.02959 -0.02107 0.00927
Sm6 0.02591 0.02249 0.00578
Sm7 -0.00004 0.00002 0.00101
Sm8 0.00021 0.00036 -0.00042
Au1 0.00048 0.00094 -0.00011
Au2 0.00127 -0.00053 0.00198
Au3 -0.00021 0.00075 0.00023
Au4 0.00062 0.00036 0.00393
Au5 0.00003 0.00046 0.00164
Au6 0.00047 -0.00112 -0.00048

Br11 moved by -0.01500 0.00026 -0.00002
Br1 0.00052 0.00009 -0.00068
Br2 0.00077 0.00032 -0.00080
Br3 -0.00033 0.00015 -0.00027
Br4 0.00041 -0.00049 -0.00052
Br5 -0.01101 -0.00047 0.00111
Br6 -0.00029 0.00010 -0.00044
Br7 -0.00065 0.00048 -0.00058
Br8 -0.00034 -0.00058 0.00250
Br9 0.00092 0.00059 -0.00015
Br10 0.00039 -0.00147 0.00100
Br11 0.07380 0.00318 0.01553
Br12 0.00062 -0.00004 0.00044
Br13 0.00143 0.00037 0.00013
Br14 0.00085 -0.00006 -0.00114
Br15 -0.00221 -0.00012 0.00003
Br16 -0.00282 0.00244 0.00535
Br17 -0.00072 -0.00006 0.00052
Br18 -0.00089 -0.00033 0.00054
Br19 0.00141 -0.00029 -0.00023
Br20 0.00068 0.00027 -0.00140
Br21 -0.00189 -0.00019 -0.00004
Br22 -0.00145 -0.00143 0.00293
Sm1 -0.00020 -0.00029 -0.00032
Sm2 0.00056 0.00035 0.00025
Sm3 0.00074 -0.00030 0.00005
Sm4 -0.00014 0.00026 -0.00017
Sm5 -0.03086 0.02219 -0.01020
Sm6 -0.02623 -0.02351 -0.00809
Sm7 -0.00035 -0.00018 0.00102
Sm8 -0.00008 -0.00019 0.00081
Au1 -0.00022 0.00035 -0.00110
Au2 0.00054 -0.00054 -0.00225
Au3 0.00036 0.00063 0.00018
Au4 -0.00083 -0.00165 -0.00272
Au5 -0.00186 0.00062 -0.00139
Au6 -0.00062 -0.00021 0.00010

Br11 moved by -0.00016 0.01500 0.00003
Br1 0.00063 0.00010 -0.00011
Br2 0.00101 0.00034 -0.00064
Br3 -0.00078 -0.00070 -0.00278
Br4 -0.00364 0.00360 -0.00623
Br5 0.00025 -0.00230 0.00009
Br6 -0.00055 0.00051 -0.00036
Br7 -0.00063 -0.00013 0.00062
Br8 0.00144 0.00336 -0.00004
Br9 0.00112 0.00052 -0.00017
Br10 -0.00157 0.00709 0.00001
Br11 -0.00321 -0.06450 -0.00245
Br12 0.00086 0.00039 0.00077
Br13 0.00173 0.00042 0.00002
Br14 0.00077 -0.00002 -0.00085
Br15 -0.00219 -0.00016 0.00018
Br16 -0.00545 0.00327 0.00747
Br17 -0.00066 0.00010 0.00069
Br18 -0.00082 -0.00042 0.00075
Br19 0.00252 0.00051 0.00011
Br20 0.00067 0.00019 -0.00114
Br21 -0.00185 -0.00016 0.00007
Br22 0.00259 0.00285 -0.00326
Sm1 -0.00038 0.00179 -0.00019
Sm2 0.00054 0.00047 -0.00031
Sm3 0.00055 -0.00046 -0.00088
Sm4 -0.00055 -0.00203 0.00025
Sm5 -0.01277 0.01799 -0.00495
Sm6 0.01930 0.02256 0.00298
Sm7 -0.00117 -0.00037 0.00035
Sm8 0.00078 -0.00001 0.00115
Au1 0.00149 0.00041 0.00110
Au2 0.00114 -0.00112 -0.00044
Au3 -0.00174 0.00360 0.00340
Au4 0.00146 0.00192 0.00481
Au5 -0.00071 0.00022 -0.00049
Au6 -0.00017 0.00015 0.00047

Br11 moved by 0.00016 -0.01500 -0.00003
Br1 0.00078 0.00007 -0.00092
Br2 0.00071 0.00031 -0.00060
Br3 0.00310 0.00049 0.00336
Br4 0.00126 -0.00340 0.00553
Br5 0.00073 0.00219 0.00010
Br6 -0.00039 -0.00039 0.00017
Br7 -0.00095 0.00109 -0.00119
Br8 0.00013 -0.00433 0.00063
Br9 0.00140 0.00146 -0.00013
Br10 -0.00098 -0.00892 0.00028
Br11 0.00383 0.06503 0.00207
Br12 0.00100 -0.00062 0.00038
Br13 0.00202 -0.00003 -0.00007
Br14 0.00085 -0.00008 -0.00106
Br15 -0.00220 -0.00006 -0.00001
Br16 0.00404 -0.00378 -0.00474
Br17 -0.00075 -0.00027 0.00034
Br18 -0.00091 -0.00023 0.00049
Br19 0.00188 -0.00029 -0.00028
Br20 0.00068 0.00034 -0.00149
Br21 -0.00190 -0.00023 -0.00001
Br22 -0.00425 -0.00278 0.00524
Sm1 -0.00058 -0.00261 0.00039
Sm2 0.00042 0.00034 0.00014
Sm3 0.00077 -0.00026 0.00031
Sm4 -0.00077 0.00275 0.00032
Sm5 0.01159 -0.01729 0.00417
Sm6 -0.02022 -0.02363 -0.00532
Sm7 0.00079 0.00020 0.00168
Sm8 -0.00063 0.00019 -0.00077
Au1 -0.00125 0.00087 -0.00235
Au2 0.00070 0.00005 0.00018
Au3 0.00196 -0.00236 -0.00308
Au4 -0.00173 -0.00319 -0.00366
Au5 -0.00114 0.00085 0.00075
Au6 0.00002 -0.00148 -0.00087

Br11 moved by 0.00056 0.00172 0.01489
Br1 0.00086 0.00002 0.00034
Br2 0.00101 0.00040 0.00016
Br3 0.00154 -0.00012 0.00003
Br4 0.00059 -0.00398 0.00550
Br5 -0.00029 -0.00024 -0.00148
Br6 -0.00033 0.00013 0.00057
Br7 -0.00053 -0.00006 0.00170
Br8 0.00188 -0.00010 -0.00237
Br9 0.00134 0.00088 -0.00008
Br10 -0.00174 -0.00002 -0.00076
Br11 -0.01967 -0.00978 -0.03893
Br12 0.00107 0.00013 0.00063
Br13 0.00175 0.00025 -0.00016
Br14 0.00068 -0.00004 -0.00027
Br15 -0.00213 -0.00019 0.00047
Br16 -0.00627 0.00503 0.00706
Br17 -0.00048 -0.00009 0.00134
Br18 -0.00066 -0.00030 0.00111
Br19 0.00249 0.00045 0.00017
Br20 0.00061 0.00014 -0.00064
Br21 -0.00181 -0.00017 0.00033
Br22 -0.00425 -0.00364 0.00390
Sm1 0.00014 -0.00007 -0.00095
Sm2 0.00035 0.00039 -0.00184
Sm3 0.00045 -0.00040 -0.00237
Sm4 0.00040 0.00008 0.00058
Sm5 0.01034 -0.00829 0.00903
Sm6 0.01202 0.01270 0.00788
Sm7 -0.00224 -0.00058 0.00015
Sm8 -0.00092 0.00023 -0.00068
Au1 0.00011 0.00070 -0.00094
Au2 0.00187 -0.00081 0.00110
Au3 -0.00116 0.00370 0.00231
Au4 0.00400 0.00361 0.00681
Au5 -0.00106 0.00010 -0.00030
Au6 0.00004 -0.00006 0.00060

Br11 moved by -0.00056 -0.00172 -0.01489
Br1 0.00056 0.00015 -0.00137
Br2 0.00072 0.00026 -0.00139
Br3 0.00083 -0.00007 0.00061
Br4 -0.00300 0.00432 -0.00628
Br5 0.00127 0.00014 0.00163
Br6 -0.00061 -0.00002 -0.00075
Br7 -0.00105 0.00103 -0.00229
Br8 -0.00029 -0.00086 0.00292
Br9 0.00117 0.00110 -0.00021
Br10 -0.00078 -0.00196 0.00105
Br11 0.01810 0.01006 0.03777
Br12 0.00079 -0.00037 0.00053
Br13 0.00201 0.00014 0.00010
Br14 0.00093 -0.00006 -0.00165
Br15 -0.00227 -0.00004 -0.00030
Br16 0.00479 -0.00542 -0.00430
Br17 -0.00093 -0.00008 -0.00030
Br18 -0.00106 -0.00036 0.00013
Br19 0.00193 -0.00021 -0.00033
Br20 0.00073 0.00039 -0.00199
Br21 -0.00194 -0.00023 -0.00028
Br22 0.00258 0.00366 -0.00194
Sm1 -0.00111 -0.00075 0.00115
Sm2 0.00061 0.00043 0.00166
Sm3 0.00087 -0.00031 0.00180
Sm4 -0.00172 0.00063 0.00002
Sm5 -0.01049 0.00816 -0.00931
Sm6 -0.01171 -0.01264 -0.00975
Sm7 0.00190 0.00043 0.00185
Sm8 0.00108 -0.00007 0.00105
Au1 0.00016 0.00059 -0.00026
Au2 -0.00006 -0.00026 -0.00137
Au3 0.00136 -0.00246 -0.00195
Au4 -0.00439 -0.00503 -0.00583
Au5 -0.00078 0.00098 0.00059
Au6 -0.00019 -0.00129 -0.00101

Br13 moved by 0.01500 -0.00026 0.00002
Br1 0.00051 0.00011 0.00145
Br2 0.00798 0.00040 0.01126
Br3 0.00120 -0.00010 0.00024
Br4 -0.00112 0.00010 -0.00023
Br5 0.00161 0.00204 -0.00288
Br6 -0.00047 0.00007 0.00014
Br7 -0.00074 0.00047 -0.00014
Br8 0.00242 -0.00294 -0.00309
Br9 0.00123 0.00094 -0.00007
Br10 -0.00054 -0.00071 0.00058
Br11 -0.00048 -0.00002 -0.00071
Br12 0.00094 -0.00010 0.00064
Br13 -0.07518 -0.00084 -0.02181
Br14 0.00099 0.00014 -0.00067
Br15 -0.00208 -0.00018 0.00016
Br16 0.00064 -0.00028 -0.00145
Br17 0.00075 0.00074 0.00008
Br18 0.00003 -0.00082 0.00060
Br19 -0.00062 -0.00019 -0.00088
Br20 0.00086 0.00008 -0.00107
Br21 -0.00178 -0.00014 0.00010
Br22 0.01121 0.00007 -0.00090
Sm1 0.02746 0.01848 0.00910
Sm2 -0.00126 0.00052 0.00039
Sm3 0.00015 -0.00049 0.00003
Sm4 0.02695 -0.01749 0.00900
Sm5 -0.00064 -0.00003 0.00025
Sm6 0.00004 0.00008 -0.00038
Sm7 -0.00020 -0.00005 0.00056
Sm8 0.00002 0.00006 -0.00014
Au1 0.00016 0.00062 -0.00058
Au2 0.00092 -0.00055 -0.00002
Au3 0.00014 0.00071 -0.00003
Au4 -0.00012 -0.00063 0.00056
Au5 -0.00091 0.00050 0.00012
Au6 -0.00005 -0.00060 -0.00023

Br13 moved by -0.01500 0.00026 -0.00002
Br1 0.00089 0.00005 -0.00246
Br2 -0.00625 0.00025 -0.01233
Br3 0.00116 -0.00009 0.00039
Br4 -0.00124 0.00009 -0.00040
Br5 -0.00071 -0.00214 0.00305
Br6 -0.00047 0.00005 -0.00032
Br7 -0.00084 0.00049 -0.00043
Br8 -0.00086 0.00196 0.00364
Br9 0.00128 0.00103 -0.00022
Br10 -0.00199 -0.00127 -0.00031
Br11 -0.00139 0.00026 -0.00045
Br12 0.00091 -0.00014 0.00051
Br13 0.07719 0.00129 0.02091
Br14 0.00062 -0.00024 -0.00124
Br15 -0.00231 -0.00005 0.00001
Br16 -0.00197 -0.00026 0.00406
Br17 -0.00220 -0.00093 0.00098
Br18 -0.00177 0.00018 0.00065
Br19 0.00501 0.00041 0.00071
Br20 0.00048 0.00046 -0.00155
Br21 -0.00196 -0.00025 -0.00004
Br22 -0.01271 0.00004 0.00277
Sm1 -0.02762 -0.01820 -0.00857
Sm2 0.00224 0.00030 -0.00057
Sm3 0.00116 -0.00022 -0.00062
Sm4 -0.02736 0.01706 -0.00805
Sm5 0.00051 -0.00013 -0.00063
Sm6 0.00036 0.00007 -0.00164
Sm7 -0.00017 -0.00011 0.00146
Sm8 0.00013 0.00010 0.00051
Au1 0.00010 0.00067 -0.00064
Au2 0.00091 -0.00053 -0.00025
Au3 0.00002 0.00061 0.00041
Au4 -0.00014 -0.00065 0.00065
Au5 -0.00092 0.00058 0.00015
Au6 -0.00011 -0.00072 -0.00015

Br13 moved by -0.00016 0.01500 0.00003
Br1 0.00067 0.00344 -0.00045
Br2 0.00076 -0.00432 -0.00082
Br3 0.00119 0.00006 0.00032
Br4 -0.00117 0.00013 -0.00029
Br5 0.00484 0.00358 -0.00627
Br6 -0.00045 0.00006 -0.00004
Br7 -0.00078 0.00045 -0.00029
Br8 -0.00392 0.00330 0.00638
Br9 0.00119 0.00098 -0.00019
Br10 -0.00084 -0.00065 0.00052
Br11 -0.00111 0.00034 -0.00054
Br12 0.00092 -0.00008 0.00061
Br13 -0.00031 -0.04681 -0.00087
Br14 0.00072 -0.00010 -0.00110
Br15 -0.00227 -0.00009 -0.00024
Br16 -0.00052 0.00569 0.00111
Br17 -0.00119 -0.00011 -0.00146
Br18 0.00002 -0.00046 0.00234
Br19 0.00208 0.01078 -0.00006
Br20 0.00077 0.00025 -0.00120
Br21 -0.00182 -0.00018 0.00037
Br22 -0.00097 -0.00296 0.00088
Sm1 0.01232 0.01437 0.00636
Sm2 0.00056 0.00157 -0.00010
Sm3 0.00066 -0.00163 -0.00027
Sm4 -0.01137 0.01248 -0.00478
Sm5 -0.00001 -0.00222 -0.00021
Sm6 0.00016 0.00197 -0.00107
Sm7 -0.00022 0.00019 0.00106
Sm8 0.00003 -0.00014 0.00020
Au1 0.00006 0.00060 -0.00073
Au2 0.00113 -0.00048 0.00004
Au3 0.00013 0.00076 0.00013
Au4 -0.00021 -0.00065 0.00065
Au5 -0.00088 0.00051 0.00021
Au6 -0.00015 -0.00064 -0.00019

Br13 moved by 0.00016 -0.01500 -0.00003
Br1 0.00075 -0.00327 -0.00057
Br2 0.00085 0.00497 -0.00053
Br3 0.00117 -0.00025 0.00030
Br4 -0.00120 0.00006 -0.00034
Br5 -0.00384 -0.00366 0.00635
Br6 -0.00049 0.00005 -0.00014
Br7 -0.00080 0.00050 -0.00028
Br8 0.00557 -0.00429 -0.00591
Br9 0.00132 0.00100 -0.00010
Br10 -0.00167 -0.00133 -0.00024
Br11 -0.00074 -0.00011 -0.00062
Br12 0.00093 -0.00015 0.00055
Br13 0.00195 0.04715 0.00045
Br14 0.00089 -0.00001 -0.00081
Br15 -0.00212 -0.00013 0.00042
Br16 -0.00080 -0.00622 0.00149
Br17 -0.00020 -0.00005 0.00252
Br18 -0.00172 -0.00020 -0.00106
Br19 0.00235 -0.01055 -0.00011
Br20 0.00057 0.00029 -0.00142
Br21 -0.00193 -0.00022 -0.00031
Br22 -0.00068 0.00305 0.00102
Sm1 -0.01225 -0.01419 -0.00583
Sm2 0.00042 -0.00075 -0.00007
Sm3 0.00066 0.00091 -0.00033
Sm4 0.01103 -0.01270 0.00567
Sm5 -0.00014 0.00206 -0.00017
Sm6 0.00021 -0.00182 -0.00098
Sm7 -0.00015 -0.00034 0.00096
Sm8 0.00012 0.00030 0.00018
Au1 0.00020 0.00068 -0.00048
Au2 0.00071 -0.00059 -0.00030
Au3 0.00003 0.00057 0.00025
Au4 -0.00005 -0.00064 0.00056
Au5 -0.00095 0.00056 0.00006
Au6 -0.00002 -0.00068 -0.00019

Br13 moved by 0.00056 0.00172 0.01489
Br1 0.00077 0.00048 -0.00086
Br2 0.01795 -0.00024 0.01620
Br3 0.00116 -0.00009 0.00078
Br4 -0.00122 0.00006 0.00009
Br5 -0.00346 -0.00422 0.00414
Br6 -0.00062 0.00007 0.00079
Br7 -0.00084 0.00045 0.00047
Br8 -0.00437 0.00454 0.00523
Br9 0.00124 0.00091 0.00018
Br10 -0.00089 -0.00064 0.00061
Br11 -0.00108 0.00018 -0.00071
Br12 0.00100 -0.00007 0.00088
Br13 -0.02265 -0.00611 -0.03995
Br14 0.00075 0.00038 -0.00022
Br15 -0.00213 -0.00045 0.00007
Br16 0.00074 0.00055 -0.00113
Br17 -0.00149 -0.00067 0.00033
Br18 -0.00112 0.00001 0.00071
Br19 0.00127 0.00138 -0.00058
Br20 0.00063 -0.00022 -0.00057
Br21 -0.00179 0.00015 0.00014
Br22 -0.00154 -0.00039 -0.00001
Sm1 0.01008 0.00843 0.01041
Sm2 -0.00197 0.00057 -0.00186
Sm3 0.00060 -0.00052 -0.00076
Sm4 0.00685 -0.00457 0.00930
Sm5 0.00106 -0.00040 -0.00030
Sm6 0.00086 0.00030 -0.00174
Sm7 -0.00010 -0.00012 -0.00049
Sm8 0.00017 0.00011 -0.00118
Au1 0.00014 0.00067 -0.00069
Au2 0.00089 -0.00055 0.00003
Au3 0.00008 0.00075 -0.00001
Au4 -0.00010 -0.00069 0.00063
Au5 -0.00087 0.00048 0.00043
Au6 0.00002 -0.00052 -0.00033

Br13 moved by -0.00056 -0.00172 -0.01489
Br1 0.00065 -0.00031 -0.00019
Br2 -0.01575 0.00087 -0.01698
Br3 0.00120 -0.00010 -0.00016
Br4 -0.00114 0.00013 -0.00072
Br5 0.00447 0.00420 -0.00402
Br6 -0.00031 0.00004 -0.00098
Br7 -0.00074 0.00051 -0.00104
Br8 0.00609 -0.00563 -0.00478
Br9 0.00127 0.00107 -0.00047
Br10 -0.00165 -0.00136 -0.00034
Br11 -0.00078 0.00005 -0.00045
Br12 0.00086 -0.00016 0.00028
Br13 0.02578 0.00640 0.03987
Br14 0.00086 -0.00047 -0.00170
Br15 -0.00226 0.00022 0.00010
Br16 -0.00209 -0.00106 0.00378
Br17 0.00006 0.00049 0.00069
Br18 -0.00062 -0.00066 0.00052
Br19 0.00314 -0.00115 0.00042
Br20 0.00072 0.00075 -0.00206
Br21 -0.00196 -0.00054 -0.00009
Br22 -0.00013 0.00049 0.00197
Sm1 -0.01091 -0.00910 -0.01034
Sm2 0.00290 0.00025 0.00169
Sm3 0.00073 -0.00020 0.00021
Sm4 -0.00823 0.00529 -0.00886
Sm5 -0.00122 0.00025 -0.00008
Sm6 -0.00049 -0.00015 -0.00030
Sm7 -0.00027 -0.00003 0.00253
Sm8 -0.00002 0.00005 0.00157
Au1 0.00013 0.00062 -0.00052
Au2 0.00095 -0.00052 -0.00030
Au3 0.00008 0.00057 0.00039
Au4 -0.00016 -0.00060 0.00059
Au5 -0.00097 0.00059 -0.00017
Au6 -0.00019 -0.00081 -0.00005

Br14 moved by 0.01500 -0.00026 0.00002
Br1 0.00024 -0.00241 0.00273
Br2 0.00018 0.00260 0.00233
Br3 0.00093 -0.00007 0.00000
Br4 -0.00144 0.00021 0.00014
Br5 0.00050 -0.00006 -0.00034
Br6 0.00196 -0.00399 0.00534
Br7 0.00159 0.00506 0.00503
Br8 0.00081 -0.00047 -0.00001
Br9 0.00260 -0.00224 -0.00435
Br10 -0.00120 -0.00090 -0.00001
Br11 -0.00097 0.00008 -0.00070
Br12 0.00163 0.00324 -0.00318
Br13 0.00205 0.00011 -0.00009
Br14 -0.06704 0.00156 0.00715
Br15 -0.00082 -0.00045 0.00143
Br16 -0.00079 -0.00022 0.00096
Br17 -0.00181 -0.00030 -0.00167
Br18 -0.00002 -0.00021 -0.00255
Br19 0.00240 0.00021 -0.00010
Br20 -0.00076 0.00003 -0.00011
Br21 0.01015 -0.00015 -0.00116
Br22 -0.00092 0.00001 0.00062
Sm1 0.00002 -0.00046 0.00065
Sm2 0.02275 -0.01518 -0.01196
Sm3 0.02064 0.01410 -0.01067
Sm4 0.00016 0.00042 0.00067
Sm5 0.00015 -0.00007 0.00039
Sm6 0.00024 0.00006 -0.00033
Sm7 0.00433 -0.00002 0.01088
Sm8 0.00286 -0.00008 -0.00039
Au1 0.00015 0.00068 -0.00049
Au2 0.00089 -0.00060 -0.00023
Au3 0.00001 0.00061 0.00033
Au4 -0.00039 -0.00066 0.00022
Au5 -0.00099 0.00064 -0.00054
Au6 -0.00009 -0.00109 0.00003

Br14 moved by -0.01500 0.00026 -0.00002
Br1 0.00119 0.00258 -0.00377
Br2 0.00156 -0.00194 -0.00357
Br3 0.00144 -0.00012 0.00064
Br4 -0.00092 -0.00002 -0.00076
Br5 0.00044 -0.00005 0.00052
Br6 -0.00287 0.00404 -0.00546
Br7 -0.00315 -0.00405 -0.00556
Br8 0.00078 -0.00049 0.00057
Br9 -0.00009 0.00427 0.00414
Br10 -0.00131 -0.00108 0.00030
Br11 -0.00089 0.00016 -0.00046
Br12 0.00024 -0.00352 0.00439
Br13 0.00170 0.00028 0.00003
Br14 0.06772 -0.00156 -0.00822
Br15 -0.00357 0.00022 -0.00125
Br16 -0.00055 -0.00032 0.00166
Br17 0.00039 0.00012 0.00268
Br18 -0.00170 -0.00044 0.00377
Br19 0.00199 0.00001 -0.00007
Br20 0.00210 0.00051 -0.00250
Br21 -0.01377 -0.00022 0.00115
Br22 -0.00069 0.00009 0.00129
Sm1 -0.00098 -0.00036 -0.00045
Sm2 -0.02127 0.01516 0.01127
Sm3 -0.01894 -0.01410 0.00969
Sm4 -0.00148 0.00029 -0.00007
Sm5 -0.00030 -0.00010 -0.00076
Sm6 0.00013 0.00010 -0.00168
Sm7 -0.00487 -0.00014 -0.00891
Sm8 -0.00275 0.00025 0.00078
Au1 0.00011 0.00061 -0.00074
Au2 0.00094 -0.00048 -0.00004
Au3 0.00015 0.00071 0.00005
Au4 0.00013 -0.00063 0.00100
Au5 -0.00084 0.00043 0.00080
Au6 -0.00007 -0.00023 -0.00042

Br14 moved by -0.00016 0.01500 0.00003
Br1 -0.00088 0.00433 -0.00762
Br2 0.00241 0.00457 0.00668
Br3 0.00117 -0.00002 0.00029
Br4 -0.00120 0.00047 -0.00026
Br5 0.00046 -0.00005 0.00008
Br6 -0.00455 0.00430 -0.00642
Br7 0.00433 0.00578 0.00667
Br8 0.00080 -0.00051 0.00031
Br9 -0.00079 0.00364 0.00411
Br10 -0.00132 -0.00102 0.00022
Br11 -0.00092 0.00015 -0.00057
Br12 0.00243 0.00267 -0.00340
Br13 0.00206 0.00015 0.00039
Br14 0.00120 -0.06064 -0.00272
Br15 -0.00233 0.00553 0.00009
Br16 -0.00065 -0.00019 0.00141
Br17 -0.00070 0.00317 0.00056
Br18 -0.00081 -0.00235 0.00063
Br19 0.00201 0.00007 -0.00050
Br20 0.00061 0.00701 -0.00134
Br21 -0.00205 -0.00320 -0.00004
Br22 -0.00084 0.00013 0.00090
Sm1 -0.00050 0.00095 0.00008
Sm2 -0.01157 0.01240 0.00753
Sm3 0.01226 0.01200 -0.00756
Sm4 -0.00066 -0.00139 0.00026
Sm5 -0.00002 -0.00009 -0.00020
Sm6 0.00021 0.00019 -0.00107
Sm7 -0.00020 0.00452 0.00120
Sm8 0.00029 -0.00274 0.00026
Au1 0.00002 0.00064 -0.00026
Au2 0.00085 -0.00067 -0.00042
Au3 0.00006 0.00066 0.00012
Au4 -0.00028 -0.00070 0.00021
Au5 -0.00086 0.00049 0.00068
Au6 -0.00004 -0.00023 -0.00031

Br14 moved by 0.00016 -0.01500 -0.00003
Br1 0.00226 -0.00412 0.00647
Br2 -0.00072 -0.00395 -0.00804
Br3 0.00119 -0.00017 0.00034
Br4 -0.00117 -0.00027 -0.00037
Br5 0.00048 -0.00007 0.00009
Br6 0.00368 -0.00421 0.00633
Br7 -0.00581 -0.00480 -0.00713
Br8 0.00078 -0.00044 0.00024
Br9 0.00325 -0.00164 -0.00433
Br10 -0.00119 -0.00096 0.00007
Br11 -0.00094 0.00009 -0.00059
Br12 -0.00061 -0.00292 0.00462
Br13 0.00169 0.00024 -0.00046
Br14 -0.00124 0.06052 0.00179
Br15 -0.00204 -0.00576 0.00011
Br16 -0.00069 -0.00035 0.00121
Br17 -0.00073 -0.00335 0.00044
Br18 -0.00092 0.00169 0.00060
Br19 0.00239 0.00016 0.00032
Br20 0.00076 -0.00651 -0.00128
Br21 -0.00172 0.00281 0.00013
Br22 -0.00077 -0.00003 0.00100
Sm1 -0.00045 -0.00177 0.00011
Sm2 0.01335 -0.01228 -0.00826
Sm3 -0.01015 -0.01198 0.00646
Sm4 -0.00066 0.00211 0.00033
Sm5 -0.00013 -0.00007 -0.00016
Sm6 0.00016 -0.00003 -0.00094
Sm7 -0.00017 -0.00466 0.00083
Sm8 -0.00013 0.00290 0.00011
Au1 0.00024 0.00065 -0.00096
Au2 0.00098 -0.00041 0.00014
Au3 0.00010 0.00067 0.00027
Au4 0.00002 -0.00058 0.00099
Au5 -0.00098 0.00059 -0.00042
Au6 -0.00012 -0.00110 -0.00007

Br14 moved by 0.00056 0.00172 0.01489
Br1 0.00263 -0.00576 0.00679
Br2 0.00317 0.00758 0.00905
Br3 0.00116 0.00005 0.00076
Br4 -0.00117 -0.00009 0.00017
Br5 0.00019 -0.00002 0.00189
Br6 0.00364 -0.00448 0.00166
Br7 0.00502 0.00708 0.00312
Br8 0.00060 -0.00057 0.00221
Br9 -0.00134 0.00504 0.00392
Br10 -0.00130 -0.00114 0.00074
Br11 -0.00075 0.00022 0.00009
Br12 -0.00093 -0.00395 0.00348
Br13 0.00219 0.00005 0.00076
Br14 0.00579 -0.00887 -0.07793
Br15 -0.00491 0.00062 -0.00208
Br16 -0.00106 -0.00025 0.00265
Br17 -0.00029 0.00031 0.00110
Br18 -0.00444 -0.00067 0.00736
Br19 0.00240 0.00023 0.00060
Br20 0.00181 0.00115 -0.00310
Br21 -0.00328 -0.00063 -0.00093
Br22 -0.00115 0.00000 0.00233
Sm1 -0.00115 -0.00021 -0.00317
Sm2 -0.00744 0.00516 0.01198
Sm3 -0.00374 -0.00197 0.00971
Sm4 -0.00021 0.00006 -0.00329
Sm5 -0.00006 -0.00011 -0.00292
Sm6 0.00018 0.00002 -0.00386
Sm7 0.00392 0.00041 0.02228
Sm8 0.00010 -0.00004 0.00103
Au1 -0.00047 0.00024 0.00048
Au2 0.00117 0.00011 0.00104
Au3 0.00035 0.00090 -0.00018
Au4 0.00027 -0.00034 0.00111
Au5 -0.00073 0.00005 0.00122
Au6 -0.00017 -0.00019 -0.00006

Br14 moved by -0.00056 -0.00172 -0.01489
Br1 -0.00126 0.00609 -0.00792
Br2 -0.00153 -0.00718 -0.01053
Br3 0.00120 -0.00024 -0.00014
Br4 -0.00119 0.00027 -0.00080
Br5 0.00074 -0.00009 -0.00169
Br6 -0.00452 0.00454 -0.00185
Br7 -0.00648 -0.00601 -0.00364
Br8 0.00098 -0.00039 -0.00162
Br9 0.00378 -0.00295 -0.00411
Br10 -0.00121 -0.00084 -0.00044
Br11 -0.00110 0.00001 -0.00124
Br12 0.00275 0.00364 -0.00227
Br13 0.00157 0.00035 -0.00082
Br14 -0.00471 0.00899 0.07436
Br15 0.00052 -0.00087 0.00225
Br16 -0.00029 -0.00028 -0.00001
Br17 -0.00112 -0.00049 -0.00004
Br18 0.00284 0.00002 -0.00631
Br19 0.00199 -0.00001 -0.00076
Br20 -0.00047 -0.00062 0.00046
Br21 -0.00052 0.00024 0.00101
Br22 -0.00046 0.00010 -0.00040
Sm1 0.00019 -0.00061 0.00329
Sm2 0.00866 -0.00467 -0.01222
Sm3 0.00511 0.00138 -0.01024
Sm4 -0.00113 0.00066 0.00383
Sm5 -0.00009 -0.00005 0.00252
Sm6 0.00019 0.00013 0.00181
Sm7 -0.00406 -0.00057 -0.01833
Sm8 0.00004 0.00020 -0.00061
Au1 0.00071 0.00104 -0.00166
Au2 0.00067 -0.00117 -0.00129
Au3 -0.00019 0.00042 0.00056
Au4 -0.00052 -0.00094 0.00012
Au5 -0.00110 0.00101 -0.00092
Au6 0.00000 -0.00113 -0.00032

Br15 moved by 0.01500 -0.00026 0.00002
Br1 0.00170 -0.00050 -0.00061
Br2 0.00246 0.00123 -0.00112
Br3 0.00125 -0.00010 0.00038
Br4 -0.00121 0.00010 -0.00030
Br5 0.00051 -0.00005 0.00027
Br6 0.00079 -0.00188 -0.00320
Br7 0.00049 0.00258 -0.00338
Br8 0.00080 -0.00049 0.00046
Br9 0.00152 0.00069 -0.00004
Br10 -0.00128 -0.00101 0.00020
Br11 -0.00092 0.00012 -0.00051
Br12 0.00173 0.00021 0.00080
Br13 0.00199 0.00012 0.00005
Br14 0.00219 -0.00027 -0.00373
Br15 -0.07989 0.00007 -0.02078
Br16 -0.00047 -0.00007 0.00158
Br17 0.00656 0.00010 0.01237
Br18 -0.00101 -0.00042 0.00249
Br19 0.00229 0.00018 -0.00002
Br20 0.01271 0.00049 -0.00317
Br21 -0.00470 -0.00055 -0.00079
Br22 -0.00061 -0.00014 0.00118
Sm1 -0.00097 -0.00054 0.00045
Sm2 0.02881 -0.01728 0.00835
Sm3 0.02809 0.01693 0.00788
Sm4 -0.00243 0.00044 0.00079
Sm5 -0.00009 -0.00012 -0.00055
Sm6 0.00013 0.00009 -0.00141
Sm7 -0.00053 -0.00015 0.00174
Sm8 -0.00021 0.00018 0.00063
Au1 0.00015 0.00066 -0.00065
Au2 0.00095 -0.00059 -0.00012
Au3 0.00014 0.00070 0.00016
Au4 -0.00009 -0.00063 0.00061
Au5 -0.00086 0.00049 0.00026
Au6 0.00002 -0.00060 -0.00025

Br15 moved by -0.01500 0.00026 -0.00002
Br1 -0.00026 0.00066 -0.00043
Br2 -0.00070 -0.00056 -0.00015
Br3 0.00112 -0.00009 0.00025
Br4 -0.00115 0.00009 -0.00033
Br5 0.00043 -0.00007 -0.00009
Br6 -0.00171 0.00201 0.00303
Br7 -0.00204 -0.00164 0.00282
Br8 0.00078 -0.00047 0.00011
Br9 0.00100 0.00128 -0.00024
Br10 -0.00123 -0.00097 0.00009
Br11 -0.00094 0.00011 -0.00065
Br12 0.00014 -0.00043 0.00037
Br13 0.00176 0.00027 -0.00011
Br14 -0.00058 0.00018 0.00182
Br15 0.07738 -0.00040 0.02180
Br16 -0.00087 -0.00046 0.00104
Br17 -0.00799 -0.00028 -0.01152
Br18 -0.00069 -0.00022 -0.00127
Br19 0.00210 0.00005 -0.00015
Br20 -0.01150 0.00004 0.00059
Br21 0.00094 0.00016 0.00085
Br22 -0.00100 0.00024 0.00074
Sm1 0.00002 -0.00028 -0.00025
Sm2 -0.02884 0.01932 -0.00892
Sm3 -0.02761 -0.01876 -0.00880
Sm4 0.00109 0.00027 -0.00021
Sm5 -0.00006 -0.00005 0.00017
Sm6 0.00024 0.00007 -0.00062
Sm7 0.00014 -0.00001 0.00029
Sm8 0.00033 -0.00002 -0.00025
Au1 0.00011 0.00063 -0.00056
Au2 0.00089 -0.00049 -0.00015
Au3 0.00003 0.00063 0.00022
Au4 -0.00017 -0.00066 0.00061
Au5 -0.00097 0.00059 0.00001
Au6 -0.00018 -0.00072 -0.00013

Br15 moved by -0.00016 0.01500 0.00003
Br1 0.00149 0.00004 0.00129
Br2 0.00037 0.00032 -0.00269
Br3 0.00117 -0.00015 0.00030
Br4 -0.00119 0.00003 -0.00034
Br5 0.00045 -0.00007 0.00002
Br6 -0.00443 0.00319 0.00585
Br7 0.00359 0.00413 -0.00639
Br8 0.00078 -0.00045 0.00031
Br9 0.00113 0.00143 -0.00031
Br10 -0.00117 -0.00096 0.00021
Br11 -0.00092 0.00007 -0.00065
Br12 0.00134 0.00028 0.00085
Br13 0.00181 0.00021 -0.00037
Br14 0.00055 0.00560 -0.00081
Br15 -0.00094 -0.04654 0.00110
Br16 -0.00076 -0.00032 0.00118
Br17 -0.00056 -0.00479 0.00057
Br18 -0.00092 0.00305 0.00060
Br19 0.00226 0.00014 0.00026
Br20 0.00037 -0.00307 -0.00125
Br21 -0.00198 0.01047 0.00008
Br22 -0.00071 0.00000 0.00108
Sm1 -0.00045 -0.00174 0.00012
Sm2 -0.01231 0.01476 -0.00592
Sm3 0.01174 0.01290 0.00476
Sm4 -0.00062 0.00152 0.00021
Sm5 -0.00004 0.00022 -0.00021
Sm6 0.00019 -0.00024 -0.00102
Sm7 -0.00021 -0.00204 0.00102
Sm8 0.00002 0.00193 0.00024
Au1 0.00029 0.00068 -0.00067
Au2 0.00088 -0.00049 -0.00025
Au3 0.00014 0.00063 0.00020
Au4 -0.00001 -0.00055 0.00080
Au5 -0.00115 0.00052 -0.00007
Au6 -0.00020 -0.00074 -0.00013

Br15 moved by 0.00016 -0.01500 -0.00003
Br1 -0.00010 0.00014 -0.00236
Br2 0.00132 0.00032 0.00141
Br3 0.00120 -0.00004 0.00032
Br4 -0.00117 0.00016 -0.00028
Br5 0.00049 -0.00005 0.00016
Br6 0.00343 -0.00306 -0.00594
Br7 -0.00524 -0.00320 0.00592
Br8 0.00080 -0.00050 0.00025
Br9 0.00139 0.00055 0.00002
Br10 -0.00135 -0.00101 0.00008
Br11 -0.00093 0.00017 -0.00051
Br12 0.00051 -0.00052 0.00031
Br13 0.00194 0.00017 0.00030
Br14 0.00105 -0.00569 -0.00107
Br15 -0.00134 0.04632 -0.00058
Br16 -0.00058 -0.00021 0.00144
Br17 -0.00073 0.00462 0.00057
Br18 -0.00080 -0.00371 0.00062
Br19 0.00213 0.00009 -0.00044
Br20 0.00103 0.00360 -0.00137
Br21 -0.00181 -0.01086 -0.00003
Br22 -0.00090 0.00009 0.00083
Sm1 -0.00050 0.00093 0.00008
Sm2 0.01223 -0.01299 0.00543
Sm3 -0.01142 -0.01457 -0.00564
Sm4 -0.00073 -0.00081 0.00036
Sm5 -0.00011 -0.00038 -0.00017
Sm6 0.00018 0.00039 -0.00100
Sm7 -0.00016 0.00189 0.00100
Sm8 0.00013 -0.00177 0.00016
Au1 -0.00003 0.00061 -0.00054
Au2 0.00096 -0.00058 -0.00002
Au3 0.00002 0.00069 0.00018
Au4 -0.00025 -0.00074 0.00041
Au5 -0.00069 0.00055 0.00034
Au6 0.00004 -0.00059 -0.00025

Br15 moved by 0.00056 0.00172 0.01489
Br1 0.00039 0.00046 -0.00040
Br2 0.00002 -0.00026 -0.00077
Br3 0.00110 -0.00009 0.00056
Br4 -0.00120 0.00007 -0.00021
Br5 0.00037 -0.00003 0.00091
Br6 -0.00501 0.00443 0.00501
Br7 -0.00475 -0.00381 0.00337
Br8 0.00064 -0.00051 0.00113
Br9 0.00116 0.00087 -0.00001
Br10 -0.00123 -0.00110 0.00049
Br11 -0.00087 0.00021 -0.00021
Br12 0.00117 0.00014 0.00085
Br13 0.00194 -0.00013 -0.00004
Br14 0.00217 0.00059 -0.00327
Br15 -0.02598 -0.00472 -0.03914
Br16 -0.00071 0.00015 0.00201
Br17 0.01604 -0.00048 0.01690
Br18 -0.00081 0.00006 0.00029
Br19 0.00228 0.00047 0.00002
Br20 -0.00027 -0.00011 -0.00226
Br21 -0.00279 0.00103 -0.00047
Br22 -0.00081 -0.00037 0.00171
Sm1 -0.00056 -0.00056 -0.00039
Sm2 0.00811 -0.00470 0.00860
Sm3 0.01069 0.00772 0.00963
Sm4 -0.00309 0.00044 -0.00150
Sm5 0.00004 0.00008 -0.00150
Sm6 0.00030 -0.00011 -0.00248
Sm7 0.00086 -0.00028 0.00160
Sm8 0.00068 0.00032 -0.00053
Au1 0.00020 0.00064 -0.00054
Au2 0.00097 -0.00056 0.00009
Au3 0.00015 0.00083 0.00003
Au4 -0.00017 -0.00065 0.00059
Au5 -0.00103 0.00055 0.00015
Au6 -0.00002 -0.00058 -0.00020

Br15 moved by -0.00056 -0.00172 -0.01489
Br1 0.00105 -0.00029 -0.00062
Br2 0.00173 0.00093 -0.00045
Br3 0.00126 -0.00010 0.00007
Br4 -0.00116 0.00012 -0.00042
Br5 0.00057 -0.00009 -0.00073
Br6 0.00396 -0.00420 -0.00507
Br7 0.00310 0.00467 -0.00388
Br8 0.00094 -0.00044 -0.00056
Br9 0.00136 0.00110 -0.00027
Br10 -0.00128 -0.00088 -0.00020
Br11 -0.00099 0.00003 -0.00094
Br12 0.00071 -0.00036 0.00033
Br13 0.00181 0.00053 -0.00001
Br14 -0.00055 -0.00070 0.00134
Br15 0.02214 0.00459 0.03933
Br16 -0.00063 -0.00069 0.00062
Br17 -0.01793 0.00033 -0.01632
Br18 -0.00092 -0.00072 0.00097
Br19 0.00211 -0.00024 -0.00019
Br20 0.00167 0.00064 -0.00040
Br21 -0.00097 -0.00143 0.00052
Br22 -0.00080 0.00047 0.00021
Sm1 -0.00040 -0.00026 0.00054
Sm2 -0.00708 0.00550 -0.00864
Sm3 -0.00948 -0.00856 -0.01010
Sm4 0.00179 0.00028 0.00206
Sm5 -0.00019 -0.00024 0.00111
Sm6 0.00007 0.00026 0.00045
Sm7 -0.00122 0.00012 0.00044
Sm8 -0.00054 -0.00016 0.00092
Au1 0.00006 0.00065 -0.00068
Au2 0.00087 -0.00051 -0.00035
Au3 0.00001 0.00050 0.00035
Au4 -0.00009 -0.00063 0.00063
Au5 -0.00081 0.00053 0.00012
Au6 -0.00014 -0.00075 -0.00017

Br16 moved by 0.01500 -0.00026 0.00002
Br1 0.00135 0.00011 -0.00342
Br2 -0.00034 0.00037 -0.00304
Br3 0.00096 -0.00011 0.00024
Br4 -0.00123 0.00015 -0.00051
Br5 0.00315 0.00449 0.00560
Br6 -0.00045 0.00004 -0.00045
Br7 -0.00079 0.00052 -0.00074
Br8 0.00460 -0.00664 0.00695
Br9 0.00153 0.00120 -0.00038
Br10 0.00094 0.00326 -0.00489
Br11 0.00120 -0.00468 -0.00581
Br12 0.00092 -0.00012 0.00052
Br13 0.00318 0.00024 0.00132
Br14 0.00069 -0.00003 -0.00134
Br15 -0.00200 -0.00020 0.00005
Br16 -0.07238 0.00179 0.01543
Br17 -0.00137 0.00211 0.00337
Br18 -0.00142 -0.00255 0.00347
Br19 0.01421 -0.00003 -0.00146
Br20 0.00056 0.00026 -0.00170
Br21 -0.00168 -0.00010 -0.00002
Br22 -0.00224 -0.00016 0.00216
Sm1 0.02124 0.01507 -0.01210
Sm2 0.00136 0.00035 0.00037
Sm3 0.00119 -0.00027 0.00030
Sm4 0.02140 -0.01496 -0.01149
Sm5 0.00361 0.00009 0.00597
Sm6 0.00244 0.00040 -0.00160
Sm7 -0.00005 -0.00002 0.00174
Sm8 0.00013 0.00012 0.00077
Au1 0.00008 0.00061 -0.00080
Au2 0.00080 -0.00061 -0.00053
Au3 -0.00028 0.00023 0.00137
Au4 -0.00002 -0.00071 0.00070
Au5 -0.00089 0.00059 0.00010
Au6 -0.00041 -0.00079 -0.00015

Br16 moved by -0.01500 0.00026 -0.00002
Br1 0.00006 0.00006 0.00240
Br2 0.00207 0.00029 0.00183
Br3 0.00140 -0.00008 0.00039
Br4 -0.00114 0.00004 -0.00011
Br5 -0.00223 -0.00466 -0.00547
Br6 -0.00049 0.00007 0.00027
Br7 -0.00079 0.00044 0.00017
Br8 -0.00306 0.00577 -0.00645
Br9 0.00099 0.00079 0.00009
Br10 -0.00345 -0.00518 0.00510
Br11 -0.00306 0.00485 0.00456
Br12 0.00094 -0.00012 0.00064
Br13 0.00058 0.00015 -0.00138
Br14 0.00092 -0.00007 -0.00057
Br15 -0.00240 -0.00002 0.00013
Br16 0.07203 -0.00238 -0.01353
Br17 -0.00006 -0.00228 -0.00233
Br18 -0.00032 0.00190 -0.00223
Br19 -0.00998 0.00025 0.00137
Br20 0.00078 0.00027 -0.00092
Br21 -0.00207 -0.00029 0.00008
Br22 0.00062 0.00026 -0.00025
Sm1 -0.02260 -0.01667 0.01275
Sm2 -0.00041 0.00047 -0.00056
Sm3 0.00014 -0.00044 -0.00089
Sm4 -0.02319 0.01650 0.01256
Sm5 -0.00366 -0.00026 -0.00644
Sm6 -0.00204 -0.00024 -0.00045
Sm7 -0.00031 -0.00013 0.00028
Sm8 0.00002 0.00004 -0.00040
Au1 0.00018 0.00068 -0.00041
Au2 0.00104 -0.00046 0.00027
Au3 0.00043 0.00109 -0.00097
Au4 -0.00024 -0.00058 0.00052
Au5 -0.00095 0.00048 0.00018
Au6 0.00025 -0.00053 -0.00023

Br16 moved by -0.00016 0.01500 0.00003
Br1 0.00075 -0.00215 -0.00070
Br2 0.00077 0.00416 -0.00069
Br3 0.00118 -0.00020 0.00034
Br4 -0.00119 0.00004 -0.00030
Br5 0.00508 0.00528 0.00733
Br6 -0.00046 0.00003 -0.00018
Br7 -0.00078 0.00052 -0.00029
Br8 -0.00582 0.00633 -0.00780
Br9 0.00148 0.00115 -0.00027
Br10 0.00159 0.00268 -0.00479
Br11 -0.00357 0.00367 0.00441
Br12 0.00092 -0.00019 0.00046
Br13 0.00195 0.00615 0.00006
Br14 0.00086 0.00003 -0.00094
Br15 -0.00200 -0.00016 0.00051
Br16 0.00195 -0.06575 0.00213
Br17 0.00074 0.00379 0.00723
Br18 -0.00241 0.00345 -0.00596
Br19 0.00225 -0.00322 -0.00009
Br20 0.00067 0.00035 -0.00148
Br21 -0.00207 -0.00022 -0.00044
Br22 -0.00092 0.00679 0.00106
Sm1 0.01205 0.01262 -0.00867
Sm2 0.00051 -0.00149 0.00005
Sm3 0.00069 0.00112 -0.00012
Sm4 -0.01395 0.01462 0.00885
Sm5 0.00009 0.00361 -0.00063
Sm6 0.00013 -0.00260 -0.00129
Sm7 -0.00038 -0.00026 0.00122
Sm8 0.00002 0.00020 0.00020
Au1 0.00034 0.00092 -0.00018
Au2 0.00090 -0.00061 -0.00052
Au3 -0.00035 0.00015 0.00103
Au4 0.00005 -0.00060 0.00030
Au5 -0.00090 0.00053 0.00024
Au6 -0.00016 -0.00076 -0.00008

Br16 moved by 0.00016 -0.01500 -0.00003
Br1 0.00067 0.00232 -0.00032
Br2 0.00097 -0.00351 -0.00052
Br3 0.00119 0.00001 0.00030
Br4 -0.00118 0.00015 -0.00031
Br5 -0.00423 -0.00541 -0.00725
Br6 -0.00048 0.00008 0.00001
Br7 -0.00080 0.00043 -0.00026
Br8 0.00728 -0.00725 0.00823
Br9 0.00103 0.00082 -0.00002
Br10 -0.00405 -0.00463 0.00501
Br11 0.00177 -0.00344 -0.00564
Br12 0.00094 -0.00004 0.00070
Br13 0.00179 -0.00576 -0.00014
Br14 0.00075 -0.00013 -0.00096
Br15 -0.00239 -0.00006 -0.00033
Br16 -0.00149 0.06521 -0.00041
Br17 -0.00212 -0.00393 -0.00609
Br18 0.00072 -0.00413 0.00730
Br19 0.00217 0.00345 -0.00012
Br20 0.00067 0.00018 -0.00114
Br21 -0.00168 -0.00017 0.00051
Br22 -0.00071 -0.00672 0.00085
Sm1 -0.01387 -0.01422 0.00945
Sm2 0.00044 0.00231 -0.00024
Sm3 0.00063 -0.00183 -0.00047
Sm4 0.01175 -0.01311 -0.00768
Sm5 -0.00025 -0.00378 0.00012
Sm6 0.00023 0.00274 -0.00072
Sm7 0.00001 0.00011 0.00079
Sm8 0.00013 -0.00004 0.00016
Au1 -0.00007 0.00037 -0.00103
Au2 0.00094 -0.00047 0.00026
Au3 0.00052 0.00117 -0.00065
Au4 -0.00031 -0.00069 0.00091
Au5 -0.00094 0.00054 0.00003
Au6 0.00000 -0.00057 -0.00030

Br16 moved by 0.00056 0.00172 0.01489
Br1 -0.00274 -0.00014 0.00599
Br2 0.00124 0.00072 -0.00015
Br3 0.00155 0.00000 0.00080
Br4 -0.00173 -0.00006 0.00077
Br5 0.00593 0.00679 0.00407
Br6 -0.00073 0.00009 0.00159
Br7 -0.00102 0.00039 0.00129
Br8 0.00651 -0.00752 0.00286
Br9 0.00104 0.00066 0.00052
Br10 -0.00439 -0.00545 0.00453
Br11 -0.00498 0.00628 0.00487
Br12 0.00102 0.00005 0.00121
Br13 -0.00081 0.00068 -0.00229
Br14 0.00046 0.00005 0.00035
Br15 -0.00191 -0.00025 0.00083
Br16 0.01145 -0.00630 -0.05404
Br17 0.00141 0.00647 0.00914
Br18 0.00106 -0.00599 0.00777
Br19 0.00082 -0.00023 -0.00101
Br20 0.00028 0.00010 -0.00004
Br21 -0.00166 -0.00008 0.00069
Br22 0.00031 0.00081 -0.00080
Sm1 -0.00711 -0.00448 0.01183
Sm2 0.00096 0.00029 -0.00339
Sm3 0.00000 -0.00027 -0.00352
Sm4 -0.00980 0.00708 0.01380
Sm5 0.00123 0.00008 -0.00319
Sm6 0.00045 -0.00050 -0.00012
Sm7 -0.00003 -0.00020 -0.00183
Sm8 0.00017 0.00017 -0.00223
Au1 0.00018 0.00066 -0.00060
Au2 0.00130 -0.00032 0.00027
Au3 0.00039 0.00098 -0.00064
Au4 -0.00006 -0.00078 0.00053
Au5 -0.00098 0.00039 0.00055
Au6 0.00018 -0.00018 -0.00041

Br16 moved by -0.00056 -0.00172 -0.01489
Br1 0.00404 0.00030 -0.00684
Br2 0.00048 -0.00006 -0.00112
Br3 0.00080 -0.00019 -0.00018
Br4 -0.00061 0.00026 -0.00142
Br5 -0.00511 -0.00703 -0.00393
Br6 -0.00021 0.00003 -0.00179
Br7 -0.00056 0.00056 -0.00188
Br8 -0.00499 0.00663 -0.00229
Br9 0.00148 0.00132 -0.00082
Br10 0.00194 0.00356 -0.00431
Br11 0.00324 -0.00620 -0.00616
Br12 0.00084 -0.00029 -0.00006
Br13 0.00455 -0.00027 0.00223
Br14 0.00115 -0.00015 -0.00228
Br15 -0.00249 0.00002 -0.00067
Br16 -0.01235 0.00558 0.05710
Br17 -0.00276 -0.00643 -0.00791
Br18 -0.00273 0.00520 -0.00643
Br19 0.00362 0.00045 0.00082
Br20 0.00107 0.00043 -0.00260
Br21 -0.00210 -0.00031 -0.00064
Br22 -0.00193 -0.00071 0.00273
Sm1 0.00606 0.00349 -0.01173
Sm2 0.00001 0.00052 0.00325
Sm3 0.00132 -0.00044 0.00301
Sm4 0.00818 -0.00600 -0.01317
Sm5 -0.00149 -0.00023 0.00220
Sm6 -0.00007 0.00066 -0.00195
Sm7 -0.00034 0.00005 0.00388
Sm8 -0.00002 -0.00001 0.00264
Au1 0.00008 0.00063 -0.00061
Au2 0.00053 -0.00077 -0.00055
Au3 -0.00023 0.00034 0.00103
Au4 -0.00020 -0.00050 0.00069
Au5 -0.00086 0.00069 -0.00029
Au6 -0.00035 -0.00115 0.00003

Sm1 moved by 0.01500 -0.00026 0.00002
Br1 0.00729 -0.00188 -0.00059
Br2 0.00716 0.00130 0.00022
Br3 0.00133 -0.00015 0.00019
Br4 -0.00113 0.00011 -0.00034
Br5 0.00487 -0.00015 0.00082
Br6 -0.00031 0.00008 -0.00054
Br7 -0.00064 0.00044 -0.00073
Br8 0.00430 -0.00057 -0.00022
Br9 0.00108 0.00093 -0.00036
Br10 -0.00146 -0.00105 0.00105
Br11 -0.00121 0.00017 0.00005
Br12 0.00085 -0.00006 0.00044
Br13 0.02891 0.01200 0.00780
Br14 0.00131 -0.00009 -0.00166
Br15 -0.00270 -0.00007 0.00002
Br16 0.02142 0.01307 -0.00774
Br17 0.00066 0.00004 0.00034
Br18 0.00988 -0.00026 -0.00093
Br19 0.03064 -0.01156 0.00782
Br20 0.00157 0.00035 -0.00087
Br21 -0.00362 -0.00016 -0.00236
Br22 0.02154 -0.01278 -0.00682
Sm1 -0.09693 0.00130 0.00380
Sm2 -0.00161 -0.00530 0.00333
Sm3 -0.00191 0.00523 0.00312
Sm4 -0.02775 -0.00119 0.00162
Sm5 -0.00176 -0.00075 -0.00364
Sm6 -0.00161 0.00074 -0.00645
Sm7 -0.00026 0.00018 0.00175
Sm8 -0.00012 -0.00016 0.00055
Au1 0.00025 0.00072 -0.00050
Au2 0.00131 -0.00057 0.00006
Au3 0.00003 0.00085 0.00003
Au4 -0.00035 -0.00069 0.00072
Au5 -0.00091 0.00063 0.00016
Au6 -0.00011 -0.00069 -0.00013

Sm1 moved by -0.01500 0.00026 -0.00002
Br1 -0.00582 0.00208 -0.00044
Br2 -0.00539 -0.00068 -0.00146
Br3 0.00103 -0.00003 0.00044
Br4 -0.00123 0.00008 -0.00028
Br5 -0.00389 0.00004 -0.00064
Br6 -0.00062 0.00003 0.00036
Br7 -0.00094 0.00051 0.00016
Br8 -0.00272 -0.00039 0.00084
Br9 0.00143 0.00105 0.00006
Br10 -0.00105 -0.00093 -0.00077
Br11 -0.00063 0.00006 -0.00120
Br12 0.00101 -0.00017 0.00072
Br13 -0.02595 -0.01262 -0.00817
Br14 0.00031 -0.00001 -0.00027
Br15 -0.00171 -0.00015 0.00015
Br16 -0.02231 -0.01284 0.00998
Br17 -0.00205 -0.00021 0.00068
Br18 -0.01065 -0.00039 0.00259
Br19 -0.02723 0.01291 -0.00834
Br20 -0.00020 0.00019 -0.00173
Br21 -0.00013 -0.00023 0.00242
Br22 -0.02257 0.01205 0.00832
Sm1 0.09569 -0.00216 -0.00280
Sm2 0.00251 0.00604 -0.00347
Sm3 0.00317 -0.00587 -0.00365
Sm4 0.02645 0.00191 -0.00089
Sm5 0.00159 0.00057 0.00322
Sm6 0.00197 -0.00057 0.00438
Sm7 -0.00011 -0.00033 0.00027
Sm8 0.00026 0.00032 -0.00019
Au1 0.00001 0.00057 -0.00071
Au2 0.00053 -0.00050 -0.00031
Au3 0.00013 0.00048 0.00035
Au4 0.00009 -0.00060 0.00050
Au5 -0.00093 0.00045 0.00011
Au6 -0.00005 -0.00064 -0.00025

Sm1 moved by -0.00016 0.01500 0.00003
Br1 -0.00422 0.01140 0.00994
Br2 0.00556 0.01059 -0.01013
Br3 0.00125 0.00013 -0.00008
Br4 -0.00134 0.00003 -0.00026
Br5 0.00049 0.00433 -0.00035
Br6 -0.00058 0.00006 -0.00021
Br7 -0.00065 0.00038 -0.00016
Br8 0.00093 -0.00406 0.00031
Br9 0.00114 0.00088 0.00002
Br10 -0.00146 -0.00246 -0.00011
Br11 -0.00100 0.00232 -0.00048
Br12 0.00099 -0.00005 0.00055
Br13 0.01970 0.01402 0.00620
Br14 0.00077 0.00131 -0.00092
Br15 -0.00234 -0.00145 0.00009
Br16 0.01558 0.01359 -0.00501
Br17 -0.00074 -0.00401 0.00057
Br18 -0.00076 0.00636 0.00079
Br19 -0.01664 0.01442 -0.00635
Br20 0.00057 -0.00164 -0.00121
Br21 -0.00172 0.00097 0.00010
Br22 -0.01565 0.01199 0.00496
Sm1 0.00009 -0.13698 0.00026
Sm2 -0.00515 -0.00018 -0.00385
Sm3 0.00633 -0.00034 0.00324
Sm4 -0.00139 0.05850 0.00084
Sm5 -0.00100 -0.00024 -0.00689
Sm6 0.00105 -0.00008 0.00797
Sm7 -0.00013 0.00008 0.00093
Sm8 0.00008 0.00001 0.00028
Au1 0.00002 0.00053 -0.00073
Au2 0.00097 -0.00032 -0.00035
Au3 0.00032 0.00065 -0.00014
Au4 0.00000 -0.00055 0.00039
Au5 -0.00097 0.00033 -0.00005
Au6 -0.00011 -0.00054 -0.00016

Sm1 moved by 0.00016 -0.01500 -0.00003
Br1 0.00558 -0.01052 -0.01023
Br2 -0.00388 -0.01066 0.00962
Br3 0.00112 -0.00031 0.00070
Br4 -0.00102 0.00016 -0.00036
Br5 0.00049 -0.00444 0.00039
Br6 -0.00036 0.00006 0.00003
Br7 -0.00094 0.00057 -0.00041
Br8 0.00065 0.00310 0.00030
Br9 0.00138 0.00110 -0.00032
Br10 -0.00105 0.00047 0.00040
Br11 -0.00085 -0.00208 -0.00064
Br12 0.00087 -0.00018 0.00061
Br13 -0.01693 -0.01466 -0.00659
Br14 0.00083 -0.00141 -0.00102
Br15 -0.00205 0.00122 0.00007
Br16 -0.01616 -0.01330 0.00714
Br17 -0.00070 0.00384 0.00042
Br18 -0.00087 -0.00702 0.00055
Br19 0.02004 -0.01320 0.00586
Br20 0.00078 0.00217 -0.00141
Br21 -0.00202 -0.00136 0.00000
Br22 0.01477 -0.01264 -0.00347
Sm1 -0.00059 0.13611 0.00005
Sm2 0.00614 0.00106 0.00367
Sm3 -0.00497 -0.00043 -0.00382
Sm4 0.00003 -0.05775 -0.00023
Sm5 0.00081 0.00004 0.00646
Sm6 -0.00071 0.00026 -0.01006
Sm7 -0.00024 -0.00022 0.00111
Sm8 0.00007 0.00015 0.00010
Au1 0.00024 0.00075 -0.00049
Au2 0.00087 -0.00075 0.00010
Au3 -0.00016 0.00068 0.00052
Au4 -0.00026 -0.00074 0.00083
Au5 -0.00086 0.00075 0.00033
Au6 -0.00006 -0.00079 -0.00022

Sm1 moved by 0.00056 0.00172 0.01489
Br1 -0.00262 0.01110 0.02422
Br2 -0.00097 -0.00788 0.02109
Br3 0.00154 0.00055 -0.00188
Br4 -0.00095 0.00020 -0.00180
Br5 0.00778 0.00015 -0.00031
Br6 0.00031 -0.00003 -0.00435
Br7 -0.00011 0.00059 -0.00450
Br8 0.00065 -0.00068 0.00098
Br9 0.00107 0.00143 -0.00199
Br10 -0.00089 -0.00102 0.00025
Br11 -0.00055 0.00009 -0.00158
Br12 0.00059 -0.00033 -0.00114
Br13 0.01380 0.00834 0.01037
Br14 0.00137 0.00010 -0.00423
Br15 -0.00188 -0.00024 -0.00039
Br16 -0.01046 -0.00727 0.01358
Br17 -0.00260 -0.00057 0.00361
Br18 0.00236 0.00056 0.00261
Br19 0.00966 -0.00430 0.00850
Br20 0.00116 0.00021 -0.00462
Br21 -0.00143 -0.00007 -0.00184
Br22 -0.01296 0.00850 0.01274
Sm1 -0.00094 -0.01578 -0.08557
Sm2 0.00305 -0.00360 0.00734
Sm3 0.00467 0.00359 0.00823
Sm4 -0.00058 0.00690 -0.02474
Sm5 -0.00431 -0.00597 0.00443
Sm6 -0.00402 0.00627 0.00544
Sm7 -0.00073 0.00119 0.00887
Sm8 -0.00075 -0.00094 0.00712
Au1 -0.00007 0.00043 -0.00118
Au2 0.00105 -0.00027 0.00060
Au3 -0.00006 0.00024 0.00016
Au4 -0.00052 -0.00053 0.00043
Au5 -0.00104 0.00054 -0.00098
Au6 -0.00063 -0.00151 0.00053

Sm1 moved by -0.00056 -0.00172 -0.01489
Br1 0.00398 -0.00982 -0.02411
Br2 0.00270 0.00780 -0.02167
Br3 0.00082 -0.00074 0.00251
Br4 -0.00141 -0.00002 0.00117
Br5 -0.00701 -0.00028 -0.00057
Br6 -0.00125 0.00014 0.00417
Br7 -0.00146 0.00037 0.00393
Br8 0.00093 -0.00027 -0.00045
Br9 0.00145 0.00055 0.00169
Br10 -0.00162 -0.00095 0.00001
Br11 -0.00131 0.00014 0.00041
Br12 0.00126 0.00010 0.00230
Br13 -0.01025 -0.00816 -0.01038
Br14 0.00024 -0.00020 0.00232
Br15 -0.00251 0.00001 0.00057
Br16 0.00923 0.00693 -0.01094
Br17 0.00116 0.00039 -0.00259
Br18 -0.00379 -0.00120 -0.00119
Br19 -0.00525 0.00457 -0.00859
Br20 0.00018 0.00032 0.00203
Br21 -0.00229 -0.00032 0.00192
Br22 0.01167 -0.00877 -0.01092
Sm1 -0.00044 0.01495 0.08490
Sm2 -0.00209 0.00440 -0.00753
Sm3 -0.00332 -0.00428 -0.00880
Sm4 -0.00080 -0.00620 0.02519
Sm5 0.00421 0.00589 -0.00479
Sm6 0.00445 -0.00620 -0.00746
Sm7 0.00036 -0.00135 -0.00684
Sm8 0.00090 0.00110 -0.00675
Au1 0.00033 0.00086 -0.00003
Au2 0.00078 -0.00081 -0.00087
Au3 0.00022 0.00107 0.00023
Au4 0.00026 -0.00075 0.00078
Au5 -0.00080 0.00054 0.00125
Au6 0.00047 0.00018 -0.00091

Sm3 moved by 0.01500 -0.00026 0.00002
Br1 0.01142 -0.00001 -0.00231
Br2 0.00221 0.00041 -0.00071
Br3 0.00121 -0.00015 0.00026
Br4 -0.00104 0.00012 -0.00042
Br5 0.00059 -0.00008 -0.00042
Br6 0.00259 0.00033 -0.00079
Br7 0.00376 0.00034 0.00165
Br8 0.00094 -0.00046 -0.00015
Br9 0.00139 0.00082 0.00022
Br10 -0.00134 -0.00095 0.00001
Br11 -0.00101 0.00001 -0.00078
Br12 0.00039 0.00003 0.00166
Br13 0.00138 0.00021 -0.00007
Br14 0.02033 0.01081 -0.00725
Br15 0.02597 0.01202 0.00789
Br16 -0.00015 -0.00026 0.00063
Br17 0.00538 0.00150 0.00095
Br18 0.00550 -0.00219 0.00075
Br19 0.00044 0.00013 -0.00248
Br20 0.02275 -0.01215 -0.00962
Br21 0.02584 -0.01188 0.00816
Br22 0.00000 0.00009 0.00137
Sm1 -0.00299 0.00518 0.00348
Sm2 -0.02665 -0.00162 0.00105
Sm3 -0.09276 0.00282 0.00025
Sm4 -0.00268 -0.00517 0.00381
Sm5 -0.00016 -0.00008 0.00049
Sm6 0.00007 0.00011 -0.00072
Sm7 -0.00192 -0.00118 -0.00363
Sm8 -0.00165 0.00103 -0.00342
Au1 0.00005 0.00062 -0.00053
Au2 0.00089 -0.00043 -0.00024
Au3 0.00006 0.00064 0.00026
Au4 0.00002 -0.00058 0.00070
Au5 -0.00074 0.00051 0.00025
Au6 -0.00009 -0.00054 -0.00030

Sm3 moved by -0.01500 0.00026 -0.00002
Br1 -0.01099 0.00018 0.00083
Br2 -0.00050 0.00024 -0.00051
Br3 0.00116 -0.00004 0.00036
Br4 -0.00133 0.00007 -0.00020
Br5 0.00034 -0.00003 0.00059
Br6 -0.00352 -0.00022 0.00055
Br7 -0.00541 0.00061 -0.00226
Br8 0.00064 -0.00050 0.00071
Br9 0.00111 0.00117 -0.00052
Br10 -0.00118 -0.00102 0.00027
Br11 -0.00085 0.00023 -0.00038
Br12 0.00147 -0.00027 -0.00050
Br13 0.00238 0.00018 0.00002
Br14 -0.01914 -0.01160 0.00564
Br15 -0.02952 -0.01123 -0.00741
Br16 -0.00121 -0.00028 0.00201
Br17 -0.00685 -0.00167 0.00009
Br18 -0.00726 0.00151 0.00048
Br19 0.00396 0.00010 0.00231
Br20 -0.02193 0.01351 0.00740
Br21 -0.02868 0.01044 -0.00776
Br22 -0.00164 0.00001 0.00052
Sm1 0.00209 -0.00607 -0.00335
Sm2 0.02757 0.00243 -0.00136
Sm3 0.09438 -0.00359 -0.00150
Sm4 0.00142 0.00596 -0.00328
Sm5 0.00001 -0.00008 -0.00087
Sm6 0.00030 0.00005 -0.00128
Sm7 0.00157 0.00104 0.00569
Sm8 0.00182 -0.00089 0.00384
Au1 0.00021 0.00067 -0.00069
Au2 0.00095 -0.00064 -0.00003
Au3 0.00009 0.00068 0.00012
Au4 -0.00029 -0.00071 0.00050
Au5 -0.00110 0.00056 0.00002
Au6 -0.00007 -0.00079 -0.00007

Sm3 moved by -0.00016 0.01500 0.00003
Br1 0.00050 0.00674 -0.00077
Br2 0.00080 -0.00356 -0.00060
Br3 0.00135 -0.00002 0.00027
Br4 -0.00127 0.00016 0.00013
Br5 0.00058 -0.00010 0.00020
Br6 -0.00053 -0.00304 -0.00009
Br7 -0.00094 0.00544 0.00007
Br8 0.00065 -0.00043 0.00014
Br9 0.00144 0.00219 -0.00001
Br10 -0.00114 -0.00087 0.00001
Br11 -0.00099 0.00002 -0.00061
Br12 0.00099 -0.00251 0.00056
Br13 0.00173 -0.00108 -0.00003
Br14 0.01455 0.01157 -0.00430
Br15 0.01608 0.01418 0.00609
Br16 -0.00056 0.00121 0.00123
Br17 0.00399 0.01166 -0.00997
Br18 -0.00578 0.01037 0.01082
Br19 0.00231 0.00128 -0.00014
Br20 -0.01546 0.01452 0.00463
Br21 -0.01872 0.01185 -0.00565
Br22 -0.00078 -0.00170 0.00084
Sm1 0.00508 -0.00034 0.00381
Sm2 0.00027 0.05856 -0.00025
Sm3 0.00225 -0.13535 -0.00201
Sm4 -0.00622 -0.00038 -0.00313
Sm5 -0.00008 0.00002 -0.00028
Sm6 0.00009 -0.00013 -0.00084
Sm7 -0.00108 -0.00004 -0.00788
Sm8 0.00107 -0.00024 0.00672
Au1 -0.00001 0.00057 -0.00038
Au2 0.00095 -0.00036 0.00005
Au3 0.00012 0.00051 0.00018
Au4 0.00007 -0.00037 0.00071
Au5 -0.00098 0.00029 0.00035
Au6 -0.00033 -0.00065 0.00011

Sm3 moved by 0.00016 -0.01500 -0.00003
Br1 0.00083 -0.00658 -0.00037
Br2 0.00094 0.00422 -0.00060
Br3 0.00101 -0.00017 0.00035
Br4 -0.00110 0.00004 -0.00075
Br5 0.00036 -0.00001 -0.00002
Br6 -0.00040 0.00315 -0.00014
Br7 -0.00069 -0.00449 -0.00051
Br8 0.00093 -0.00053 0.00043
Br9 0.00108 -0.00021 -0.00031
Br10 -0.00137 -0.00110 0.00029
Br11 -0.00087 0.00022 -0.00055
Br12 0.00086 0.00227 0.00060
Br13 0.00202 0.00147 -0.00002
Br14 -0.01363 -0.01245 0.00278
Br15 -0.01952 -0.01342 -0.00562
Br16 -0.00077 -0.00174 0.00141
Br17 -0.00536 -0.01112 0.01025
Br18 0.00412 -0.01175 -0.01033
Br19 0.00206 -0.00106 -0.00007
Br20 0.01604 -0.01316 -0.00678
Br21 0.01591 -0.01321 0.00601
Br22 -0.00084 0.00180 0.00106
Sm1 -0.00608 -0.00043 -0.00363
Sm2 0.00073 -0.05770 0.00004
Sm3 -0.00138 0.13453 0.00142
Sm4 0.00487 0.00103 0.00371
Sm5 -0.00007 -0.00019 -0.00011
Sm6 0.00028 0.00029 -0.00119
Sm7 0.00074 -0.00007 0.00996
Sm8 -0.00088 0.00035 -0.00629
Au1 0.00027 0.00072 -0.00084
Au2 0.00088 -0.00072 -0.00031
Au3 0.00004 0.00081 0.00019
Au4 -0.00034 -0.00093 0.00050
Au5 -0.00086 0.00079 -0.00008
Au6 0.00017 -0.00068 -0.00048

Sm3 moved by 0.00056 0.00172 0.01489
Br1 0.00400 0.00081 0.00146
Br2 -0.00106 -0.00016 0.00237
Br3 0.00146 -0.00014 -0.00123
Br4 -0.00082 -0.00048 -0.00259
Br5 0.00120 -0.00020 -0.00440
Br6 -0.00044 -0.00048 0.00023
Br7 0.00691 0.00205 0.01017
Br8 0.00137 -0.00019 -0.00391
Br9 0.00187 0.00178 -0.00113
Br10 -0.00095 -0.00031 -0.00159
Br11 -0.00128 -0.00049 -0.00259
Br12 0.00137 -0.00042 0.00090
Br13 0.00216 0.00009 -0.00053
Br14 -0.00710 -0.00539 0.00956
Br15 0.00935 0.00724 0.00997
Br16 -0.00004 0.00008 -0.00204
Br17 -0.00287 -0.00726 0.02177
Br18 -0.00400 0.00953 0.02436
Br19 0.00264 0.00018 -0.00198
Br20 -0.01227 0.00963 0.01207
Br21 0.00554 -0.00433 0.00898
Br22 -0.00041 -0.00018 -0.00262
Sm1 0.00346 0.00332 0.00862
Sm2 0.00073 0.00762 -0.02507
Sm3 -0.00154 -0.01730 -0.09366
Sm4 0.00207 -0.00330 0.00813
Sm5 -0.00075 0.00002 0.00677
Sm6 -0.00060 0.00000 0.00679
Sm7 -0.00458 -0.00613 0.00539
Sm8 -0.00449 0.00594 0.00623
Au1 0.00026 0.00088 -0.00116
Au2 0.00075 -0.00037 -0.00146
Au3 -0.00023 -0.00045 0.00108
Au4 0.00038 -0.00044 0.00175
Au5 -0.00131 0.00047 -0.00102
Au6 -0.00079 -0.00162 0.00040

Sm3 moved by -0.00056 -0.00172 -0.01489
Br1 -0.00289 -0.00065 -0.00268
Br2 0.00280 0.00081 -0.00360
Br3 0.00091 -0.00005 0.00186
Br4 -0.00154 0.00068 0.00197
Br5 -0.00027 0.00009 0.00459
Br6 -0.00050 0.00059 -0.00037
Br7 -0.00829 -0.00108 -0.00916
Br8 0.00021 -0.00077 0.00448
Br9 0.00065 0.00021 0.00085
Br10 -0.00156 -0.00167 0.00189
Br11 -0.00057 0.00073 0.00144
Br12 0.00050 0.00019 0.00029
Br13 0.00159 0.00031 0.00047
Br14 0.00863 0.00515 -0.01148
Br15 -0.01359 -0.00729 -0.00986
Br16 -0.00130 -0.00062 0.00466
Br17 0.00146 0.00784 -0.02147
Br18 0.00233 -0.01130 -0.02426
Br19 0.00173 0.00004 0.00179
Br20 0.01326 -0.00868 -0.01458
Br21 -0.00929 0.00387 -0.00900
Br22 -0.00121 0.00028 0.00451
Sm1 -0.00445 -0.00417 -0.00845
Sm2 0.00028 -0.00679 0.02502
Sm3 0.00326 0.01657 0.09347
Sm4 -0.00339 0.00404 -0.00754
Sm5 0.00060 -0.00018 -0.00716
Sm6 0.00096 0.00015 -0.00880
Sm7 0.00415 0.00589 -0.00340
Sm8 0.00459 -0.00570 -0.00585
Au1 0.00000 0.00041 -0.00006
Au2 0.00109 -0.00071 0.00119
Au3 0.00039 0.00178 -0.00070
Au4 -0.00064 -0.00085 -0.00054
Au5 -0.00053 0.00060 0.00129
Au6 0.00063 0.00030 -0.00079

Sm5 moved by 0.01500 -0.00026 0.00002
Br1 0.00093 0.00002 -0.00056
Br2 0.00098 0.00038 -0.00052
Br3 0.03033 -0.00436 0.00767
Br4 0.01838 -0.00211 -0.01239
Br5 0.01856 0.00938 -0.00837
Br6 0.00027 -0.00003 0.00112
Br7 -0.00003 0.00066 0.00063
Br8 0.01751 -0.00895 -0.00752
Br9 0.00076 -0.00021 -0.00055
Br10 0.01730 0.00539 0.01079
Br11 0.03003 -0.01265 0.01059
Br12 0.00107 0.00058 -0.00052
Br13 0.00129 0.00029 0.00114
Br14 0.00103 0.00001 -0.00096
Br15 -0.00221 -0.00008 0.00020
Br16 0.00295 -0.00013 0.00259
Br17 -0.00058 -0.00010 0.00076
Br18 -0.00075 -0.00030 0.00085
Br19 0.00191 0.00002 0.00054
Br20 0.00072 0.00021 -0.00122
Br21 -0.00193 -0.00024 0.00013
Br22 0.00201 0.00034 0.00083
Sm1 -0.00214 -0.00131 -0.00390
Sm2 0.00030 0.00041 -0.00088
Sm3 0.00058 -0.00036 -0.00095
Sm4 -0.00239 0.00131 -0.00442
Sm5 -0.11068 0.00354 -0.00102
Sm6 -0.01959 -0.00397 -0.00102
Sm7 -0.00284 0.00184 0.00223
Sm8 -0.00922 -0.00016 0.00523
Au1 -0.00068 -0.00128 0.00052
Au2 0.00582 0.00657 0.00214
Au3 0.00157 0.00270 -0.00305
Au4 -0.00200 -0.00163 0.00009
Au5 0.00068 0.00361 -0.00044
Au6 0.00007 0.00059 0.00023

Sm5 moved by -0.01500 0.00026 -0.00002
Br1 0.00048 0.00015 -0.00047
Br2 0.00074 0.00027 -0.00073
Br3 -0.02950 0.00430 -0.00799
Br4 -0.02032 0.00231 0.01109
Br5 -0.01800 -0.01007 0.00893
Br6 -0.00121 0.00013 -0.00133
Br7 -0.00154 0.00030 -0.00120
Br8 -0.01635 0.00856 0.00849
Br9 0.00174 0.00219 0.00026
Br10 -0.01918 -0.00671 -0.01011
Br11 -0.03076 0.01175 -0.01126
Br12 0.00077 -0.00084 0.00168
Br13 0.00245 0.00011 -0.00119
Br14 0.00058 -0.00010 -0.00095
Br15 -0.00218 -0.00014 -0.00003
Br16 -0.00433 -0.00041 0.00017
Br17 -0.00084 -0.00007 0.00028
Br18 -0.00097 -0.00036 0.00039
Br19 0.00247 0.00020 -0.00072
Br20 0.00062 0.00032 -0.00141
Br21 -0.00182 -0.00015 -0.00007
Br22 -0.00361 -0.00024 0.00104
Sm1 0.00121 0.00054 0.00411
Sm2 0.00067 0.00041 0.00071
Sm3 0.00075 -0.00035 0.00038
Sm4 0.00108 -0.00064 0.00502
Sm5 0.11078 -0.00324 0.00083
Sm6 0.01991 0.00409 -0.00113
Sm7 0.00248 -0.00202 -0.00018
Sm8 0.00942 0.00034 -0.00487
Au1 0.00095 0.00258 -0.00172
Au2 -0.00399 -0.00778 -0.00254
Au3 -0.00138 -0.00133 0.00341
Au4 0.00173 0.00036 0.00115
Au5 -0.00259 -0.00250 0.00060
Au6 -0.00025 -0.00193 -0.00064

Sm5 moved by -0.00016 0.01500 0.00003
Br1 0.00075 0.00053 -0.00040
Br2 0.00090 -0.00011 -0.00051
Br3 0.00227 0.00084 0.00105
Br4 0.00050 0.00055 -0.00093
Br5 0.01296 0.01384 -0.00818
Br6 -0.00037 0.00053 0.00307
Br7 -0.00065 0.00058 -0.00097
Br8 -0.01271 0.01299 0.00784
Br9 0.00041 0.00021 0.00007
Br10 0.01017 0.00694 0.00928
Br11 -0.02202 0.01726 -0.00998
Br12 0.00121 -0.00021 0.00074
Br13 0.00189 -0.00195 -0.00011
Br14 0.00082 -0.00006 -0.00099
Br15 -0.00223 0.00018 0.00021
Br16 -0.00048 0.00343 0.00104
Br17 -0.00080 0.00009 0.00095
Br18 -0.00075 -0.00029 0.00041
Br19 0.00233 0.00197 -0.00008
Br20 0.00072 0.00039 -0.00124
Br21 -0.00190 -0.00042 0.00008
Br22 -0.00105 -0.00278 0.00116
Sm1 -0.00111 -0.00053 -0.00577
Sm2 0.00024 0.00034 -0.00108
Sm3 0.00067 -0.00026 -0.00018
Sm4 0.00031 0.00006 0.00623
Sm5 0.00255 -0.10660 -0.00242
Sm6 0.00201 0.03687 -0.00045
Sm7 -0.00270 0.00633 0.00140
Sm8 -0.00017 -0.00606 0.00009
Au1 -0.00348 0.00101 -0.00014
Au2 0.00910 0.00851 0.00158
Au3 0.00095 0.00336 -0.00326
Au4 -0.00464 -0.00018 0.00212
Au5 0.00576 0.00397 0.00023
Au6 -0.00147 -0.00132 -0.00084

Sm5 moved by 0.00016 -0.01500 -0.00003
Br1 0.00065 -0.00035 -0.00064
Br2 0.00083 0.00076 -0.00074
Br3 0.00016 -0.00105 -0.00052
Br4 -0.00301 -0.00032 0.00027
Br5 -0.01269 -0.01470 0.00887
Br6 -0.00057 -0.00041 -0.00323
Br7 -0.00093 0.00036 0.00040
Br8 0.01364 -0.01325 -0.00676
Br9 0.00212 0.00176 -0.00036
Br10 -0.01208 -0.00835 -0.00869
Br11 0.02121 -0.01785 0.00922
Br12 0.00066 -0.00001 0.00041
Br13 0.00186 0.00234 0.00007
Br14 0.00079 -0.00004 -0.00093
Br15 -0.00217 -0.00041 -0.00004
Br16 -0.00090 -0.00396 0.00163
Br17 -0.00062 -0.00026 0.00008
Br18 -0.00097 -0.00037 0.00083
Br19 0.00206 -0.00174 -0.00011
Br20 0.00063 0.00015 -0.00139
Br21 -0.00185 0.00003 -0.00002
Br22 -0.00056 0.00288 0.00073
Sm1 0.00018 -0.00026 0.00598
Sm2 0.00072 0.00048 0.00090
Sm3 0.00066 -0.00046 -0.00039
Sm4 -0.00161 0.00064 -0.00561
Sm5 -0.00280 0.10692 0.00096
Sm6 -0.00161 -0.03681 -0.00154
Sm7 0.00230 -0.00649 0.00059
Sm8 0.00033 0.00623 0.00032
Au1 0.00368 0.00026 -0.00104
Au2 -0.00755 -0.00997 -0.00217
Au3 -0.00078 -0.00202 0.00364
Au4 0.00442 -0.00111 -0.00091
Au5 -0.00748 -0.00264 -0.00023
Au6 0.00129 0.00000 0.00043

Sm5 moved by 0.00056 0.00172 0.01489
Br1 0.00057 0.00013 -0.00357
Br2 0.00020 0.00029 -0.00290
Br3 0.01777 -0.00359 0.01029
Br4 -0.01874 0.00475 0.01816
Br5 -0.00644 -0.00267 0.01149
Br6 -0.00022 0.00059 -0.00336
Br7 -0.00022 -0.00025 -0.00344
Br8 -0.01019 0.00652 0.01490
Br9 0.00029 0.00004 -0.00077
Br10 0.00534 0.00196 0.01093
Br11 0.00733 -0.00281 0.00804
Br12 0.00037 0.00084 -0.00039
Br13 0.00230 -0.00006 -0.00010
Br14 0.00139 -0.00006 -0.00370
Br15 -0.00256 -0.00010 -0.00118
Br16 0.00571 -0.00013 -0.00124
Br17 -0.00139 -0.00077 -0.00256
Br18 -0.00152 0.00037 -0.00246
Br19 0.00264 0.00037 -0.00081
Br20 0.00126 0.00031 -0.00376
Br21 -0.00220 -0.00021 -0.00132
Br22 -0.00131 -0.00020 0.00182
Sm1 -0.00418 -0.00718 0.00476
Sm2 0.00080 0.00048 0.00668
Sm3 0.00132 -0.00044 0.00665
Sm4 -0.00415 0.00681 0.00622
Sm5 -0.00478 -0.01391 -0.07920
Sm6 0.00122 0.00256 -0.01994
Sm7 0.00009 0.00001 0.00674
Sm8 0.00462 -0.00072 0.01873
Au1 0.00151 -0.00149 -0.00049
Au2 0.00599 0.00797 0.00447
Au3 0.00092 0.00214 -0.00356
Au4 -0.00232 0.00194 0.00178
Au5 -0.00180 -0.00498 0.00294
Au6 0.00034 0.00145 0.00017

Sm5 moved by -0.00056 -0.00172 -0.01489
Br1 0.00085 0.00004 0.00253
Br2 0.00153 0.00036 0.00166
Br3 -0.01596 0.00346 -0.00987
Br4 0.01728 -0.00462 -0.01986
Br5 0.00726 0.00235 -0.01124
Br6 -0.00071 -0.00048 0.00315
Br7 -0.00136 0.00121 0.00287
Br8 0.01141 -0.00704 -0.01410
Br9 0.00222 0.00193 0.00047
Br10 -0.00763 -0.00371 -0.01057
Br11 -0.00916 0.00297 -0.00924
Br12 0.00148 -0.00108 0.00156
Br13 0.00146 0.00045 0.00008
Br14 0.00022 -0.00004 0.00178
Br15 -0.00184 -0.00013 0.00136
Br16 -0.00694 -0.00040 0.00452
Br17 -0.00003 0.00059 0.00359
Br18 -0.00020 -0.00102 0.00369
Br19 0.00176 -0.00014 0.00064
Br20 0.00008 0.00022 0.00114
Br21 -0.00155 -0.00018 0.00138
Br22 -0.00030 0.00029 0.00011
Sm1 0.00316 0.00627 -0.00460
Sm2 0.00016 0.00034 -0.00685
Sm3 0.00000 -0.00028 -0.00722
Sm4 0.00277 -0.00601 -0.00564
Sm5 0.00475 0.01350 0.07983
Sm6 -0.00083 -0.00238 0.01801
Sm7 -0.00045 -0.00017 -0.00473
Sm8 -0.00458 0.00091 -0.01876
Au1 -0.00126 0.00277 -0.00069
Au2 -0.00433 -0.00939 -0.00504
Au3 -0.00078 -0.00082 0.00397
Au4 0.00206 -0.00324 -0.00055
Au5 -0.00001 0.00621 -0.00281
Au6 -0.00053 -0.00278 -0.00056

Sm6 moved by 0.01500 -0.00026 0.00002
Br1 0.00080 0.00010 -0.00042
Br2 0.00113 0.00032 -0.00080
Br3 0.00345 -0.00040 0.00029
Br4 0.00165 -0.00047 0.00033
Br5 0.02216 -0.01403 -0.01031
Br6 -0.00015 0.00006 0.00082
Br7 -0.00023 0.00025 0.00095
Br8 0.01842 0.01345 -0.00934
Br9 -0.00036 0.00054 -0.00070
Br10 0.01561 -0.01441 0.00936
Br11 0.02540 0.02025 0.00802
Br12 0.00107 -0.00108 -0.00139
Br13 0.00171 0.00014 0.00065
Br14 0.00086 -0.00003 -0.00097
Br15 -0.00226 -0.00011 0.00020
Br16 0.00156 -0.00025 0.00148
Br17 -0.00062 -0.00011 0.00077
Br18 -0.00077 -0.00031 0.00086
Br19 0.00186 0.00012 0.00098
Br20 0.00080 0.00008 -0.00114
Br21 -0.00189 -0.00024 0.00012
Br22 0.00375 -0.00001 0.00483
Sm1 -0.00225 0.00045 -0.00429
Sm2 0.00040 0.00046 -0.00064
Sm3 0.00055 -0.00045 -0.00104
Sm4 -0.00239 -0.00055 -0.00381
Sm5 -0.01975 0.00088 0.00136
Sm6 -0.09852 -0.00461 0.00536
Sm7 -0.00497 -0.00004 0.00247
Sm8 -0.00265 -0.00254 0.00087
Au1 0.01293 0.00963 0.00719
Au2 0.00925 -0.00828 0.00658
Au3 0.01060 -0.00040 -0.00719
Au4 0.00061 0.00589 -0.00709
Au5 -0.00177 -0.00299 -0.00482
Au6 0.00402 -0.00131 0.00046

Sm6 moved by -0.01500 0.00026 -0.00002
Br1 0.00061 0.00007 -0.00062
Br2 0.00059 0.00033 -0.00044
Br3 -0.00110 0.00024 0.00037
Br4 -0.00401 0.00065 -0.00091
Br5 -0.02192 0.01482 0.01090
Br6 -0.00078 0.00005 -0.00106
Br7 -0.00136 0.00071 -0.00152
Br8 -0.01727 -0.01512 0.01022
Br9 0.00286 0.00143 0.00041
Br10 -0.01754 0.01161 -0.00879
Br11 -0.02661 -0.01898 -0.00898
Br12 0.00079 0.00085 0.00255
Br13 0.00203 0.00026 -0.00072
Br14 0.00075 -0.00007 -0.00095
Br15 -0.00214 -0.00012 -0.00003
Br16 -0.00290 -0.00029 0.00110
Br17 -0.00080 -0.00007 0.00027
Br18 -0.00096 -0.00033 0.00038
Br19 0.00253 0.00011 -0.00115
Br20 0.00054 0.00046 -0.00148
Br21 -0.00186 -0.00015 -0.00006
Br22 -0.00546 0.00011 -0.00292
Sm1 0.00133 -0.00131 0.00451
Sm2 0.00056 0.00036 0.00049
Sm3 0.00078 -0.00027 0.00047
Sm4 0.00110 0.00131 0.00441
Sm5 0.01958 -0.00102 -0.00181
Sm6 0.09893 0.00448 -0.00728
Sm7 0.00464 -0.00013 -0.00048
Sm8 0.00282 0.00275 -0.00050
Au1 -0.01306 -0.00861 -0.00883
Au2 -0.00743 0.00740 -0.00712
Au3 -0.00993 0.00155 0.00723
Au4 -0.00092 -0.00715 0.00821
Au5 -0.00019 0.00410 0.00504
Au6 -0.00419 0.00000 -0.00086

Sm6 moved by -0.00016 0.01500 0.00003
Br1 0.00066 -0.00035 -0.00074
Br2 0.00080 0.00070 -0.00082
Br3 0.00074 0.00212 0.00059
Br4 -0.00163 0.00176 0.00051
Br5 -0.01672 0.01691 0.00905
Br6 -0.00052 -0.00015 -0.00353
Br7 -0.00065 0.00034 0.00044
Br8 0.01528 0.01649 -0.00714
Br9 0.00227 0.00198 0.00006
Br10 -0.01293 0.01295 -0.00808
Br11 0.02281 0.02381 0.00868
Br12 0.00103 -0.00040 0.00010
Br13 0.00191 0.00209 -0.00004
Br14 0.00079 0.00006 -0.00103
Br15 -0.00219 -0.00043 -0.00007
Br16 -0.00042 -0.00293 0.00101
Br17 -0.00067 0.00001 -0.00014
Br18 -0.00098 -0.00004 0.00089
Br19 0.00209 -0.00185 -0.00006
Br20 0.00072 0.00009 -0.00143
Br21 -0.00184 0.00007 -0.00005
Br22 -0.00072 0.00464 0.00092
Sm1 0.00019 -0.00060 0.00644
Sm2 0.00074 0.00056 0.00119
Sm3 0.00069 -0.00056 -0.00031
Sm4 -0.00174 0.00039 -0.00565
Sm5 -0.00329 0.03675 -0.00195
Sm6 -0.00564 -0.13015 -0.00537
Sm7 -0.00021 -0.00659 0.00138
Sm8 0.00215 0.00654 -0.00052
Au1 0.00926 0.00384 0.00398
Au2 -0.01055 0.00425 -0.00540
Au3 -0.00176 -0.00239 0.00355
Au4 0.00788 0.00241 -0.01128
Au5 -0.00922 0.00860 0.01356
Au6 0.00167 -0.00092 0.00127

Sm6 moved by 0.00016 -0.01500 -0.00003
Br1 0.00075 0.00052 -0.00030
Br2 0.00092 -0.00005 -0.00042
Br3 0.00159 -0.00224 0.00009
Br4 -0.00069 -0.00162 -0.00110
Br5 0.01680 -0.01626 -0.00842
Br6 -0.00041 0.00027 0.00335
Br7 -0.00094 0.00062 -0.00103
Br8 -0.01451 -0.01828 0.00814
Br9 0.00024 0.00000 -0.00037
Br10 0.01119 -0.01571 0.00861
Br11 -0.02346 -0.02243 -0.00957
Br12 0.00083 0.00016 0.00103
Br13 0.00183 -0.00170 -0.00004
Br14 0.00082 -0.00016 -0.00089
Br15 -0.00220 0.00020 0.00024
Br16 -0.00091 0.00240 0.00159
Br17 -0.00075 -0.00019 0.00117
Br18 -0.00075 -0.00061 0.00035
Br19 0.00230 0.00208 -0.00011
Br20 0.00062 0.00045 -0.00120
Br21 -0.00191 -0.00046 0.00011
Br22 -0.00095 -0.00454 0.00100
Sm1 -0.00111 -0.00027 -0.00623
Sm2 0.00022 0.00026 -0.00136
Sm3 0.00063 -0.00015 -0.00025
Sm4 0.00045 0.00038 0.00627
Sm5 0.00304 -0.03683 0.00140
Sm6 0.00593 0.13006 0.00315
Sm7 -0.00018 0.00644 0.00061
Sm8 -0.00200 -0.00638 0.00092
Au1 -0.00910 -0.00253 -0.00531
Au2 0.01219 -0.00520 0.00482
Au3 0.00198 0.00364 -0.00321
Au4 -0.00809 -0.00378 0.01234
Au5 0.00742 -0.00769 -0.01374
Au6 -0.00179 -0.00038 -0.00164

Sm6 moved by 0.00056 0.00172 0.01489
Br1 0.00004 0.00003 -0.00313
Br2 0.00074 0.00038 -0.00410
Br3 0.00022 0.00278 0.00426
Br4 -0.00042 -0.00168 0.00233
Br5 -0.00982 0.00590 0.01420
Br6 0.00024 -0.00007 -0.00354
Br7 -0.00045 0.00078 -0.00330
Br8 -0.00646 -0.00432 0.01244
Br9 0.00102 0.00122 -0.00101
Br10 0.00175 -0.00423 0.00766
Br11 0.00972 0.00776 0.00881
Br12 0.00092 -0.00085 -0.00034
Br13 0.00251 0.00037 -0.00074
Br14 0.00148 -0.00009 -0.00383
Br15 -0.00259 -0.00016 -0.00138
Br16 -0.00114 -0.00087 0.00226
Br17 -0.00142 0.00075 -0.00313
Br18 -0.00158 -0.00117 -0.00291
Br19 0.00289 -0.00010 0.00052
Br20 0.00142 0.00047 -0.00423
Br21 -0.00232 -0.00012 -0.00148
Br22 0.00932 0.00083 0.02198
Sm1 -0.00573 0.00854 0.00629
Sm2 0.00123 0.00033 0.00790
Sm3 0.00093 -0.00022 0.00747
Sm4 -0.00568 -0.00865 0.00505
Sm5 -0.00108 0.00476 -0.01933
Sm6 0.00217 -0.01889 -0.12488
Sm7 0.00110 -0.00043 0.01017
Sm8 0.00140 0.00111 0.00577
Au1 0.01450 0.00989 0.00987
Au2 0.01083 -0.01121 0.00774
Au3 -0.00431 0.00331 -0.00053
Au4 -0.00921 -0.01344 0.01919
Au5 -0.01195 0.01847 0.02370
Au6 -0.00025 -0.00120 0.00024

Sm6 moved by -0.00056 -0.00172 -0.01489
Br1 0.00138 0.00014 0.00208
Br2 0.00098 0.00027 0.00284
Br3 0.00213 -0.00297 -0.00358
Br4 -0.00191 0.00186 -0.00294
Br5 0.01052 -0.00581 -0.01398
Br6 -0.00117 0.00018 0.00328
Br7 -0.00114 0.00019 0.00267
Br8 0.00796 0.00325 -0.01190
Br9 0.00148 0.00076 0.00069
Br10 -0.00424 0.00223 -0.00742
Br11 -0.01150 -0.00743 -0.01008
Br12 0.00092 0.00060 0.00147
Br13 0.00126 0.00002 0.00068
Br14 0.00013 -0.00001 0.00190
Br15 -0.00181 -0.00007 0.00155
Br16 -0.00020 0.00033 0.00038
Br17 0.00000 -0.00091 0.00414
Br18 -0.00015 0.00051 0.00413
Br19 0.00152 0.00032 -0.00067
Br20 -0.00007 0.00007 0.00159
Br21 -0.00144 -0.00027 0.00153
Br22 -0.01067 -0.00073 -0.01811
Sm1 0.00471 -0.00925 -0.00607
Sm2 -0.00027 0.00049 -0.00803
Sm3 0.00040 -0.00049 -0.00800
Sm4 0.00429 0.00925 -0.00445
Sm5 0.00097 -0.00494 0.01902
Sm6 -0.00169 0.01928 0.12396
Sm7 -0.00145 0.00030 -0.00823
Sm8 -0.00127 -0.00098 -0.00540
Au1 -0.01486 -0.00891 -0.01150
Au2 -0.00924 0.01053 -0.00840
Au3 0.00456 -0.00202 0.00096
Au4 0.00943 0.01268 -0.01890
Au5 0.01039 -0.01835 -0.02458
Au6 0.00006 -0.00011 -0.00062

Au1 moved by 0.01500 -0.00026 0.00002
Br1 0.00070 0.00015 -0.00053
Br2 0.00086 0.00025 -0.00063
Br3 0.00043 -0.00070 0.00021
Br4 -0.00241 0.00493 -0.00060
Br5 0.00070 0.00024 0.00005
Br6 -0.00028 -0.00034 0.00077
Br7 -0.00076 0.00089 -0.00044
Br8 -0.00051 -0.00087 -0.00037
Br9 0.00270 0.00203 -0.00124
Br10 0.00032 -0.00102 -0.00166
Br11 -0.00056 0.00151 -0.00078
Br12 0.00169 0.00145 0.00455
Br13 0.00190 0.00012 -0.00002
Br14 0.00082 -0.00016 -0.00153
Br15 -0.00218 0.00004 0.00014
Br16 -0.00072 -0.00007 0.00135
Br17 -0.00072 -0.00007 0.00054
Br18 -0.00086 -0.00034 0.00062
Br19 0.00224 0.00024 -0.00014
Br20 0.00079 0.00045 -0.00127
Br21 -0.00187 -0.00028 0.00007
Br22 -0.00108 -0.00011 0.00139
Sm1 -0.00036 -0.00052 -0.00010
Sm2 0.00026 0.00054 -0.00049
Sm3 0.00058 -0.00050 -0.00014
Sm4 -0.00050 0.00056 0.00078
Sm5 -0.00090 -0.00368 0.00171
Sm6 0.01343 0.00949 0.01237
Sm7 0.00063 0.00795 -0.00919
Sm8 -0.00185 -0.00448 -0.00148
Au1 -0.16410 0.02285 0.00736
Au2 0.00209 0.00951 -0.00244
Au3 0.05799 -0.00365 -0.01265
Au4 0.00215 0.00088 -0.00006
Au5 0.07610 -0.02570 -0.01416
Au6 0.01325 -0.02159 0.01800

Au1 moved by -0.01500 0.00026 -0.00002
Br1 0.00072 0.00002 -0.00050
Br2 0.00086 0.00040 -0.00061
Br3 0.00200 0.00053 0.00040
Br4 0.00007 -0.00482 -0.00005
Br5 0.00023 -0.00036 0.00012
Br6 -0.00066 0.00045 -0.00098
Br7 -0.00083 0.00006 -0.00013
Br8 0.00209 -0.00007 0.00085
Br9 -0.00019 -0.00001 0.00089
Br10 -0.00287 -0.00099 0.00201
Br11 -0.00129 -0.00126 -0.00037
Br12 0.00023 -0.00166 -0.00336
Br13 0.00185 0.00027 -0.00004
Br14 0.00079 0.00006 -0.00039
Br15 -0.00222 -0.00027 0.00003
Br16 -0.00063 -0.00047 0.00128
Br17 -0.00069 -0.00010 0.00049
Br18 -0.00087 -0.00032 0.00062
Br19 0.00216 -0.00001 -0.00004
Br20 0.00056 0.00008 -0.00136
Br21 -0.00188 -0.00011 -0.00001
Br22 -0.00054 0.00021 0.00054
Sm1 -0.00059 -0.00031 0.00028
Sm2 0.00069 0.00028 0.00031
Sm3 0.00074 -0.00022 -0.00044
Sm4 -0.00082 0.00015 -0.00019
Sm5 0.00078 0.00351 -0.00205
Sm6 -0.01255 -0.00900 -0.01379
Sm7 -0.00095 -0.00793 0.01095
Sm8 0.00201 0.00463 0.00182
Au1 0.16370 -0.02194 -0.00816
Au2 -0.00045 -0.01050 0.00216
Au3 -0.06246 0.00563 0.01420
Au4 -0.00233 -0.00211 0.00122
Au5 -0.07294 0.02504 0.01322
Au6 -0.01373 0.02111 -0.01894

Au1 moved by -0.00016 0.01500 0.00003
Br1 0.00069 0.00013 -0.00058
Br2 0.00083 0.00026 -0.00068
Br3 0.00918 0.00757 -0.00126
Br4 -0.00118 0.00231 -0.00029
Br5 0.00089 0.00037 0.00153
Br6 -0.00045 0.00042 0.00000
Br7 -0.00076 0.00037 -0.00085
Br8 0.00042 0.00168 -0.00553
Br9 0.00085 0.00124 -0.00175
Br10 0.00064 -0.00083 -0.00010
Br11 -0.00064 -0.00013 -0.00050
Br12 0.00197 0.00244 0.00453
Br13 0.00185 0.00016 0.00000
Br14 0.00084 -0.00005 -0.00135
Br15 -0.00218 -0.00009 0.00008
Br16 -0.00070 0.00001 0.00130
Br17 -0.00073 -0.00008 0.00048
Br18 -0.00087 -0.00032 0.00057
Br19 0.00222 0.00021 -0.00011
Br20 0.00061 0.00031 -0.00146
Br21 -0.00187 -0.00020 -0.00002
Br22 -0.00082 -0.00001 0.00126
Sm1 -0.00041 -0.00051 -0.00011
Sm2 0.00043 0.00050 0.00002
Sm3 0.00064 -0.00043 -0.00005
Sm4 -0.00059 0.00064 0.00045
Sm5 -0.00196 0.00034 -0.00233
Sm6 0.00933 0.00323 0.00767
Sm7 0.00645 0.00296 -0.01271
Sm8 -0.00088 0.00060 0.00278
Au1 0.02258 -0.08439 0.01238
Au2 0.01126 0.03702 0.00010
Au3 -0.01650 0.00188 0.00788
Au4 0.00141 0.00165 -0.00148
Au5 -0.02074 0.00134 0.00393
Au6 -0.02180 0.01941 -0.01378

Au1 moved by 0.00016 -0.01500 -0.00003
Br1 0.00072 0.00004 -0.00045
Br2 0.00089 0.00039 -0.00056
Br3 -0.00703 -0.00836 0.00193
Br4 -0.00115 -0.00222 -0.00034
Br5 0.00004 -0.00049 -0.00130
Br6 -0.00049 -0.00030 -0.00019
Br7 -0.00083 0.00057 0.00028
Br8 0.00118 -0.00260 0.00622
Br9 0.00168 0.00079 0.00136
Br10 -0.00314 -0.00115 0.00041
Br11 -0.00122 0.00035 -0.00065
Br12 -0.00011 -0.00265 -0.00344
Br13 0.00190 0.00024 -0.00006
Br14 0.00077 -0.00005 -0.00056
Br15 -0.00221 -0.00014 0.00010
Br16 -0.00064 -0.00055 0.00133
Br17 -0.00068 -0.00009 0.00055
Br18 -0.00086 -0.00033 0.00067
Br19 0.00218 0.00002 -0.00007
Br20 0.00074 0.00023 -0.00117
Br21 -0.00188 -0.00019 0.00008
Br22 -0.00079 0.00011 0.00065
Sm1 -0.00055 -0.00030 0.00030
Sm2 0.00052 0.00032 -0.00019
Sm3 0.00069 -0.00028 -0.00053
Sm4 -0.00073 0.00007 0.00012
Sm5 0.00186 -0.00045 0.00195
Sm6 -0.00875 -0.00312 -0.00957
Sm7 -0.00670 -0.00321 0.01452
Sm8 0.00107 -0.00040 -0.00245
Au1 -0.02265 0.08320 -0.01261
Au2 -0.00874 -0.03573 -0.00050
Au3 0.01675 -0.00079 -0.00755
Au4 -0.00161 -0.00294 0.00267
Au5 0.01914 -0.00003 -0.00372
Au6 0.02062 -0.01995 0.01278

Au1 moved by 0.00056 0.00172 0.01489
Br1 0.00073 0.00007 -0.00042
Br2 0.00086 0.00037 -0.00044
Br3 0.00256 0.00033 -0.00049
Br4 -0.00107 0.00000 -0.00062
Br5 0.00080 0.00152 0.00122
Br6 -0.00057 0.00076 0.00010
Br7 -0.00130 -0.00114 -0.00003
Br8 -0.00010 -0.00467 0.00801
Br9 0.00123 -0.00200 0.00175
Br10 -0.00280 -0.00237 0.00112
Br11 -0.00036 0.00188 -0.00113
Br12 0.00438 0.00440 0.00678
Br13 0.00190 0.00006 -0.00010
Br14 0.00094 0.00029 -0.00001
Br15 -0.00224 -0.00017 0.00017
Br16 -0.00087 0.00020 0.00127
Br17 -0.00067 -0.00013 0.00064
Br18 -0.00085 -0.00029 0.00070
Br19 0.00221 0.00033 -0.00014
Br20 0.00075 -0.00002 -0.00138
Br21 -0.00192 -0.00015 0.00004
Br22 -0.00121 -0.00036 0.00157
Sm1 -0.00036 -0.00054 -0.00051
Sm2 0.00057 0.00021 -0.00024
Sm3 0.00074 -0.00014 -0.00083
Sm4 -0.00055 0.00050 0.00149
Sm5 0.00081 0.00027 -0.00037
Sm6 0.01001 0.00563 0.01051
Sm7 -0.00703 -0.01103 0.01936
Sm8 -0.00060 0.00145 0.00144
Au1 0.00418 0.00411 -0.05215
Au2 -0.00028 -0.00095 -0.00417
Au3 -0.00330 0.00582 0.00180
Au4 -0.00055 -0.00239 0.00130
Au5 -0.01408 0.00421 -0.00046
Au6 0.00807 -0.00606 0.00424

Au1 moved by -0.00056 -0.00172 -0.01489
Br1 0.00068 0.00010 -0.00061
Br2 0.00086 0.00028 -0.00080
Br3 -0.00019 -0.00051 0.00113
Br4 -0.00129 0.00012 0.00000
Br5 0.00014 -0.00160 -0.00099
Br6 -0.00036 -0.00066 -0.00030
Br7 -0.00025 0.00213 -0.00055
Br8 0.00168 0.00356 -0.00720
Br9 0.00130 0.00407 -0.00210
Br10 0.00031 0.00035 -0.00081
Br11 -0.00150 -0.00161 -0.00003
Br12 -0.00265 -0.00476 -0.00585
Br13 0.00185 0.00032 0.00004
Br14 0.00067 -0.00039 -0.00193
Br15 -0.00215 -0.00006 0.00000
Br16 -0.00048 -0.00072 0.00135
Br17 -0.00074 -0.00004 0.00039
Br18 -0.00087 -0.00036 0.00053
Br19 0.00219 -0.00009 -0.00004
Br20 0.00059 0.00056 -0.00125
Br21 -0.00184 -0.00024 0.00001
Br22 -0.00040 0.00045 0.00035
Sm1 -0.00059 -0.00028 0.00069
Sm2 0.00039 0.00062 0.00008
Sm3 0.00058 -0.00058 0.00027
Sm4 -0.00077 0.00022 -0.00085
Sm5 -0.00093 -0.00046 -0.00003
Sm6 -0.00912 -0.00517 -0.01218
Sm7 0.00707 0.01134 -0.01812
Sm8 0.00078 -0.00131 -0.00106
Au1 -0.00440 -0.00348 0.05115
Au2 0.00208 -0.00029 0.00391
Au3 0.00341 -0.00444 -0.00145
Au4 0.00027 0.00111 -0.00008
Au5 0.01217 -0.00305 0.00089
Au6 -0.00848 0.00490 -0.00458

Au2 moved by 0.01500 -0.00026 0.00002
Br1 0.00072 0.00004 -0.00042
Br2 0.00088 0.00037 -0.00055
Br3 0.01123 -0.01597 -0.00295
Br4 0.00226 0.00497 -0.00130
Br5 0.00071 -0.00052 -0.00489
Br6 -0.00117 0.00027 0.00003
Br7 -0.00060 0.00052 -0.00105
Br8 0.00069 -0.00027 0.00048
Br9 0.00457 -0.00149 0.00727
Br10 -0.00128 -0.00113 0.00014
Br11 -0.00055 0.00035 0.00037
Br12 0.00189 0.00011 0.00038
Br13 0.00188 0.00040 -0.00008
Br14 0.00078 -0.00011 -0.00070
Br15 -0.00217 -0.00015 0.00015
Br16 -0.00078 -0.00028 0.00170
Br17 -0.00068 -0.00009 0.00060
Br18 -0.00088 -0.00032 0.00070
Br19 0.00225 -0.00011 -0.00017
Br20 0.00070 0.00029 -0.00137
Br21 -0.00187 -0.00016 0.00008
Br22 -0.00088 0.00011 0.00115
Sm1 -0.00009 -0.00036 0.00018
Sm2 0.00048 0.00036 -0.00022
Sm3 0.00063 -0.00032 -0.00048
Sm4 -0.00048 0.00030 -0.00011
Sm5 0.00484 0.00822 0.00383
Sm6 0.00846 -0.01145 0.01048
Sm7 -0.00111 -0.00857 -0.00958
Sm8 0.00174 0.00672 -0.00149
Au1 0.00148 0.01006 -0.00292
Au2 -0.13702 0.02395 0.00570
Au3 0.00024 0.00181 -0.00037
Au4 0.07689 -0.02057 -0.01386
Au5 0.00107 -0.00270 -0.00085
Au6 0.02516 0.00573 0.01012

Au2 moved by -0.01500 0.00026 -0.00002
Br1 0.00070 0.00013 -0.00061
Br2 0.00085 0.00028 -0.00069
Br3 -0.00875 0.01606 0.00358
Br4 -0.00456 -0.00467 0.00066
Br5 0.00029 0.00041 0.00516
Br6 0.00021 -0.00016 -0.00021
Br7 -0.00099 0.00044 0.00047
Br8 0.00089 -0.00068 0.00009
Br9 -0.00201 0.00351 -0.00770
Br10 -0.00124 -0.00086 0.00016
Br11 -0.00129 -0.00011 -0.00151
Br12 -0.00002 -0.00035 0.00077
Br13 0.00187 -0.00001 0.00003
Br14 0.00083 0.00001 -0.00120
Br15 -0.00223 -0.00007 0.00003
Br16 -0.00055 -0.00024 0.00092
Br17 -0.00073 -0.00008 0.00044
Br18 -0.00084 -0.00033 0.00054
Br19 0.00214 0.00034 0.00000
Br20 0.00064 0.00024 -0.00125
Br21 -0.00188 -0.00023 -0.00001
Br22 -0.00073 -0.00002 0.00077
Sm1 -0.00088 -0.00046 -0.00004
Sm2 0.00047 0.00046 0.00002
Sm3 0.00069 -0.00039 -0.00012
Sm4 -0.00085 0.00041 0.00068
Sm5 -0.00500 -0.00819 -0.00401
Sm6 -0.00807 0.01133 -0.01215
Sm7 0.00062 0.00830 0.01149
Sm8 -0.00166 -0.00643 0.00176
Au1 -0.00103 -0.00867 0.00171
Au2 0.13572 -0.02302 -0.00411
Au3 -0.00010 -0.00056 0.00078
Au4 -0.07236 0.01772 0.01392
Au5 -0.00292 0.00377 0.00112
Au6 -0.02724 -0.00787 -0.01149

Au2 moved by -0.00016 0.01500 0.00003
Br1 0.00068 0.00005 -0.00052
Br2 0.00087 0.00036 -0.00066
Br3 -0.02089 0.01654 0.00473
Br4 0.00226 0.00302 -0.00102
Br5 0.00007 -0.00158 0.00228
Br6 -0.00045 0.00088 0.00007
Br7 -0.00064 0.00015 -0.00042
Br8 0.00073 -0.00025 0.00057
Br9 -0.00051 0.00026 -0.00166
Br10 -0.00153 0.00047 -0.00002
Br11 -0.00094 -0.00046 -0.00079
Br12 0.00083 -0.00043 0.00018
Br13 0.00186 0.00025 -0.00005
Br14 0.00074 -0.00018 -0.00030
Br15 -0.00225 -0.00007 0.00006
Br16 -0.00075 -0.00034 0.00155
Br17 -0.00071 -0.00005 0.00046
Br18 -0.00089 -0.00037 0.00060
Br19 0.00215 0.00010 -0.00007
Br20 0.00072 0.00026 -0.00146
Br21 -0.00192 -0.00022 -0.00002
Br22 -0.00070 0.00000 0.00048
Sm1 -0.00051 -0.00020 0.00034
Sm2 0.00057 0.00020 -0.00006
Sm3 0.00077 -0.00018 -0.00014
Sm4 -0.00069 0.00011 0.00026
Sm5 0.00737 0.00932 0.00739
Sm6 -0.00747 0.00474 -0.01211
Sm7 -0.00353 0.00798 0.01860
Sm8 0.00324 0.00349 -0.00611
Au1 0.01037 0.03580 -0.00541
Au2 0.02492 -0.08223 -0.01539
Au3 0.00276 0.00076 -0.00126
Au4 -0.02634 0.00013 0.00533
Au5 -0.00409 0.00360 0.00156
Au6 0.01388 -0.00191 0.00304

Au2 moved by 0.00016 -0.01500 -0.00003
Br1 0.00073 0.00012 -0.00051
Br2 0.00085 0.00029 -0.00058
Br3 0.02227 -0.01540 -0.00392
Br4 -0.00456 -0.00281 0.00039
Br5 0.00090 0.00143 -0.00219
Br6 -0.00048 -0.00075 -0.00027
Br7 -0.00094 0.00080 -0.00016
Br8 0.00085 -0.00072 0.00001
Br9 0.00308 0.00166 0.00147
Br10 -0.00097 -0.00245 0.00032
Br11 -0.00093 0.00071 -0.00036
Br12 0.00102 0.00020 0.00098
Br13 0.00188 0.00014 -0.00001
Br14 0.00087 0.00009 -0.00163
Br15 -0.00214 -0.00016 0.00011
Br16 -0.00059 -0.00020 0.00108
Br17 -0.00070 -0.00012 0.00056
Br18 -0.00084 -0.00029 0.00064
Br19 0.00225 0.00013 -0.00010
Br20 0.00062 0.00027 -0.00117
Br21 -0.00183 -0.00017 0.00008
Br22 -0.00091 0.00010 0.00145
Sm1 -0.00044 -0.00062 -0.00015
Sm2 0.00039 0.00062 -0.00011
Sm3 0.00055 -0.00054 -0.00043
Sm4 -0.00063 0.00061 0.00032
Sm5 -0.00719 -0.00912 -0.00734
Sm6 0.00817 -0.00482 0.01049
Sm7 0.00332 -0.00840 -0.01717
Sm8 -0.00297 -0.00307 0.00612
Au1 -0.01093 -0.03699 0.00443
Au2 -0.02208 0.08195 0.01489
Au3 -0.00264 0.00058 0.00165
Au4 0.02598 -0.00111 -0.00408
Au5 0.00233 -0.00257 -0.00131
Au6 -0.01428 0.00062 -0.00352

Au2 moved by 0.00056 0.00172 0.01489
Br1 0.00082 0.00004 -0.00003
Br2 0.00094 0.00035 -0.00014
Br3 -0.00347 0.00320 -0.00440
Br4 -0.00255 -0.00185 -0.00233
Br5 -0.00539 0.00101 0.01197
Br6 -0.00226 0.00012 -0.00030
Br7 -0.00186 0.00053 0.00169
Br8 -0.00027 -0.00011 0.00062
Br9 0.00581 -0.00083 0.00624
Br10 0.00107 -0.00060 -0.00038
Br11 0.00119 -0.00022 0.00063
Br12 0.00244 -0.00075 0.00009
Br13 0.00199 0.00039 0.00010
Br14 0.00070 -0.00034 0.00031
Br15 -0.00219 -0.00023 0.00032
Br16 -0.00109 -0.00067 0.00182
Br17 -0.00059 -0.00011 0.00093
Br18 -0.00076 -0.00028 0.00113
Br19 0.00231 -0.00010 -0.00006
Br20 0.00064 0.00037 -0.00092
Br21 -0.00189 -0.00013 0.00031
Br22 -0.00146 0.00059 0.00195
Sm1 -0.00028 -0.00061 0.00092
Sm2 0.00051 0.00020 -0.00118
Sm3 0.00057 -0.00016 -0.00161
Sm4 -0.00053 0.00055 -0.00091
Sm5 0.00339 0.00339 0.00543
Sm6 0.00642 -0.00501 0.00668
Sm7 -0.00520 0.01359 0.02489
Sm8 -0.00004 0.00098 0.00220
Au1 -0.00084 0.00553 -0.00525
Au2 0.00315 -0.02374 -0.05284
Au3 0.00157 -0.00118 0.00023
Au4 -0.01387 0.00239 0.00011
Au5 -0.00218 0.00220 -0.00138
Au6 0.01319 0.00151 0.00318

Au2 moved by -0.00056 -0.00172 -0.01489
Br1 0.00059 0.00013 -0.00101
Br2 0.00078 0.00030 -0.00110
Br3 0.00593 -0.00342 0.00495
Br4 0.00010 0.00206 0.00175
Br5 0.00613 -0.00108 -0.01132
Br6 0.00137 -0.00001 0.00012
Br7 0.00030 0.00044 -0.00232
Br8 0.00185 -0.00085 -0.00003
Br9 -0.00344 0.00287 -0.00672
Br10 -0.00354 -0.00138 0.00066
Br11 -0.00302 0.00047 -0.00177
Br12 -0.00061 0.00050 0.00106
Br13 0.00176 0.00001 -0.00017
Br14 0.00092 0.00025 -0.00226
Br15 -0.00220 0.00000 -0.00015
Br16 -0.00025 0.00013 0.00080
Br17 -0.00083 -0.00006 0.00009
Br18 -0.00096 -0.00037 0.00010
Br19 0.00208 0.00032 -0.00012
Br20 0.00070 0.00016 -0.00171
Br21 -0.00186 -0.00027 -0.00026
Br22 -0.00016 -0.00048 -0.00002
Sm1 -0.00066 -0.00022 -0.00065
Sm2 0.00044 0.00063 0.00102
Sm3 0.00075 -0.00056 0.00105
Sm4 -0.00078 0.00018 0.00150
Sm5 -0.00337 -0.00311 -0.00547
Sm6 -0.00582 0.00479 -0.00837
Sm7 0.00503 -0.01457 -0.02393
Sm8 0.00015 -0.00071 -0.00200
Au1 0.00115 -0.00413 0.00404
Au2 -0.00114 0.02313 0.05277
Au3 -0.00138 0.00254 0.00017
Au4 0.01344 -0.00358 0.00126
Au5 0.00031 -0.00109 0.00166
Au6 -0.01378 -0.00303 -0.00361

Au3 moved by 0.01500 -0.00026 0.00002
Br1 0.00077 0.00007 -0.00025
Br2 0.00095 0.00035 -0.00037
Br3 0.00183 -0.00032 -0.00043
Br4 -0.00239 0.00374 0.00028
Br5 0.00058 -0.00150 0.00014
Br6 -0.00087 -0.00015 0.00029
Br7 -0.00135 0.00102 -0.00091
Br8 0.00204 -0.00131 0.00248
Br9 -0.00052 -0.00116 0.00222
Br10 0.00304 0.01486 -0.01991
Br11 -0.00123 -0.00180 -0.00167
Br12 0.00147 -0.00021 0.00067
Br13 0.00193 0.00024 -0.00004
Br14 0.00074 -0.00007 -0.00069
Br15 -0.00214 -0.00005 0.00014
Br16 -0.00103 -0.00070 0.00168
Br17 -0.00064 -0.00005 0.00074
Br18 -0.00080 -0.00037 0.00085
Br19 0.00229 -0.00001 -0.00002
Br20 0.00035 0.00018 -0.00104
Br21 -0.00185 -0.00026 0.00014
Br22 -0.00081 0.00008 0.00086
Sm1 -0.00053 -0.00017 -0.00007
Sm2 0.00045 0.00038 -0.00062
Sm3 0.00065 -0.00031 -0.00059
Sm4 -0.00068 0.00011 -0.00037
Sm5 0.00137 0.00074 0.00048
Sm6 0.01012 -0.00150 -0.00555
Sm7 0.00394 0.00171 0.00048
Sm8 0.00017 -0.00129 0.00073
Au1 0.06240 -0.01568 -0.00505
Au2 0.00108 0.00218 0.00104
Au3 -0.12762 -0.02555 0.04307
Au4 0.01319 -0.02173 0.01077
Au5 0.02440 0.01445 0.01056
Au6 0.00868 0.03406 -0.04007

Au3 moved by -0.01500 0.00026 -0.00002
Br1 0.00064 0.00011 -0.00078
Br2 0.00077 0.00031 -0.00087
Br3 0.00050 0.00015 0.00108
Br4 0.00007 -0.00359 -0.00092
Br5 0.00034 0.00141 0.00005
Br6 -0.00006 0.00026 -0.00050
Br7 -0.00022 -0.00007 0.00038
Br8 -0.00046 0.00035 -0.00191
Br9 0.00304 0.00324 -0.00266
Br10 -0.00541 -0.01717 0.02060
Br11 -0.00060 0.00201 0.00051
Br12 0.00037 -0.00002 0.00048
Br13 0.00182 0.00014 -0.00002
Br14 0.00087 -0.00003 -0.00123
Br15 -0.00225 -0.00018 0.00003
Br16 -0.00033 0.00016 0.00095
Br17 -0.00077 -0.00012 0.00029
Br18 -0.00093 -0.00028 0.00039
Br19 0.00210 0.00024 -0.00016
Br20 0.00100 0.00035 -0.00160
Br21 -0.00191 -0.00013 -0.00008
Br22 -0.00081 0.00001 0.00105
Sm1 -0.00043 -0.00065 0.00025
Sm2 0.00051 0.00043 0.00045
Sm3 0.00067 -0.00040 0.00001
Sm4 -0.00064 0.00060 0.00096
Sm5 -0.00153 -0.00092 -0.00087
Sm6 -0.01038 0.00188 0.00386
Sm7 -0.00436 -0.00185 0.00150
Sm8 -0.00006 0.00145 -0.00038
Au1 -0.05762 0.01633 0.00272
Au2 0.00070 -0.00321 -0.00135
Au3 0.12602 0.02705 -0.03993
Au4 -0.01380 0.02117 -0.01005
Au5 -0.02827 -0.01430 -0.01126
Au6 -0.00862 -0.03474 0.03901

Au3 moved by -0.00016 0.01500 0.00003
Br1 0.00081 0.00009 -0.00013
Br2 0.00096 0.00031 -0.00023
Br3 0.00132 0.00063 0.00004
Br4 -0.00098 0.00385 0.00020
Br5 0.00037 0.00055 -0.00043
Br6 -0.00025 0.00042 -0.00022
Br7 -0.00071 -0.00016 0.00052
Br8 0.00029 -0.00053 -0.00029
Br9 0.00052 -0.00212 -0.00077
Br10 0.00844 0.02424 -0.02970
Br11 -0.00080 0.00314 0.00223
Br12 0.00049 0.00069 0.00112
Br13 0.00193 0.00029 0.00005
Br14 0.00076 -0.00006 -0.00072
Br15 -0.00216 -0.00014 0.00025
Br16 -0.00111 -0.00078 0.00171
Br17 -0.00062 -0.00011 0.00089
Br18 -0.00075 -0.00030 0.00102
Br19 0.00225 0.00004 0.00000
Br20 0.00054 0.00017 -0.00081
Br21 -0.00182 -0.00017 0.00017
Br22 -0.00123 0.00048 0.00140
Sm1 -0.00029 -0.00042 -0.00033
Sm2 0.00046 0.00054 -0.00095
Sm3 0.00064 -0.00051 -0.00139
Sm4 -0.00053 0.00037 -0.00068
Sm5 0.00196 0.00264 0.00091
Sm6 -0.00100 -0.00291 0.00208
Sm7 -0.00090 -0.00035 0.00052
Sm8 0.00130 -0.00059 0.00232
Au1 -0.00529 0.00221 0.00462
Au2 0.00208 -0.00047 -0.00209
Au3 -0.02656 -0.11084 0.09023
Au4 -0.02171 0.01940 -0.00678
Au5 0.00552 -0.00079 0.00217
Au6 0.03608 0.06118 -0.06694

Au3 moved by 0.00016 -0.01500 -0.00003
Br1 0.00061 0.00008 -0.00091
Br2 0.00077 0.00034 -0.00102
Br3 0.00105 -0.00076 0.00059
Br4 -0.00138 -0.00376 -0.00086
Br5 0.00057 -0.00068 0.00064
Br6 -0.00069 -0.00031 0.00004
Br7 -0.00088 0.00112 -0.00109
Br8 0.00129 -0.00042 0.00084
Br9 0.00206 0.00411 0.00039
Br10 -0.01164 -0.02666 0.03120
Br11 -0.00103 -0.00286 -0.00330
Br12 0.00138 -0.00094 0.00004
Br13 0.00182 0.00010 -0.00011
Br14 0.00086 -0.00005 -0.00120
Br15 -0.00223 -0.00008 -0.00008
Br16 -0.00025 0.00023 0.00093
Br17 -0.00080 -0.00006 0.00015
Br18 -0.00097 -0.00035 0.00021
Br19 0.00214 0.00019 -0.00018
Br20 0.00080 0.00036 -0.00182
Br21 -0.00194 -0.00022 -0.00011
Br22 -0.00038 -0.00038 0.00051
Sm1 -0.00067 -0.00039 0.00051
Sm2 0.00050 0.00028 0.00077
Sm3 0.00068 -0.00021 0.00081
Sm4 -0.00079 0.00033 0.00126
Sm5 -0.00212 -0.00275 -0.00126
Sm6 0.00130 0.00311 -0.00416
Sm7 0.00051 0.00024 0.00150
Sm8 -0.00119 0.00069 -0.00198
Au1 0.00526 -0.00071 -0.00586
Au2 -0.00030 -0.00061 0.00180
Au3 0.02738 0.11015 -0.08738
Au4 0.02051 -0.01994 0.00738
Au5 -0.00750 0.00189 -0.00194
Au6 -0.03476 -0.06107 0.06369

Au3 moved by 0.00056 0.00172 0.01489
Br1 0.00066 0.00009 -0.00084
Br2 0.00074 0.00033 -0.00091
Br3 0.00158 0.00179 0.00055
Br4 -0.00143 0.00110 0.00027
Br5 0.00038 0.00091 0.00090
Br6 -0.00044 -0.00005 -0.00033
Br7 -0.00095 0.00073 -0.00059
Br8 0.00123 -0.00162 0.00130
Br9 0.00149 -0.00042 -0.00272
Br10 -0.00998 -0.02462 0.04357
Br11 -0.00085 0.00361 0.00146
Br12 0.00063 0.00063 0.00138
Br13 0.00166 0.00014 -0.00021
Br14 0.00094 -0.00012 -0.00129
Br15 -0.00222 -0.00011 -0.00005
Br16 0.00043 0.00050 0.00040
Br17 -0.00078 -0.00011 0.00027
Br18 -0.00093 -0.00029 0.00033
Br19 0.00215 0.00016 -0.00009
Br20 0.00068 0.00036 -0.00147
Br21 -0.00190 -0.00020 -0.00008
Br22 -0.00064 -0.00002 0.00114
Sm1 -0.00062 -0.00073 0.00005
Sm2 0.00053 0.00045 0.00051
Sm3 0.00073 -0.00038 0.00046
Sm4 -0.00076 0.00064 0.00072
Sm5 -0.00304 -0.00317 -0.00327
Sm6 -0.00672 0.00296 -0.00167
Sm7 0.00057 0.00144 0.00118
Sm8 0.00062 -0.00071 0.00086
Au1 -0.01144 0.00773 0.00112
Au2 0.00045 -0.00187 -0.00009
Au3 0.03523 0.07493 -0.13036
Au4 0.01592 -0.01208 0.00540
Au5 0.01140 0.00424 0.00337
Au6 -0.03534 -0.05626 0.07875

Au3 moved by -0.00056 -0.00172 -0.01489
Br1 0.00075 0.00008 -0.00019
Br2 0.00099 0.00032 -0.00033
Br3 0.00077 -0.00194 0.00008
Br4 -0.00091 -0.00093 -0.00090
Br5 0.00055 -0.00104 -0.00071
Br6 -0.00051 0.00015 0.00014
Br7 -0.00064 0.00024 0.00002
Br8 0.00035 0.00068 -0.00076
Br9 0.00112 0.00250 0.00237
Br10 0.00640 0.02107 -0.04146
Br11 -0.00100 -0.00336 -0.00261
Br12 0.00124 -0.00087 -0.00022
Br13 0.00209 0.00025 0.00014
Br14 0.00067 0.00002 -0.00063
Br15 -0.00217 -0.00012 0.00022
Br16 -0.00179 -0.00105 0.00223
Br17 -0.00064 -0.00006 0.00076
Br18 -0.00079 -0.00037 0.00091
Br19 0.00224 0.00007 -0.00008
Br20 0.00066 0.00018 -0.00115
Br21 -0.00185 -0.00019 0.00015
Br22 -0.00097 0.00012 0.00077
Sm1 -0.00033 -0.00008 0.00013
Sm2 0.00042 0.00037 -0.00069
Sm3 0.00060 -0.00033 -0.00104
Sm4 -0.00056 0.00007 -0.00014
Sm5 0.00292 0.00306 0.00291
Sm6 0.00695 -0.00277 -0.00031
Sm7 -0.00095 -0.00153 0.00086
Sm8 -0.00052 0.00079 -0.00052
Au1 0.01152 -0.00640 -0.00230
Au2 0.00135 0.00080 -0.00017
Au3 -0.03480 -0.07533 0.13132
Au4 -0.01644 0.01103 -0.00423
Au5 -0.01366 -0.00328 -0.00315
Au6 0.03693 0.05787 -0.08142
```

### The modes' shifts

Each relaxed mode's eigenvector was applied to the two cells' dynamical matrices, which gives its frequency in each to first order and keeps the modes paired. The bulk modulus from the two cells is 0.6317/0.02400 = 26.3 GPa. For the highest mode the slope is (215.04 − 212.06)/0.6317 = 4.70 cm⁻¹ per GPa, and its Grüneisen parameter, the modulus times the slope over the frequency, is 26.3 × 4.70/213.6 = 0.58. An error bar is half the difference between the slopes from squeezing and from stretching, so it holds both the noise and the curvature.

| cm⁻¹ | Symmetry | Squeezed | Stretched | Slope (cm⁻¹ per GPa) | Grüneisen parameter | Kinetic energy and motion |
| --- | --- | --- | --- | --- | --- | --- |
| 22.97 | Au | 23.46 | 22.52 | 1.49 ± 0.02 | 1.71 | Br 38%, Au 37%, Sm 25% |
| 27.52 | Ag | 28.23 | 26.91 | 2.09 ± 0.10 | 2.00 | Br 59%, Sm 36% |
| 33.31 | Au | 33.85 | 32.78 | 1.70 ± 0.04 | 1.34 | Au 44%, Br 33%, Sm 23% |
| 35.04 | Ag | 35.61 | 34.49 | 1.77 ± 0.03 | 1.33 | Br 38%, Sm 33%, Au 29% |
| 42.68 | Au | 43.37 | 42.03 | 2.12 ± 0.03 | 1.30 | Br 38%, Sm 32%, Au 30% |
| 42.86 | Au | 43.84 | 41.93 | 3.01 ± 0.02 | 1.85 | Au 44%, Br 31%, Sm 25% |
| 46.18 | Ag | 46.44 | 45.93 | 0.80 ± 0.01 | 0.46 | Au 71%, Br 17% |
| 46.57 | Au | 48.25 | 44.99 | 5.16 ± 0.02 | 2.92 | Br 50%, Sm 32%, Au 18% |
| 49.11 | Ag | 49.46 | 48.77 | 1.09 ± 0.02 | 0.58 | Au 59%, Sm 21%, Br 20% |
| 51.49 | Ag | 51.42 | 51.55 | -0.21 ± 0.03 | -0.11 | Br 56%, Sm 36% |
| 51.59 | Au | 52.29 | 50.92 | 2.17 ± 0.02 | 1.11 | Au 55%, Sm 25%, Br 21% |
| 54.13 | Ag | 54.70 | 53.57 | 1.77 ± 0.04 | 0.86 | Au 59%, Sm 21%, Br 20% |
| 54.54 | Au | 54.72 | 54.34 | 0.60 ± 0.04 | 0.29 | Au 78%, Br 16% |
| 55.63 | Au | 56.17 | 55.13 | 1.64 ± 0.01 | 0.78 | Sm 37%, Br 37%, Au 25% |
| 57.18 | Ag | 57.59 | 56.81 | 1.24 ± 0.04 | 0.57 | Br 48%, Sm 40% |
| 57.80 | Ag | 57.82 | 57.80 | 0.03 ± 0.01 | 0.01 | Br 49%, Sm 31%, Au 20% |
| 59.12 | Au | 59.63 | 58.62 | 1.60 ± 0.03 | 0.71 | Sm 41%, Br 34%, Au 25% |
| 60.54 | Ag | 61.18 | 59.95 | 1.95 ± 0.01 | 0.85 | Br 62%, Sm 25% |
| 60.83 | Au | 61.37 | 60.33 | 1.65 ± 0.01 | 0.72 | Br 74% |
| 63.19 | Ag | 63.57 | 62.82 | 1.19 ± 0.03 | 0.50 | Sm 41%, Br 34%, Au 25% |
| 64.13 | Au | 64.93 | 63.39 | 2.45 ± 0.03 | 1.00 | Br 48%, Sm 42% |
| 67.53 | Ag | 68.66 | 66.46 | 3.47 ± 0.03 | 1.35 | Au 44%, Br 29%, Sm 27% |
| 69.17 | Ag | 69.96 | 68.40 | 2.46 ± 0.05 | 0.94 | Br 39%, Au 37%, Sm 24% |
| 70.19 | Au | 71.15 | 69.34 | 2.87 ± 0.09 | 1.08 | Br 64%, Sm 30% |
| 71.19 | Ag | 71.93 | 70.48 | 2.30 ± 0.03 | 0.85 | Au 44%, Br 31%, Sm 25% |
| 72.00 | Au | 73.16 | 70.89 | 3.58 ± 0.04 | 1.31 | Br 46%, Au 32%, Sm 22% |
| 73.00 | Ag | 73.93 | 72.11 | 2.87 ± 0.04 | 1.03 | Br 60%, Sm 29% |
| 75.14 | Au | 76.20 | 74.10 | 3.33 ± 0.08 | 1.17 | Au 50%, Br 32%, Sm 18% |
| 77.10 | Ag | 78.28 | 75.99 | 3.62 ± 0.02 | 1.24 | Sm 47%, Br 27%, Au 26% |
| 78.25 | Ag | 79.44 | 77.12 | 3.66 ± 0.02 | 1.23 | Br 59%, Sm 22%, Au 19% |
| 81.76 | Au | 82.78 | 80.77 | 3.19 ± 0.05 | 1.03 | Br 85% |
| 81.91 | Ag | 83.28 | 80.58 | 4.27 ± 0.08 | 1.37 | Br 51%, Au 29%, Sm 20% |
| 86.61 | Ag | 87.32 | 85.94 | 2.19 ± 0.03 | 0.67 | Br 66%, Sm 27% |
| 86.97 | Au | 88.82 | 85.22 | 5.70 ± 0.03 | 1.72 | Br 84% |
| 87.26 | Au | 89.25 | 85.38 | 6.13 ± 0.05 | 1.85 | Br 96% |
| 88.39 | Ag | 89.40 | 87.41 | 3.15 ± 0.08 | 0.94 | Br 62%, Sm 22%, Au 16% |
| 90.97 | Ag | 92.04 | 89.97 | 3.28 ± 0.03 | 0.95 | Br 64%, Sm 20%, Au 15% |
| 91.58 | Au | 92.92 | 90.34 | 4.07 ± 0.03 | 1.17 | Br 75%, Sm 21% |
| 94.18 | Ag | 95.76 | 92.66 | 4.91 ± 0.06 | 1.37 | Br 84% |
| 94.29 | Au | 95.78 | 92.84 | 4.66 ± 0.11 | 1.30 | Br 66%, Au 24% |
| 95.89 | Au | 96.94 | 94.87 | 3.28 ± 0.06 | 0.90 | Br 59%, Sm 23%, Au 19% |
| 97.16 | Ag | 98.62 | 95.78 | 4.51 ± 0.04 | 1.22 | Br 83%, Sm 16% |
| 97.97 | Au | 98.98 | 97.01 | 3.12 ± 0.03 | 0.84 | Br 71%, Sm 24% |
| 99.27 | Ag | 100.14 | 98.43 | 2.70 ± 0.03 | 0.72 | Br 66%, Sm 23% |
| 99.61 | Ag | 100.61 | 98.65 | 3.10 ± 0.05 | 0.82 | Br 76%, Sm 20% |
| 100.91 | Au | 101.94 | 99.92 | 3.19 ± 0.06 | 0.83 | Br 66%, Sm 24% |
| 101.86 | Au | 103.13 | 100.64 | 3.93 ± 0.07 | 1.02 | Br 69%, Au 16% |
| 104.95 | Ag | 105.98 | 103.93 | 3.26 ± 0.10 | 0.82 | Br 78%, Sm 17% |
| 106.08 | Ag | 107.80 | 104.37 | 5.43 ± 0.17 | 1.35 | Br 56%, Au 35% |
| 107.62 | Au | 108.40 | 106.86 | 2.45 ± 0.07 | 0.60 | Br 85% |
| 108.80 | Ag | 109.73 | 107.89 | 2.91 ± 0.08 | 0.70 | Br 88% |
| 110.47 | Au | 111.80 | 109.16 | 4.18 ± 0.12 | 1.00 | Br 77% |
| 111.37 | Ag | 112.36 | 110.39 | 3.12 ± 0.08 | 0.74 | Br 83% |
| 112.24 | Au | 113.03 | 111.46 | 2.48 ± 0.08 | 0.58 | Br 70%, Sm 24% |
| 114.44 | Au | 115.94 | 112.94 | 4.76 ± 0.15 | 1.09 | Br 87% |
| 115.14 | Au | 116.17 | 114.12 | 3.24 ± 0.08 | 0.74 | Br 76% |
| 115.52 | Ag | 117.21 | 113.89 | 5.26 ± 0.10 | 1.20 | Br 64%, Au 21% |
| 116.69 | Ag | 118.18 | 115.26 | 4.61 ± 0.06 | 1.04 | Br 79% |
| 117.25 | Ag | 118.29 | 116.24 | 3.25 ± 0.07 | 0.73 | Br 67%, Sm 20% |
| 118.74 | Au | 120.11 | 117.42 | 4.26 ± 0.08 | 0.95 | Br 46%, Sm 36%, Au 18% |
| 119.98 | Au | 121.51 | 118.49 | 4.78 ± 0.11 | 1.05 | Br 87% |
| 121.30 | Ag | 122.93 | 119.70 | 5.12 ± 0.12 | 1.11 | Br 86% |
| 122.20 | Au | 123.29 | 121.13 | 3.43 ± 0.10 | 0.74 | Br 72%, Sm 24% |
| 124.91 | Au | 126.58 | 123.25 | 5.27 ± 0.15 | 1.11 | Br 71%, Sm 27% |
| 125.56 | Ag | 126.71 | 124.43 | 3.61 ± 0.11 | 0.76 | Br 84% |
| 127.01 | Au | 128.60 | 125.48 | 4.93 ± 0.09 | 1.02 | Br 59%, Sm 26% |
| 127.98 | Ag | 129.49 | 126.51 | 4.73 ± 0.09 | 0.97 | Br 66%, Au 18%, Sm 16% |
| 128.80 | Ag | 129.77 | 127.90 | 2.96 ± 0.03 | 0.60 | Br 90% |
| 129.62 | Au | 131.01 | 128.25 | 4.37 ± 0.13 | 0.89 | Br 67%, Sm 29% |
| 130.04 | Ag | 131.64 | 128.47 | 5.03 ± 0.12 | 1.02 | Br 74%, Sm 20% |
| 130.39 | Au | 132.27 | 128.58 | 5.84 ± 0.11 | 1.18 | Br 77%, Au 17% |
| 132.14 | Ag | 133.51 | 130.81 | 4.27 ± 0.08 | 0.85 | Br 81% |
| 132.39 | Au | 134.00 | 130.79 | 5.09 ± 0.15 | 1.01 | Br 63%, Au 19%, Sm 18% |
| 135.31 | Ag | 136.57 | 134.05 | 4.00 ± 0.13 | 0.78 | Br 83%, Sm 16% |
| 135.60 | Ag | 137.06 | 134.16 | 4.58 ± 0.14 | 0.89 | Br 61%, Sm 23%, Au 16% |
| 136.25 | Au | 137.91 | 134.61 | 5.23 ± 0.13 | 1.01 | Br 74% |
| 137.77 | Ag | 139.12 | 136.44 | 4.24 ± 0.11 | 0.81 | Br 68%, Sm 22% |
| 139.99 | Au | 140.91 | 139.10 | 2.87 ± 0.06 | 0.54 | Br 86% |
| 140.35 | Au | 141.62 | 139.08 | 4.03 ± 0.13 | 0.76 | Br 76%, Sm 17% |
| 142.76 | Ag | 144.33 | 141.23 | 4.91 ± 0.12 | 0.91 | Br 74%, Sm 23% |
| 143.33 | Au | 144.74 | 141.96 | 4.40 ± 0.10 | 0.81 | Br 78%, Sm 21% |
| 146.59 | Ag | 147.99 | 145.21 | 4.40 ± 0.13 | 0.79 | Br 79%, Sm 16% |
| 147.60 | Ag | 149.69 | 145.58 | 6.51 ± 0.13 | 1.16 | Br 89% |
| 148.76 | Au | 150.34 | 147.22 | 4.94 ± 0.11 | 0.87 | Br 83%, Sm 15% |
| 148.97 | Ag | 150.79 | 147.20 | 5.68 ± 0.13 | 1.00 | Br 67%, Au 18%, Sm 15% |
| 149.57 | Au | 151.46 | 147.73 | 5.91 ± 0.12 | 1.04 | Br 77%, Sm 21% |
| 151.34 | Au | 152.63 | 150.06 | 4.07 ± 0.11 | 0.71 | Br 87% |
| 152.57 | Ag | 154.39 | 150.80 | 5.67 ± 0.13 | 0.98 | Br 79%, Sm 17% |
| 154.74 | Ag | 156.30 | 153.22 | 4.87 ± 0.12 | 0.83 | Br 85% |
| 159.19 | Au | 161.00 | 157.42 | 5.67 ± 0.13 | 0.94 | Br 56%, Sm 23%, Au 21% |
| 159.93 | Au | 162.29 | 157.61 | 7.41 ± 0.20 | 1.22 | Au 61%, Br 29% |
| 161.43 | Ag | 162.74 | 160.14 | 4.12 ± 0.12 | 0.67 | Br 52%, Sm 38% |
| 163.65 | Ag | 165.31 | 162.05 | 5.16 ± 0.08 | 0.83 | Br 60%, Sm 34% |
| 164.16 | Au | 165.52 | 162.83 | 4.26 ± 0.11 | 0.68 | Br 64%, Sm 35% |
| 167.54 | Ag | 169.99 | 165.15 | 7.67 ± 0.15 | 1.21 | Br 50%, Au 32%, Sm 18% |
| 168.96 | Au | 169.85 | 168.09 | 2.80 ± 0.06 | 0.44 | Br 60%, Sm 37% |
| 171.09 | Ag | 172.24 | 169.98 | 3.57 ± 0.07 | 0.55 | Br 58%, Sm 40% |
| 173.16 | Ag | 174.23 | 172.09 | 3.39 ± 0.11 | 0.52 | Br 69%, Sm 31% |
| 175.36 | Au | 176.81 | 173.93 | 4.55 ± 0.11 | 0.68 | Br 57%, Sm 35% |
| 176.07 | Au | 177.29 | 174.86 | 3.85 ± 0.11 | 0.58 | Br 56%, Sm 40% |
| 177.21 | Ag | 179.06 | 175.40 | 5.80 ± 0.11 | 0.86 | Br 51%, Sm 40% |
| 179.08 | Au | 180.79 | 177.38 | 5.40 ± 0.17 | 0.79 | Br 68%, Sm 24% |
| 181.47 | Ag | 183.20 | 179.77 | 5.43 ± 0.14 | 0.79 | Sm 50%, Br 48% |
| 182.30 | Au | 184.06 | 180.57 | 5.52 ± 0.15 | 0.80 | Br 54%, Sm 44% |
| 213.57 | Ag | 215.04 | 212.06 | 4.70 ± 0.22 | 0.58 | Au 71%, Br 28%; stretches Au–Br |

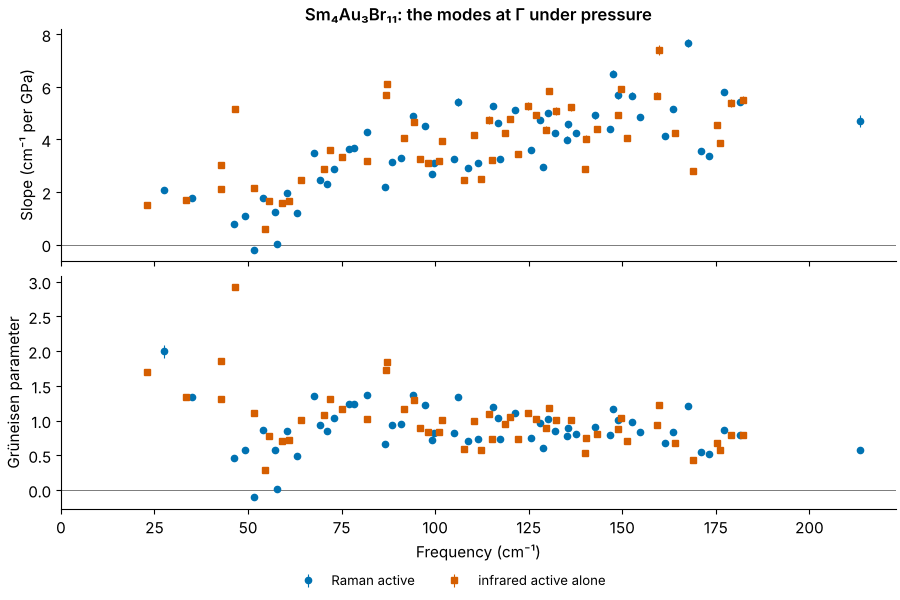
The slope with pressure (top) and the Grüneisen parameter (bottom) of each mode at Γ of polymorph S5 of Sm4Au3Br11. An error bar is half the difference between the slopes from squeezing and from stretching.

The error bars are numerical, and rounded up. They leave out the functional's own error, which is usually the larger, and all effects of temperature.


```
Our DFT code, r²SCAN+rVV10 with spin, the forces in the squeezed cell: 36 atoms (P-1 at rest), 5×5×2 k-points, 500 eV, 7 s (median of 109 runs) on one NVIDIA H100 GPU
Our DFT code, r²SCAN+rVV10 with spin, the forces in the stretched cell: 36 atoms (P-1 at rest), 5×5×2 k-points, 500 eV, 7 s (median of 109 runs) on one NVIDIA H100 GPU
```

## Photoelasticity: polymorph S5 of Sm4Au3Br11

The modes are from r²SCAN+rVV10, and the response to a field from HSE06, in our DFT code. The log of the vibrations tells of the spins and the 4f electrons.

A strain changes the refractive indices. The photoelastic tensor p is the slope of the inverse of ε∞ against the strain.

The relaxed cell was strained in each of the six ways, in both senses, with the atoms held at their fractional places. The stress in GPa, positive in tension, and the forces in eV/Å are from r²SCAN+rVV10 on a mesh of 5×4×2 k-points. ε∞ is from HSE06 on a mesh of 3×3×2. Shears are engineering strains, and tensors are listed as xx, yy, zz, yz, xz and xy. Our DFT code returned:

```
strain xx +1%
stress 0.9388 0.4322 0.3218 -0.0104 -0.0014 -0.0318
ε∞ 6.275181 6.121314 4.719670 -0.076116 0.064076 -0.326903
Br1 0.04884 -0.00109 -0.02655
Br2 0.04800 0.00022 -0.02682
Br3 0.06786 -0.00299 -0.01159
Br4 -0.06786 0.00299 0.01159
Br5 0.07132 -0.00896 -0.00990
Br6 -0.07132 0.00896 0.00990
Br7 -0.06263 -0.00791 0.00989
Br8 0.06263 0.00791 -0.00989
Br9 0.06788 -0.01197 0.02883
Br10 -0.06788 0.01197 -0.02883
Br11 -0.10759 -0.00633 -0.01821
Br12 0.10759 0.00633 0.01821
Br13 0.09995 0.00168 0.02638
Br14 0.07155 0.00083 -0.01565
Br15 -0.10527 0.00071 -0.02606
Br16 -0.07450 0.00047 0.01282
Br17 -0.04884 0.00109 0.02655
Br18 -0.04800 -0.00022 0.02682
Br19 0.10527 -0.00071 0.02606
Br20 0.07450 -0.00047 -0.01282
Br21 -0.09995 -0.00168 -0.02638
Br22 -0.07155 -0.00083 0.01565
Sm1 -0.02606 -0.00038 -0.03849
Sm2 0.02606 0.00038 0.03849
Sm3 0.02568 0.00151 0.03449
Sm4 -0.02568 -0.00151 -0.03449
Sm5 0.01582 -0.00848 -0.00538
Sm6 0.02307 0.00905 -0.01583
Sm7 -0.02307 -0.00905 0.01583
Sm8 -0.01582 0.00848 0.00538
Au1 0.00501 0.03842 -0.01796
Au2 0.07556 -0.04848 -0.03990
Au3 0.01677 0.01132 -0.06972
Au4 -0.00501 -0.03842 0.01796
Au5 -0.07556 0.04848 0.03990
Au6 -0.01677 -0.01132 0.06972

strain xx -1%
stress -1.0258 -0.4825 -0.3567 0.0122 0.0013 0.0363
ε∞ 6.082472 6.206000 4.777096 -0.077825 0.064621 -0.314163
Br1 -0.05446 0.00090 0.02672
Br2 -0.05273 0.00014 0.02688
Br3 -0.07274 0.00412 0.01070
Br4 0.07274 -0.00412 -0.01070
Br5 -0.07525 0.00936 0.01272
Br6 0.07525 -0.00936 -0.01272
Br7 0.06566 0.00933 -0.01302
Br8 -0.06566 -0.00933 0.01302
Br9 -0.07000 0.01368 -0.03116
Br10 0.07000 -0.01368 0.03116
Br11 0.11232 0.00598 0.01891
Br12 -0.11232 -0.00598 -0.01891
Br13 -0.10407 -0.00174 -0.02787
Br14 -0.07522 -0.00076 0.01673
Br15 0.10926 -0.00083 0.02743
Br16 0.07833 -0.00067 -0.01439
Br17 0.05446 -0.00090 -0.02672
Br18 0.05273 -0.00014 -0.02688
Br19 -0.10926 0.00083 -0.02743
Br20 -0.07833 0.00067 0.01439
Br21 0.10407 0.00174 0.02787
Br22 0.07522 0.00076 -0.01673
Sm1 0.02247 -0.00062 0.03819
Sm2 -0.02247 0.00062 -0.03819
Sm3 -0.02167 -0.00246 -0.03450
Sm4 0.02167 0.00246 0.03450
Sm5 -0.01281 0.00938 0.00903
Sm6 -0.02362 -0.00899 0.01729
Sm7 0.02362 0.00899 -0.01729
Sm8 0.01281 -0.00938 -0.00903
Au1 -0.00661 -0.03744 0.01712
Au2 -0.08434 0.05550 0.04567
Au3 -0.02216 -0.01048 0.07674
Au4 0.00661 0.03744 -0.01712
Au5 0.08434 -0.05550 -0.04567
Au6 0.02216 0.01048 -0.07674

strain yy +1%
stress 0.4366 0.8930 0.3996 -0.0317 -0.0017 0.0054
ε∞ 6.156462 6.108741 4.722035 -0.078540 0.068617 -0.315806
Br1 0.03526 0.00042 -0.01682
Br2 0.03587 0.00124 -0.01789
Br3 0.07517 -0.02216 -0.00964
Br4 -0.07517 0.02216 0.00964
Br5 0.04142 -0.00144 -0.00197
Br6 -0.04142 0.00144 0.00197
Br7 -0.04521 -0.00354 0.00405
Br8 0.04521 0.00354 -0.00405
Br9 0.03183 -0.02434 0.05476
Br10 -0.03183 0.02434 -0.05476
Br11 -0.07295 -0.00759 -0.03177
Br12 0.07295 0.00759 0.03177
Br13 0.06182 0.00361 0.01291
Br14 0.04511 0.00132 -0.01227
Br15 -0.06205 -0.00118 -0.01375
Br16 -0.05117 -0.00043 0.01112
Br17 -0.03526 -0.00042 0.01682
Br18 -0.03587 -0.00124 0.01789
Br19 0.06205 0.00118 0.01375
Br20 0.05117 0.00043 -0.01112
Br21 -0.06182 -0.00361 -0.01291
Br22 -0.04511 -0.00132 0.01227
Sm1 -0.00119 0.00532 -0.02625
Sm2 0.00119 -0.00532 0.02625
Sm3 0.00247 0.00714 0.02151
Sm4 -0.00247 -0.00714 -0.02151
Sm5 0.01833 -0.02928 0.04298
Sm6 0.00202 0.02109 -0.01223
Sm7 -0.00202 -0.02109 0.01223
Sm8 -0.01833 0.02928 -0.04298
Au1 0.01934 0.06752 -0.03115
Au2 0.01347 -0.01394 -0.00803
Au3 -0.01248 0.05213 -0.05506
Au4 -0.01934 -0.06752 0.03115
Au5 -0.01347 0.01394 0.00803
Au6 0.01248 -0.05213 0.05506

strain yy -1%
stress -0.4781 -0.9773 -0.4370 0.0365 0.0046 -0.0087
ε∞ 6.186315 6.221811 4.775377 -0.075204 0.059577 -0.326886
Br1 -0.03657 -0.00073 0.02125
Br2 -0.03643 -0.00095 0.02224
Br3 -0.08196 0.02487 0.01053
Br4 0.08196 -0.02487 -0.01053
Br5 -0.04609 0.00106 0.00505
Br6 0.04609 -0.00106 -0.00505
Br7 0.04977 0.00479 -0.00770
Br8 -0.04977 -0.00479 0.00770
Br9 -0.03398 0.02638 -0.05865
Br10 0.03398 -0.02638 0.05865
Br11 0.07849 0.00857 0.03317
Br12 -0.07849 -0.00857 -0.03317
Br13 -0.06705 -0.00397 -0.01436
Br14 -0.04956 -0.00145 0.01399
Br15 0.06667 0.00133 0.01497
Br16 0.05594 0.00054 -0.01339
Br17 0.03657 0.00073 -0.02125
Br18 0.03643 0.00095 -0.02224
Br19 -0.06667 -0.00133 -0.01497
Br20 -0.05594 -0.00054 0.01339
Br21 0.06705 0.00397 0.01436
Br22 0.04956 0.00145 -0.01399
Sm1 0.00103 -0.00630 0.02568
Sm2 -0.00103 0.00630 -0.02568
Sm3 -0.00168 -0.00823 -0.02135
Sm4 0.00168 0.00823 0.02135
Sm5 -0.01737 0.03112 -0.04198
Sm6 -0.00074 -0.02270 0.01232
Sm7 0.00074 0.02270 -0.01232
Sm8 0.01737 -0.03112 0.04198
Au1 -0.02227 -0.07476 0.03310
Au2 -0.00874 0.01514 0.00614
Au3 0.01466 -0.05604 0.05804
Au4 0.02227 0.07476 -0.03310
Au5 0.00874 -0.01514 -0.00614
Au6 -0.01466 0.05604 -0.05804

strain zz +1%
stress 0.3251 0.3943 0.7919 -0.0510 -0.0030 0.0163
ε∞ 6.158127 6.155753 4.719372 -0.076222 0.057242 -0.328044
Br1 -0.00797 -0.00084 -0.07847
Br2 -0.00805 -0.00016 -0.07746
Br3 0.04613 0.00414 -0.01945
Br4 -0.04613 -0.00414 0.01945
Br5 0.03866 0.00456 -0.02442
Br6 -0.03866 -0.00456 0.02442
Br7 -0.03106 0.00174 0.01257
Br8 0.03106 -0.00174 -0.01257
Br9 0.00614 -0.04628 0.08461
Br10 -0.00614 0.04628 -0.08461
Br11 -0.03120 0.00280 -0.02400
Br12 0.03120 -0.00280 0.02400
Br13 0.04441 -0.00090 0.01976
Br14 0.03285 0.00022 0.01609
Br15 -0.04313 -0.00050 -0.01850
Br16 -0.03128 -0.00139 0.03364
Br17 0.00797 0.00084 0.07847
Br18 0.00805 0.00016 0.07746
Br19 0.04313 0.00050 0.01850
Br20 0.03128 0.00139 -0.03364
Br21 -0.04441 0.00090 -0.01976
Br22 -0.03285 -0.00022 -0.01609
Sm1 0.03021 0.00243 0.03473
Sm2 -0.03021 -0.00243 -0.03473
Sm3 -0.02730 0.00089 -0.02296
Sm4 0.02730 -0.00089 0.02296
Sm5 -0.02623 -0.00955 -0.05237
Sm6 -0.01496 0.00016 -0.04788
Sm7 0.01496 -0.00016 0.04788
Sm8 0.02623 0.00955 0.05237
Au1 0.01624 0.03168 -0.02334
Au2 0.01499 -0.02569 -0.01016
Au3 -0.00335 0.04269 -0.05323
Au4 -0.01624 -0.03168 0.02334
Au5 -0.01499 0.02569 0.01016
Au6 0.00335 -0.04269 0.05323

strain zz -1%
stress -0.3533 -0.4427 -0.8747 0.0592 0.0040 -0.0211
ε∞ 6.184066 6.170478 4.777639 -0.077484 0.071259 -0.313626
Br1 0.00710 0.00066 0.08488
Br2 0.00787 0.00052 0.08347
Br3 -0.05217 -0.00438 0.02256
Br4 0.05217 0.00438 -0.02256
Br5 -0.04167 -0.00498 0.02361
Br6 0.04167 0.00498 -0.02361
Br7 0.03282 -0.00057 -0.00960
Br8 -0.03282 0.00057 0.00960
Br9 -0.00392 0.05283 -0.09209
Br10 0.00392 -0.05283 0.09209
Br11 0.03354 -0.00289 0.02534
Br12 -0.03354 0.00289 -0.02534
Br13 -0.04743 0.00088 -0.02079
Br14 -0.03491 -0.00020 -0.02446
Br15 0.04549 0.00052 0.01927
Br16 0.03269 0.00131 -0.03138
Br17 -0.00710 -0.00066 -0.08488
Br18 -0.00787 -0.00052 -0.08347
Br19 -0.04549 -0.00052 -0.01927
Br20 -0.03269 -0.00131 0.03138
Br21 0.04743 -0.00088 0.02079
Br22 0.03491 0.00020 0.02446
Sm1 -0.03111 -0.00360 -0.03384
Sm2 0.03111 0.00360 0.03384
Sm3 0.02854 -0.00197 0.01981
Sm4 -0.02854 0.00197 -0.01981
Sm5 0.02588 0.01005 0.05690
Sm6 0.01500 -0.00051 0.04831
Sm7 -0.01500 0.00051 -0.04831
Sm8 -0.02588 -0.01005 -0.05690
Au1 -0.02005 -0.03252 0.02499
Au2 -0.01422 0.02666 0.00958
Au3 0.00338 -0.04678 0.05382
Au4 0.02005 0.03252 -0.02499
Au5 0.01422 -0.02666 -0.00958
Au6 -0.00338 0.04678 -0.05382

strain yz +2%
stress -0.0420 -0.1029 -0.1529 0.6107 0.0509 -0.0666
ε∞ 6.180542 6.150542 4.746496 -0.068155 0.059652 -0.322706
Br1 -0.00181 -0.03316 0.00331
Br2 0.00123 -0.03528 0.00740
Br3 0.00155 -0.01094 0.00873
Br4 -0.00155 0.01094 -0.00873
Br5 0.00574 -0.01037 0.01784
Br6 -0.00574 0.01037 -0.01784
Br7 0.01336 0.00309 0.00699
Br8 -0.01336 -0.00309 -0.00699
Br9 0.03942 0.08516 -0.09690
Br10 -0.03942 -0.08516 0.09690
Br11 -0.00256 -0.03051 0.01197
Br12 0.00256 0.03051 -0.01197
Br13 0.00085 -0.01316 0.00103
Br14 0.00181 -0.01908 0.00079
Br15 0.00092 0.01114 -0.00208
Br16 0.00751 0.01951 -0.00205
Br17 0.00181 0.03316 -0.00331
Br18 -0.00123 0.03528 -0.00740
Br19 -0.00092 -0.01114 0.00208
Br20 -0.00751 -0.01951 0.00205
Br21 -0.00085 0.01316 -0.00103
Br22 -0.00181 0.01908 -0.00079
Sm1 -0.00709 -0.00997 -0.00826
Sm2 0.00709 0.00997 0.00826
Sm3 0.00120 -0.00769 0.00338
Sm4 -0.00120 0.00769 -0.00338
Sm5 -0.01736 0.04822 -0.01609
Sm6 0.02801 0.00297 -0.00839
Sm7 -0.02801 -0.00297 0.00839
Sm8 0.01736 -0.04822 0.01609
Au1 0.03636 -0.04904 0.05967
Au2 0.00086 0.01000 -0.04162
Au3 -0.03478 -0.10069 0.11402
Au4 -0.03636 0.04904 -0.05967
Au5 -0.00086 -0.01000 0.04162
Au6 0.03478 0.10069 -0.11402

strain yz -2%
stress 0.0035 0.0336 0.0674 -0.5996 -0.0433 0.0617
ε∞ 6.163892 6.178994 4.750196 -0.086120 0.068085 -0.318311
Br1 -0.00158 0.03306 0.00897
Br2 -0.00371 0.03545 0.00468
Br3 -0.00280 0.01216 -0.01080
Br4 0.00280 -0.01216 0.01080
Br5 -0.01032 0.00846 -0.01533
Br6 0.01032 -0.00846 0.01533
Br7 -0.00890 -0.00353 -0.01076
Br8 0.00890 0.00353 0.01076
Br9 -0.03557 -0.07580 0.08425
Br10 0.03557 0.07580 -0.08425
Br11 0.00645 0.02999 -0.01118
Br12 -0.00645 -0.02999 0.01118
Br13 -0.00425 0.01289 0.00148
Br14 -0.00517 0.01898 0.00181
Br15 0.00166 -0.01097 -0.00044
Br16 -0.00292 -0.01971 0.00013
Br17 0.00158 -0.03306 -0.00897
Br18 0.00371 -0.03545 -0.00468
Br19 -0.00166 0.01097 0.00044
Br20 0.00292 0.01971 -0.00013
Br21 0.00425 -0.01289 -0.00148
Br22 0.00517 -0.01898 -0.00181
Sm1 0.00221 0.00858 -0.00660
Sm2 -0.00221 -0.00858 0.00660
Sm3 0.00389 0.00649 0.01141
Sm4 -0.00389 -0.00649 -0.01141
Sm5 0.02316 -0.04747 0.02071
Sm6 -0.02200 -0.00160 0.01966
Sm7 0.02200 0.00160 -0.01966
Sm8 -0.02316 0.04747 -0.02071
Au1 -0.03737 0.04495 -0.05753
Au2 -0.00529 -0.01147 0.04385
Au3 0.03468 0.09021 -0.10506
Au4 0.03737 -0.04495 0.05753
Au5 0.00529 0.01147 -0.04385
Au6 -0.03468 -0.09021 0.10506

strain xz +2%
stress -0.0281 -0.0314 -0.0340 0.0508 0.5201 -0.0061
ε∞ 6.131570 6.180352 4.740729 -0.080904 0.105042 -0.311824
Br1 -0.04988 0.00006 -0.00519
Br2 -0.05056 0.00366 -0.00391
Br3 -0.02029 -0.01206 0.08117
Br4 0.02029 0.01206 -0.08117
Br5 -0.01890 0.01256 0.04083
Br6 0.01890 -0.01256 -0.04083
Br7 0.01045 0.00902 -0.04081
Br8 -0.01045 -0.00902 0.04081
Br9 0.04490 0.04215 -0.00401
Br10 -0.04490 -0.04215 0.00401
Br11 -0.03577 0.00895 -0.05012
Br12 0.03577 -0.00895 0.05012
Br13 0.05089 0.00369 0.07973
Br14 -0.02964 0.00158 0.04855
Br15 -0.05025 0.00076 -0.07870
Br16 0.02802 0.00466 -0.04068
Br17 0.04988 -0.00006 0.00519
Br18 0.05056 -0.00366 0.00391
Br19 0.05025 -0.00076 0.07870
Br20 -0.02802 -0.00466 0.04068
Br21 -0.05089 -0.00369 -0.07973
Br22 0.02964 -0.00158 -0.04855
Sm1 -0.09467 -0.00404 0.06851
Sm2 0.09467 0.00404 -0.06851
Sm3 0.08947 -0.00127 -0.05921
Sm4 -0.08947 0.00127 0.05921
Sm5 0.03557 -0.00783 -0.03507
Sm6 0.03914 -0.01302 -0.03501
Sm7 -0.03914 0.01302 0.03501
Sm8 -0.03557 0.00783 0.03507
Au1 -0.00018 0.03843 0.02218
Au2 -0.07073 -0.00561 0.00913
Au3 -0.09757 -0.03467 0.01973
Au4 0.00018 -0.03843 -0.02218
Au5 0.07073 0.00561 -0.00913
Au6 0.09757 0.03467 -0.01973

strain xz -2%
stress -0.0232 -0.0186 -0.0198 -0.0434 -0.5243 0.0026
ε∞ 6.215905 6.148287 4.757722 -0.072900 0.022127 -0.329902
Br1 0.04742 -0.00006 0.00675
Br2 0.04882 -0.00320 0.00547
Br3 0.00635 0.01325 -0.07906
Br4 -0.00635 -0.01325 0.07906
Br5 0.01204 -0.01328 -0.04072
Br6 -0.01204 0.01328 0.04072
Br7 -0.00413 -0.00874 0.04008
Br8 0.00413 0.00874 -0.04008
Br9 -0.04483 -0.03558 -0.00218
Br10 0.04483 0.03558 0.00218
Br11 0.03986 -0.00952 0.04957
Br12 -0.03986 0.00952 -0.04957
Br13 -0.05529 -0.00340 -0.08247
Br14 0.02366 -0.00157 -0.04812
Br15 0.05399 -0.00086 0.08112
Br16 -0.02189 -0.00481 0.04055
Br17 -0.04742 0.00006 -0.00675
Br18 -0.04882 0.00320 -0.00547
Br19 -0.05399 0.00086 -0.08112
Br20 0.02189 0.00481 -0.04055
Br21 0.05529 0.00340 0.08247
Br22 -0.02366 0.00157 0.04812
Sm1 0.08772 0.00309 -0.07010
Sm2 -0.08772 -0.00309 0.07010
Sm3 -0.08207 0.00019 0.06025
Sm4 0.08207 -0.00019 -0.06025
Sm5 -0.03125 0.00868 0.04709
Sm6 -0.03280 0.01367 0.04371
Sm7 0.03280 -0.01367 -0.04371
Sm8 0.03125 -0.00868 -0.04709
Au1 -0.00257 -0.04297 -0.02328
Au2 0.07352 0.00791 -0.01230
Au3 0.10330 0.03073 -0.01718
Au4 0.00257 0.04297 0.02328
Au5 -0.07352 -0.00791 0.01230
Au6 -0.10330 -0.03073 0.01718

strain xy +2%
stress -0.1080 -0.0348 0.0117 -0.0605 -0.0027 0.6944
ε∞ 6.181049 6.144386 4.750689 -0.072890 0.060279 -0.287327
Br1 -0.00432 0.07450 0.00109
Br2 -0.00329 0.07564 0.00371
Br3 -0.02547 0.10949 0.00099
Br4 0.02547 -0.10949 -0.00099
Br5 -0.01449 0.10026 0.01750
Br6 0.01449 -0.10026 -0.01750
Br7 -0.00168 -0.09432 0.01133
Br8 0.00168 0.09432 -0.01133
Br9 -0.02180 0.06980 0.03034
Br10 0.02180 -0.06980 -0.03034
Br11 0.00484 -0.12192 0.00377
Br12 -0.00484 0.12192 -0.00377
Br13 -0.00616 0.09166 -0.00124
Br14 -0.00536 0.08675 0.00483
Br15 0.00905 -0.09258 0.00344
Br16 0.00601 -0.09438 0.00305
Br17 0.00432 -0.07450 -0.00109
Br18 0.00329 -0.07564 -0.00371
Br19 -0.00905 0.09258 -0.00344
Br20 -0.00601 0.09438 -0.00305
Br21 0.00616 -0.09166 0.00124
Br22 0.00536 -0.08675 -0.00483
Sm1 0.00235 -0.00835 0.00343
Sm2 -0.00235 0.00835 -0.00343
Sm3 0.00332 0.00900 -0.01040
Sm4 -0.00332 -0.00900 0.01040
Sm5 -0.01724 0.01318 0.00363
Sm6 0.01788 -0.01510 -0.01378
Sm7 -0.01788 0.01510 0.01378
Sm8 0.01724 -0.01318 -0.00363
Au1 0.04041 0.02570 0.03694
Au2 -0.07891 -0.00970 -0.01087
Au3 -0.02745 -0.01635 -0.03160
Au4 -0.04041 -0.02570 -0.03694
Au5 0.07891 0.00970 0.01087
Au6 0.02745 0.01635 0.03160

strain xy -2%
stress 0.0277 -0.0627 -0.0629 0.0676 0.0062 -0.6947
ε∞ 6.177785 6.192407 4.745976 -0.080770 0.067989 -0.357426
Br1 -0.00187 -0.07486 0.00026
Br2 -0.00216 -0.07552 -0.00266
Br3 0.01785 -0.10293 -0.00050
Br4 -0.01785 0.10293 0.00050
Br5 0.00071 -0.09889 -0.01185
Br6 -0.00071 0.09889 0.01185
Br7 0.01382 0.09680 -0.01619
Br8 -0.01382 -0.09680 0.01619
Br9 0.01033 -0.06391 -0.03985
Br10 -0.01033 0.06391 0.03985
Br11 0.01266 0.12443 0.00127
Br12 -0.01266 -0.12443 -0.00127
Br13 -0.01045 -0.09212 -0.00408
Br14 -0.00784 -0.08700 -0.00020
Br15 0.00748 0.09263 0.00166
Br16 0.00685 0.09406 -0.00771
Br17 0.00187 0.07486 -0.00026
Br18 0.00216 0.07552 0.00266
Br19 -0.00748 -0.09263 -0.00166
Br20 -0.00685 -0.09406 0.00771
Br21 0.01045 0.09212 0.00408
Br22 0.00784 0.08700 0.00020
Sm1 0.00124 0.00752 0.01072
Sm2 -0.00124 -0.00752 -0.01072
Sm3 -0.00664 -0.01009 -0.00365
Sm4 0.00664 0.01009 0.00365
Sm5 0.01289 -0.00889 -0.01408
Sm6 -0.01657 0.01094 0.00505
Sm7 0.01657 -0.01094 -0.00505
Sm8 -0.01289 0.00889 0.01408
Au1 -0.04447 -0.03099 -0.03308
Au2 0.07790 0.00537 0.00938
Au3 0.03256 0.00760 0.03791
Au4 0.04447 0.03099 0.03308
Au5 -0.07790 -0.00537 -0.00938
Au6 -0.03256 -0.00760 -0.03791
```

For the strain xx, ε∞ xx has the slope (6.275181 − 6.082472)/0.02 = 9.6354. The slope of the inverse is −ε∞⁻¹ (slope) ε∞⁻¹. Here and for the indices, ε∞ is the unstrained one of the permittivity's run, from a mesh of 4×4×2, whose xx, yy, zz, yz, xz and xy are 6.2386, 6.2492, 4.7529, -0.0766, 0.0662, -0.3665. With the light's pairs xx, yy, zz, yz, xz and xy as rows and the strains as columns, and averaged over the symmetry, p with the atoms held is:

```
-0.247   0.038   0.035  -0.010   0.055  -0.007
 0.110   0.144   0.021   0.018  -0.022   0.026
 0.127   0.119   0.128   0.003   0.021  -0.006
 0.000   0.008   0.001  -0.014   0.003  -0.005
 0.003  -0.017   0.022   0.006  -0.071   0.006
 0.008  -0.004   0.022   0.004  -0.011  -0.044
```

The strain's forces shift the atoms by the inverse of the force constants times those forces, and the Raman tensors turn the shifts into a further change of ε∞, 4π/V times their product. That adds:

```
 0.017   0.007   0.106  -0.020  -0.040  -0.031
 0.000   0.034   0.067  -0.023   0.024  -0.077
 0.081   0.047   0.097  -0.011   0.005   0.004
 0.003  -0.006  -0.003   0.010   0.003   0.007
 0.002   0.007  -0.016  -0.008   0.035  -0.011
-0.008  -0.006   0.000   0.000   0.006  -0.008
```

So the whole tensor is:

```
-0.230   0.045   0.141  -0.030   0.014  -0.038
 0.110   0.178   0.089  -0.005   0.003  -0.051
 0.208   0.166   0.225  -0.007   0.026  -0.002
 0.004   0.003  -0.002  -0.005   0.006   0.002
 0.005  -0.010   0.006  -0.001  -0.036  -0.005
 0.000  -0.010   0.022   0.004  -0.005  -0.051
```

The strain xx was repeated from a mesh of 4×4×2, which returned these values of ε∞ for its two senses:

```
6.331019 6.206996 4.724933 -0.075901 0.066104 -0.371649
6.161227 6.294516 4.781972 -0.077241 0.066679 -0.361941
```

Its largest entry is p₁₁ = -0.230. The tests of the frequencies move the ions' part by up to 0.0001, and an error of 20% in every Raman tensor, half of the largest change that the finer mesh made in a tensor's square, by up to 0.0217. That repeat moves its column by up to 0.0292. In quadrature, and rounded up, that is ±0.037. The cutoff and the size of the strains weren't tested.

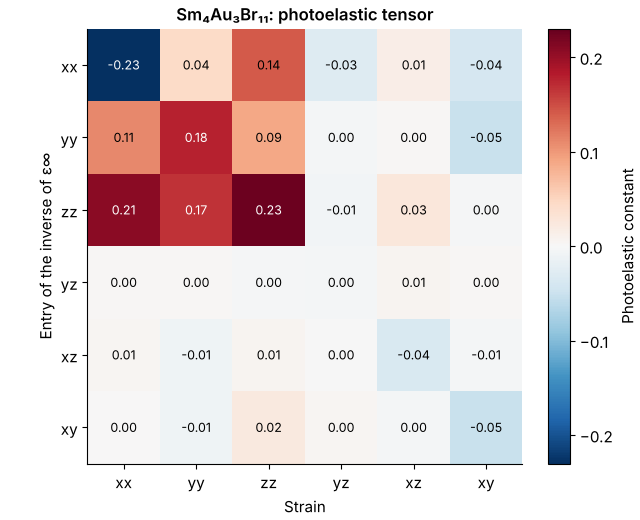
The photoelastic constants of polymorph S5 of Sm4Au3Br11, with the atoms free: the change of each entry of the inverse of ε∞ for each strain.

The same stresses and forces give the elastic constants in GPa, with the atoms free:

```
46.1  13.5  10.7  -0.8   0.4  -1.5
13.5  63.6  22.6   0.7   0.0   0.4
10.7  22.6  46.7  -0.4   2.2   1.1
-0.8   0.7  -0.4  23.7   1.1  -1.1
 0.4   0.0   2.2   1.1   6.4  -2.2
-1.5   0.4   1.1  -1.1  -2.2   4.8
```

Their inverse gives the strains for a pressure of 1 GPa as -1.6213, -0.7080, -1.4663, -0.0801, 0.6748, 0.1933%. Through p, ε∞ then changes by -0.05506, 0.17103 and 0.17359 along x, y and z, and over 2n that is -0.01102, 0.03421 and 0.03981 in the index for each GPa.

Sound bends light in proportion to n⁶p²/ρv³. The density ρ is 6668 kg/m³, and the speed v of a compression along each axis, taken as √(C/ρ) with that axis's own constant, is 2630, 3087 and 2645 m/s. With the light's polarisation as rows and the sound's direction as columns, the figures in 10⁻¹⁵ s³/kg are:

```
106.21    2.49   39.35
 24.48   39.47   15.58
 38.32   15.10   44.08
```

That leaves out the coupling to shear waves along an axis of low symmetry.

The error bars are numerical, and rounded up. They leave out the functional's own error, which is usually the larger, and all effects of temperature.


These are this log's own runs. The modes and the unstrained crystal's tensors are from those of the earlier logs, whose wall times name their builds.

```
Our DFT code, r²SCAN+rVV10 with spin, the stress and forces of a strained cell: 36 atoms (P-1 at rest), 5×4×2 k-points, 500 eV, 9 s (median of 12 runs) on one NVIDIA H100 GPU
Our DFT code, HSE06 with spin, ε∞ of a strained cell: 36 atoms (P-1 at rest), 3×3×2 k-points, 500 eV, 7.4 min (median of 12 runs) on one NVIDIA H100 GPU
Our DFT code, HSE06 with spin, ε∞ of a strained cell, from a finer mesh: 36 atoms (P-1 at rest), 4×4×2 k-points, 500 eV, 16.4 min (median of 2 runs) on one NVIDIA H100 GPU
```

## Thermal expansion and heat capacity of polymorph S5

The phonons here are calculated in the learned interatomic potential that was used for the structure search.

A harmonic crystal doesn't expand. A real one does because its frequencies change with strain, so that straining it can lower the phonons' free energy at the cost of some elastic energy. Two routes are taken. The first expands to first order about the static structure, which gives every direction. The second finds the least of the free energy over several volumes, which also gives the bulk modulus against temperature, but it keeps the static shape of the cell at each volume. Neither includes the change of frequency that the phonons' own amplitudes bring.

### Polymorph S5

The structure (P-1, 36 atoms) was taken from DFT and relaxed again in the learned potential, since phonons need a structure at rest in the forces that are used. Its volume went from 29.427 to 28.460 Å³ per atom, a change of −3.3%, and the furthest that an atom moved within the cell was 0.282 Å. The conventional cell is then a = 7.518, b = 8.234 and c = 16.683 Å, with α = 83.3°, β = 88.2° and γ = 91.5°.

The force constants come from moving each of the 36 atoms of the primitive cell by ±0.02 Å along three axes, in a supercell of 1620 atoms whose shortest repeat is 38.9 Å. On a mesh of 10×10×4 wave vectors, which avoids Γ, the frequencies reach 6.35 THz and average 3.16 THz. The lowest is 0.15 THz, so none is imaginary.

The mesh's modes are spread as follows, per atom of the crystal. Each mode is divided among the elements by their shares of its kinetic energy.

| Frequency (THz) | All | Br | Sm | Au |
| --- | --- | --- | --- | --- |
| 0.00 to 0.21 | 0.0015 | 0.0006 | 0.0004 | 0.0004 |
| 0.21 to 0.42 | 0.0089 | 0.0036 | 0.0025 | 0.0027 |
| 0.42 to 0.64 | 0.0256 | 0.0104 | 0.0071 | 0.0081 |
| 0.64 to 0.85 | 0.0565 | 0.0202 | 0.0141 | 0.0222 |
| 0.85 to 1.06 | 0.0658 | 0.0226 | 0.0166 | 0.0267 |
| 1.06 to 1.27 | 0.0881 | 0.0304 | 0.0231 | 0.0346 |
| 1.27 to 1.48 | 0.1260 | 0.0438 | 0.0348 | 0.0474 |
| 1.48 to 1.69 | 0.1390 | 0.0594 | 0.0463 | 0.0334 |
| 1.69 to 1.91 | 0.1451 | 0.0675 | 0.0485 | 0.0291 |
| 1.91 to 2.12 | 0.1379 | 0.0649 | 0.0383 | 0.0348 |
| 2.12 to 2.33 | 0.1279 | 0.0647 | 0.0273 | 0.0360 |
| 2.33 to 2.54 | 0.1279 | 0.0786 | 0.0267 | 0.0226 |
| 2.54 to 2.75 | 0.1511 | 0.1016 | 0.0269 | 0.0226 |
| 2.75 to 2.96 | 0.1317 | 0.0917 | 0.0237 | 0.0162 |
| 2.96 to 3.18 | 0.1167 | 0.0861 | 0.0184 | 0.0122 |
| 3.18 to 3.39 | 0.1481 | 0.1149 | 0.0204 | 0.0127 |
| 3.39 to 3.60 | 0.1628 | 0.1278 | 0.0231 | 0.0118 |
| 3.60 to 3.81 | 0.1849 | 0.1395 | 0.0240 | 0.0214 |
| 3.81 to 4.02 | 0.1772 | 0.1394 | 0.0259 | 0.0119 |
| 4.02 to 4.23 | 0.1521 | 0.1154 | 0.0271 | 0.0096 |
| 4.23 to 4.45 | 0.1422 | 0.1056 | 0.0314 | 0.0052 |
| 4.45 to 4.66 | 0.1496 | 0.1094 | 0.0342 | 0.0060 |
| 4.66 to 4.87 | 0.1100 | 0.0635 | 0.0289 | 0.0176 |
| 4.87 to 5.08 | 0.0951 | 0.0547 | 0.0277 | 0.0128 |
| 5.08 to 5.29 | 0.1188 | 0.0634 | 0.0384 | 0.0170 |
| 5.29 to 5.50 | 0.0696 | 0.0386 | 0.0260 | 0.0051 |
| 5.50 to 5.72 | 0.0122 | 0.0067 | 0.0047 | 0.0009 |
| 6.14 to 6.35 | 0.0278 | 0.0084 | 0.0003 | 0.0191 |

#### Heat capacity and entropy

With x = hν/kT, a mode adds k·x²eˣ/(eˣ − 1)² to the heat capacity, k[x/(eˣ − 1) − ln(1 − e⁻ˣ)] to the entropy, and hν/2 + kT ln(1 − e⁻ˣ) to the free energy. These are averaged over the mesh, and given per atom. The mean square frequency is 11.74 THz², which corresponds to a Debye temperature of (h/k)·√(5⟨ν²⟩/3) = 212 K.

| T (K) | Free energy (meV) | Energy (meV) | Entropy (k) | Cv (k) | Cv (J/(g K)) |
| --- | --- | --- | --- | --- | --- |
| 0 | 19.60 | 19.60 | 0.0000 | 0.0000 | 0.0000 |
| 30 | 19.27 | 20.33 | 0.4082 | 0.7929 | 0.0573 |
| 40 | 18.80 | 21.18 | 0.6916 | 1.1904 | 0.0860 |
| 50 | 18.07 | 22.36 | 0.9955 | 1.5355 | 0.1109 |
| 75 | 15.11 | 26.37 | 1.7414 | 2.1238 | 0.1535 |
| 100 | 10.64 | 31.32 | 2.4003 | 2.4403 | 0.1763 |
| 125 | 4.84 | 36.79 | 2.9657 | 2.6180 | 0.1892 |
| 150 | −2.09 | 42.55 | 3.4533 | 2.7248 | 0.1969 |
| 200 | −18.76 | 54.57 | 4.2550 | 2.8393 | 0.2052 |
| 250 | −38.52 | 66.94 | 4.8952 | 2.8953 | 0.2092 |
| 300 | −60.79 | 79.48 | 5.4261 | 2.9266 | 0.2115 |
| 350 | −85.17 | 92.14 | 5.8788 | 2.9457 | 0.2128 |
| 400 | −111.37 | 104.86 | 6.2730 | 2.9583 | 0.2138 |
| 450 | −139.16 | 117.62 | 6.6220 | 2.9669 | 0.2144 |
| 500 | −168.38 | 130.42 | 6.9349 | 2.9732 | 0.2148 |
| 600 | −230.55 | 156.08 | 7.4778 | 2.9813 | 0.2154 |
| 700 | −297.02 | 181.80 | 7.9378 | 2.9863 | 0.2158 |
| 800 | −367.18 | 207.54 | 8.3367 | 2.9895 | 0.2160 |
| 900 | −440.57 | 233.31 | 8.6890 | 2.9917 | 0.2162 |
| 1000 | −516.83 | 259.10 | 9.0043 | 2.9933 | 0.2163 |

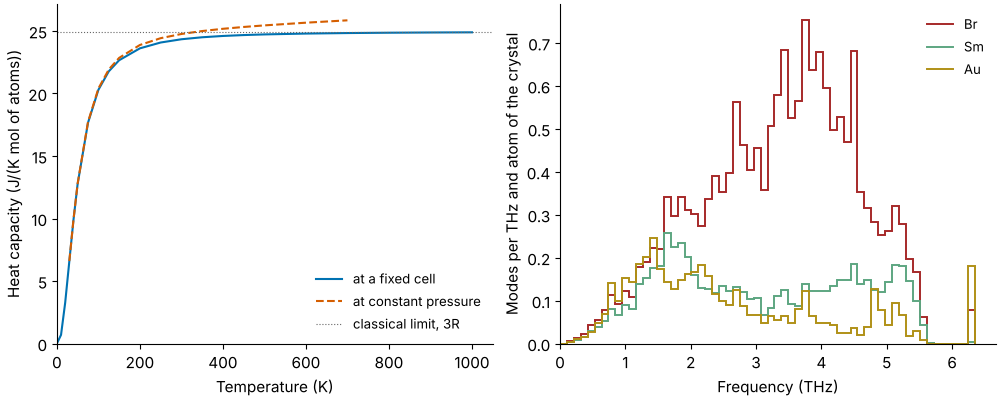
The lattice's heat capacity in S5 (left), and the density of the phonons from which it comes, divided among the elements by their shares of each mode's kinetic energy (right). The curve at constant pressure ends before the strain from warming passes 1.7% in the mean or 3% in one direction.

#### Stiffness

The cell was strained by ±0.6% in each of the six Voigt directions, with shears as engineering strains, and its atoms were relaxed each time. x, y and z are the Cartesian axes in which the conventional cell's unit vectors are a = (1.000, −0.017, −0.001), b = (−0.009, 1.000, 0.002), c = (0.034, 0.116, 0.993). Stresses are in GPa, and positive in tension.

| Strain | xx | yy | zz | yz | xz | xy | Energy (meV/atom) | Largest shift (Å) |
| --- | --- | --- | --- | --- | --- | --- | --- | --- |
| +xx | 0.260 | 0.073 | 0.057 | −0.007 | 0.004 | −0.011 | 0.143 | 0.017 |
| −xx | −0.279 | −0.080 | −0.065 | 0.008 | −0.005 | 0.012 | 0.150 | 0.017 |
| +yy | 0.074 | 0.334 | 0.116 | 0.000 | −0.001 | 0.003 | 0.179 | 0.014 |
| −yy | −0.075 | −0.331 | −0.119 | −0.009 | 0.002 | −0.008 | 0.178 | 0.015 |
| +zz | 0.059 | 0.117 | 0.280 | −0.001 | 0.009 | 0.006 | 0.153 | 0.020 |
| −zz | −0.063 | −0.120 | −0.300 | 0.002 | −0.011 | −0.007 | 0.161 | 0.021 |
| +yz | −0.005 | 0.004 | −0.004 | 0.124 | 0.006 | −0.009 | 0.067 | 0.011 |
| −yz | 0.007 | 0.000 | 0.000 | −0.124 | −0.005 | 0.007 | 0.069 | 0.013 |
| +xz | 0.004 | −0.002 | 0.009 | 0.006 | 0.036 | −0.011 | 0.022 | 0.020 |
| −xz | −0.006 | 0.000 | −0.011 | −0.005 | −0.036 | 0.011 | 0.019 | 0.020 |
| +xy | −0.012 | 0.003 | 0.005 | −0.007 | −0.011 | 0.025 | 0.013 | 0.018 |
| −xy | 0.012 | −0.003 | −0.007 | 0.007 | 0.011 | −0.025 | 0.016 | 0.018 |

Each column of the stiffness is the difference between two such stresses over 0.012. So C₁₁ = (0.260 − (−0.279))/0.012 = 44.9 GPa. Making the matrix symmetric and giving it the relaxed structure's symmetry changes no entry by more than 0.3 GPa.

| C (GPa) | xx | yy | zz | yz | xz | xy |
| --- | --- | --- | --- | --- | --- | --- |
| xx | 44.9 | 12.6 | 10.2 | −1.1 | 0.8 | −1.9 |
| yy | 12.6 | 55.4 | 19.7 | 0.5 | −0.2 | 0.7 |
| zz | 10.2 | 19.7 | 48.3 | −0.3 | 1.7 | 1.1 |
| yz | −1.1 | 0.5 | −0.3 | 20.7 | 0.9 | −1.3 |
| xz | 0.8 | −0.2 | 1.7 | 0.9 | 6.0 | −1.8 |
| xy | −1.9 | 0.7 | 1.1 | −1.3 | −1.8 | 4.1 |

Its least eigenvalue is 2.8 GPa, so it resists every strain. Its inverse is the compliance S, and one over the sum of S's upper left nine entries is the static bulk modulus under even pressure, 25.2 GPa.

#### Grüneisen parameters

The force constants were calculated again in each of the twelve strained cells. A mode with eigenvector e and angular frequency ω then has γᵢ = −⟨e|∂D/∂εᵢ|e⟩/(2ω²) = −∂ln ω/∂εᵢ, where D is the dynamical matrix, and its volume parameter is the mean of γ along x, y and z. The optical modes at Γ are these. Modes within 0.005 THz share their mean. No separate long-range electric term is added to the phonons, so the splitting of longitudinal from transverse optical modes is missing at Γ and rough near it.

| Mode | THz | Mostly | γ xx | γ yy | γ zz | γ volume |
| --- | --- | --- | --- | --- | --- | --- |
| 4 | 0.67 | Au 39% | 0.94 | 0.13 | 2.40 | 1.16 |
| 5 | 0.75 | Br 52% | 0.56 | 1.83 | 1.95 | 1.45 |
| 6 | 0.88 | Au 41% | −3.31 | 1.15 | 3.71 | 0.52 |
| 7 | 0.96 | Au 45% | −0.38 | −0.97 | 1.51 | 0.05 |
| 8 | 1.20 | Au 63% | −2.32 | −1.12 | 1.69 | −0.58 |
| 9 | 1.24 | Br 38% | −0.66 | −3.54 | 1.47 | −0.91 |
| 10 | 1.27 | Au 45% | −0.08 | 0.65 | 2.68 | 1.08 |
| 11 | 1.37 | Au 55% | −0.52 | 1.02 | 1.66 | 0.72 |
| 12 | 1.41 | Au 53% | −0.21 | 0.37 | 1.55 | 0.57 |
| 13 | 1.44 | Br 52% | 0.57 | −1.33 | 6.31 | 1.85 |
| 14 | 1.48 | Au 73% | −1.68 | 0.67 | 1.78 | 0.26 |
| 15 | 1.55 | Au 54% | −0.17 | −0.67 | 1.72 | 0.30 |
| 16 | 1.56 | Sm 41% | 0.78 | −0.12 | 1.46 | 0.71 |
| 17 | 1.62 | Br 48% | −0.04 | −0.02 | 1.06 | 0.33 |
| 18 | 1.64 | Sm 42% | 0.54 | 0.15 | 1.31 | 0.67 |
| 19 | 1.68 | Sm 45% | 0.22 | −0.20 | 1.09 | 0.37 |
| 20 | 1.68 | Sm 41% | 0.22 | −0.20 | 1.09 | 0.37 |
| 21 | 1.74 | Br 59% | 0.74 | −0.18 | 0.90 | 0.49 |
| 22 | 1.78 | Br 52% | 1.62 | −0.14 | 1.84 | 1.11 |
| 23 | 1.80 | Sm 50% | 0.34 | −1.79 | 1.48 | 0.01 |
| 24 | 1.84 | Br 50% | 0.58 | −1.24 | 0.81 | 0.05 |
| 25 | 1.93 | Au 51% | 1.78 | −0.05 | 1.57 | 1.10 |
| 26 | 1.94 | Br 52% | 0.60 | 0.17 | 2.31 | 1.03 |
| 27 | 2.01 | Br 64% | 0.86 | 0.90 | 1.49 | 1.09 |
| 28 | 2.03 | Sm 37% | 0.21 | 0.85 | 1.57 | 0.88 |
| 29 | 2.09 | Br 69% | 0.39 | 0.37 | 1.62 | 0.79 |
| 30 | 2.10 | Br 53% | 0.64 | −0.70 | 1.32 | 0.42 |
| 31 | 2.13 | Au 48% | 0.58 | 0.30 | 1.41 | 0.76 |
| 32 | 2.17 | Au 38% | 1.71 | 0.89 | 2.47 | 1.69 |
| 33 | 2.30 | Br 57% | 0.82 | 0.20 | 2.57 | 1.20 |
| 34 | 2.37 | Br 51% | 0.51 | 0.94 | 1.36 | 0.93 |
| 35 | 2.37 | Br 82% | 0.51 | 0.94 | 1.36 | 0.93 |
| 36 | 2.47 | Br 50% | 0.47 | 1.36 | 0.89 | 0.91 |
| 37 | 2.51 | Br 87% | 1.11 | 0.68 | 2.99 | 1.59 |
| 38 | 2.59 | Br 72% | 0.51 | 0.31 | 1.07 | 0.63 |
| 39 | 2.66 | Br 99% | 0.96 | 2.40 | 2.05 | 1.80 |
| 40 | 2.68 | Br 66% | 0.35 | 1.09 | 1.41 | 0.95 |
| 41 | 2.69 | Br 68% | 0.79 | 1.14 | 2.09 | 1.34 |
| 42 | 2.73 | Br 76% | 0.55 | 1.28 | 1.94 | 1.25 |
| 43 | 2.73 | Br 75% | 0.55 | 1.28 | 1.94 | 1.25 |
| 44 | 2.87 | Br 49% | 0.88 | 1.07 | 0.82 | 0.93 |
| 45 | 2.87 | Br 57% | 0.93 | 1.02 | 0.64 | 0.86 |
| 46 | 2.91 | Br 68% | 0.83 | 1.31 | 0.96 | 1.03 |
| 47 | 2.94 | Br 84% | 0.99 | 0.67 | 1.61 | 1.09 |
| 48 | 2.95 | Br 78% | 0.50 | 1.03 | 1.12 | 0.88 |
| 49 | 3.01 | Br 82% | 0.59 | 0.72 | 0.73 | 0.68 |
| 50 | 3.03 | Br 58% | 0.79 | 1.12 | 1.32 | 1.08 |
| 51 | 3.15 | Br 86% | 0.83 | 1.60 | 0.97 | 1.13 |
| 52 | 3.15 | Br 80% | 0.83 | 1.60 | 0.97 | 1.13 |
| 53 | 3.18 | Br 64% | 1.38 | 1.47 | 0.84 | 1.23 |
| 54 | 3.24 | Br 84% | 0.40 | 1.01 | 0.56 | 0.66 |
| 55 | 3.27 | Br 71% | 0.30 | 0.69 | 0.62 | 0.53 |
| 56 | 3.34 | Br 78% | 0.65 | 1.35 | 0.62 | 0.87 |
| 57 | 3.35 | Br 79% | 0.51 | 1.00 | 0.82 | 0.78 |
| 58 | 3.39 | Br 84% | 0.38 | 1.09 | 1.34 | 0.94 |
| 59 | 3.42 | Br 78% | 1.13 | 1.20 | 0.64 | 0.99 |
| 60 | 3.44 | Br 57% | 0.66 | 0.67 | 1.40 | 0.91 |
| 61 | 3.47 | Br 82% | 0.60 | 1.44 | 0.51 | 0.85 |
| 62 | 3.48 | Br 77% | 0.99 | 1.07 | 1.22 | 1.09 |
| 63 | 3.51 | Br 83% | 0.51 | 0.72 | 0.88 | 0.70 |
| 64 | 3.59 | Br 90% | 0.61 | 1.77 | 1.69 | 1.36 |
| 65 | 3.62 | Br 79% | 0.86 | 1.67 | 1.09 | 1.21 |
| 66 | 3.64 | Br 79% | 0.84 | 0.51 | 0.69 | 0.68 |
| 67 | 3.73 | Br 81% | 0.55 | 1.51 | 0.80 | 0.95 |
| 68 | 3.74 | Br 70% | 0.55 | 1.51 | 0.80 | 0.95 |
| 69 | 3.78 | Au 61% | 1.64 | 1.09 | 0.87 | 1.20 |
| 70 | 3.80 | Br 71% | 0.69 | 1.34 | 0.80 | 0.95 |
| 71 | 3.81 | Br 82% | 0.69 | 1.34 | 0.80 | 0.95 |
| 72 | 3.85 | Br 68% | 0.79 | 1.01 | 0.77 | 0.85 |
| 73 | 3.88 | Br 94% | 0.38 | 0.42 | 0.90 | 0.57 |
| 74 | 3.90 | Br 61% | 0.72 | 1.42 | 0.90 | 1.02 |
| 75 | 3.92 | Br 63% | 0.89 | 1.27 | 0.82 | 0.99 |
| 76 | 3.94 | Br 75% | 0.42 | 0.92 | 1.81 | 1.05 |
| 77 | 4.01 | Br 70% | 0.49 | 1.25 | 0.78 | 0.84 |
| 78 | 4.02 | Br 91% | 0.22 | 0.95 | 1.51 | 0.89 |
| 79 | 4.03 | Br 76% | 0.45 | 1.27 | 0.75 | 0.82 |
| 80 | 4.08 | Br 86% | 0.51 | 0.88 | 0.97 | 0.79 |
| 81 | 4.11 | Br 74% | 0.56 | 0.78 | 1.48 | 0.94 |
| 82 | 4.18 | Br 71% | 0.81 | 0.72 | 0.38 | 0.64 |
| 83 | 4.24 | Br 74% | 0.72 | 1.18 | 1.27 | 1.06 |
| 84 | 4.29 | Br 80% | 0.84 | 1.24 | 0.66 | 0.91 |
| 85 | 4.34 | Br 70% | 0.45 | 1.07 | 0.80 | 0.77 |
| 86 | 4.37 | Br 88% | 0.79 | 1.08 | 1.46 | 1.11 |
| 87 | 4.39 | Br 83% | 0.50 | 0.72 | 1.14 | 0.79 |
| 88 | 4.42 | Br 80% | 0.51 | 0.78 | 1.19 | 0.83 |
| 89 | 4.45 | Br 84% | 0.55 | 1.01 | 1.09 | 0.88 |
| 90 | 4.50 | Br 77% | 0.68 | 1.22 | 1.40 | 1.10 |
| 91 | 4.53 | Br 80% | 0.52 | 1.19 | 0.99 | 0.90 |
| 92 | 4.53 | Br 66% | 0.89 | 0.93 | 1.25 | 1.03 |
| 93 | 4.67 | Br 71% | 0.80 | 1.35 | 0.42 | 0.86 |
| 94 | 4.81 | Br 63% | 1.38 | 1.01 | 0.55 | 0.98 |
| 95 | 4.85 | Au 61% | 1.82 | 0.25 | 0.53 | 0.87 |
| 96 | 4.88 | Br 59% | 0.79 | 1.20 | 0.86 | 0.95 |
| 97 | 4.88 | Br 46% | 0.79 | 1.20 | 0.86 | 0.95 |
| 98 | 4.94 | Br 61% | 0.87 | 0.97 | 1.12 | 0.98 |
| 99 | 5.08 | Br 66% | 0.46 | 1.22 | 0.03 | 0.57 |
| 100 | 5.12 | Au 44% | 1.46 | 0.49 | 0.73 | 0.90 |
| 101 | 5.18 | Br 70% | 0.44 | 0.98 | 0.26 | 0.56 |
| 102 | 5.20 | Br 68% | 0.18 | 1.29 | 1.44 | 0.97 |
| 103 | 5.24 | Br 49% | 0.57 | 0.76 | 0.17 | 0.50 |
| 104 | 5.31 | Sm 49% | 0.60 | 0.75 | 0.07 | 0.48 |
| 105 | 5.36 | Br 68% | 0.68 | 1.09 | 0.64 | 0.80 |
| 106 | 5.39 | Sm 52% | 0.55 | 1.58 | 0.64 | 0.92 |
| 107 | 5.42 | Br 54% | 0.61 | 1.50 | 0.63 | 0.91 |
| 108 | 6.34 | Au 69% | 0.54 | 0.52 | 0.43 | 0.50 |

Over the whole mesh, with the branches numbered by frequency at each wave vector:

| Branch | Range (THz) | Mean γ | Its standard deviation | Heat capacity at 300 K (k) | Mostly |
| --- | --- | --- | --- | --- | --- |
| 1 | 0.15 to 0.82 | 0.54 | 1.16 | 0.999 | Au 40% |
| 2 | 0.17 to 0.92 | 0.84 | 1.01 | 0.999 | Au 39% |
| 3 | 0.27 to 0.99 | 1.47 | 1.10 | 0.999 | Br 43% |
| 4 | 0.58 to 1.05 | 0.97 | 0.78 | 0.998 | Br 37% |
| 5 | 0.65 to 1.10 | 0.55 | 0.82 | 0.998 | Au 40% |
| 6 | 0.83 to 1.17 | 0.86 | 0.61 | 0.998 | Au 42% |
| 7 | 0.97 to 1.22 | 0.85 | 0.58 | 0.997 | Au 44% |
| 8 | 1.10 to 1.29 | 0.87 | 0.65 | 0.997 | Au 37% |
| 9 | 1.18 to 1.34 | 0.92 | 0.52 | 0.997 | Br 37% |
| 10 | 1.23 to 1.39 | 0.76 | 0.37 | 0.996 | Au 41% |
| 11 | 1.29 to 1.44 | 0.78 | 0.31 | 0.996 | Au 38% |
| 12 | 1.33 to 1.47 | 0.84 | 0.31 | 0.996 | Br 36% |
| 13 | 1.37 to 1.50 | 0.77 | 0.36 | 0.996 | Au 40% |
| 14 | 1.42 to 1.54 | 0.73 | 0.41 | 0.995 | Au 38% |
| 15 | 1.48 to 1.61 | 0.67 | 0.36 | 0.995 | Br 40% |
| 16 | 1.51 to 1.64 | 0.52 | 0.39 | 0.995 | Br 42% |
| 17 | 1.55 to 1.68 | 0.45 | 0.25 | 0.994 | Br 43% |
| 18 | 1.60 to 1.72 | 0.49 | 0.33 | 0.994 | Br 49% |
| 19 | 1.64 to 1.74 | 0.47 | 0.33 | 0.994 | Br 49% |
| 20 | 1.68 to 1.80 | 0.54 | 0.25 | 0.994 | Br 45% |
| 21 | 1.72 to 1.82 | 0.60 | 0.30 | 0.993 | Br 45% |
| 22 | 1.77 to 1.87 | 0.63 | 0.30 | 0.993 | Br 46% |
| 23 | 1.81 to 1.92 | 0.64 | 0.27 | 0.993 | Br 48% |
| 24 | 1.83 to 1.96 | 0.73 | 0.25 | 0.992 | Br 48% |
| 25 | 1.88 to 2.01 | 0.92 | 0.20 | 0.992 | Br 45% |
| 26 | 1.92 to 2.06 | 0.87 | 0.21 | 0.992 | Br 45% |
| 27 | 1.98 to 2.11 | 0.83 | 0.24 | 0.991 | Br 46% |
| 28 | 2.00 to 2.18 | 0.76 | 0.25 | 0.991 | Br 46% |
| 29 | 2.04 to 2.20 | 0.81 | 0.23 | 0.990 | Br 48% |
| 30 | 2.09 to 2.24 | 0.93 | 0.20 | 0.990 | Br 54% |
| 31 | 2.12 to 2.27 | 1.00 | 0.22 | 0.990 | Br 52% |
| 32 | 2.16 to 2.30 | 1.04 | 0.30 | 0.989 | Br 44% |
| 33 | 2.26 to 2.35 | 0.92 | 0.15 | 0.989 | Br 57% |
| 34 | 2.30 to 2.40 | 0.95 | 0.19 | 0.988 | Br 60% |
| 35 | 2.31 to 2.45 | 0.98 | 0.20 | 0.988 | Br 64% |
| 36 | 2.38 to 2.50 | 0.96 | 0.17 | 0.987 | Br 60% |
| 37 | 2.43 to 2.54 | 0.95 | 0.22 | 0.987 | Br 62% |
| 38 | 2.47 to 2.60 | 0.96 | 0.20 | 0.986 | Br 61% |
| 39 | 2.49 to 2.66 | 1.14 | 0.21 | 0.986 | Br 69% |
| 40 | 2.53 to 2.69 | 1.18 | 0.24 | 0.985 | Br 69% |
| 41 | 2.58 to 2.72 | 1.17 | 0.22 | 0.985 | Br 66% |
| 42 | 2.60 to 2.75 | 1.13 | 0.23 | 0.985 | Br 65% |
| 43 | 2.64 to 2.80 | 1.13 | 0.21 | 0.984 | Br 66% |
| 44 | 2.70 to 2.86 | 1.13 | 0.28 | 0.984 | Br 67% |
| 45 | 2.74 to 2.88 | 1.14 | 0.26 | 0.983 | Br 68% |
| 46 | 2.77 to 2.91 | 1.19 | 0.21 | 0.983 | Br 72% |
| 47 | 2.82 to 2.96 | 1.12 | 0.14 | 0.982 | Br 72% |
| 48 | 2.87 to 3.00 | 1.04 | 0.14 | 0.982 | Br 70% |
| 49 | 2.90 to 3.05 | 1.02 | 0.14 | 0.981 | Br 69% |
| 50 | 2.98 to 3.08 | 0.92 | 0.13 | 0.981 | Br 74% |
| 51 | 3.03 to 3.15 | 0.90 | 0.18 | 0.980 | Br 74% |
| 52 | 3.08 to 3.19 | 1.01 | 0.21 | 0.979 | Br 77% |
| 53 | 3.13 to 3.24 | 1.07 | 0.14 | 0.979 | Br 76% |
| 54 | 3.19 to 3.29 | 0.97 | 0.20 | 0.978 | Br 77% |
| 55 | 3.23 to 3.32 | 0.90 | 0.19 | 0.977 | Br 79% |
| 56 | 3.28 to 3.37 | 0.91 | 0.13 | 0.977 | Br 78% |
| 57 | 3.31 to 3.39 | 0.93 | 0.14 | 0.976 | Br 79% |
| 58 | 3.34 to 3.42 | 0.95 | 0.11 | 0.976 | Br 77% |
| 59 | 3.37 to 3.45 | 0.95 | 0.13 | 0.975 | Br 77% |
| 60 | 3.42 to 3.52 | 0.93 | 0.11 | 0.975 | Br 78% |
| 61 | 3.44 to 3.53 | 0.89 | 0.13 | 0.975 | Br 80% |
| 62 | 3.46 to 3.58 | 0.79 | 0.12 | 0.974 | Br 82% |
| 63 | 3.51 to 3.61 | 0.88 | 0.11 | 0.973 | Br 79% |
| 64 | 3.55 to 3.65 | 0.92 | 0.16 | 0.973 | Br 77% |
| 65 | 3.61 to 3.68 | 0.94 | 0.17 | 0.972 | Br 77% |
| 66 | 3.64 to 3.71 | 0.94 | 0.14 | 0.972 | Br 76% |
| 67 | 3.68 to 3.75 | 0.91 | 0.09 | 0.971 | Br 72% |
| 68 | 3.71 to 3.78 | 0.89 | 0.16 | 0.971 | Br 72% |
| 69 | 3.74 to 3.80 | 0.85 | 0.16 | 0.970 | Br 75% |
| 70 | 3.76 to 3.85 | 0.82 | 0.18 | 0.970 | Br 76% |
| 71 | 3.78 to 3.88 | 0.79 | 0.19 | 0.969 | Br 79% |
| 72 | 3.81 to 3.92 | 0.89 | 0.13 | 0.969 | Br 78% |
| 73 | 3.84 to 3.98 | 0.96 | 0.10 | 0.968 | Br 78% |
| 74 | 3.87 to 4.00 | 1.01 | 0.09 | 0.968 | Br 78% |
| 75 | 3.91 to 4.02 | 0.96 | 0.09 | 0.967 | Br 78% |
| 76 | 3.93 to 4.05 | 0.90 | 0.12 | 0.967 | Br 81% |
| 77 | 3.99 to 4.07 | 0.89 | 0.08 | 0.966 | Br 80% |
| 78 | 4.01 to 4.09 | 0.92 | 0.08 | 0.966 | Br 79% |
| 79 | 4.03 to 4.15 | 0.93 | 0.10 | 0.965 | Br 76% |
| 80 | 4.06 to 4.19 | 0.92 | 0.10 | 0.964 | Br 74% |
| 81 | 4.10 to 4.22 | 0.93 | 0.12 | 0.964 | Br 74% |
| 82 | 4.16 to 4.28 | 0.99 | 0.17 | 0.963 | Br 76% |
| 83 | 4.19 to 4.31 | 0.95 | 0.11 | 0.962 | Br 75% |
| 84 | 4.24 to 4.36 | 0.96 | 0.12 | 0.962 | Br 75% |
| 85 | 4.28 to 4.42 | 0.81 | 0.13 | 0.961 | Br 72% |
| 86 | 4.32 to 4.46 | 0.82 | 0.11 | 0.960 | Br 72% |
| 87 | 4.35 to 4.49 | 0.94 | 0.09 | 0.959 | Br 76% |
| 88 | 4.42 to 4.52 | 0.93 | 0.11 | 0.959 | Br 78% |
| 89 | 4.44 to 4.56 | 0.94 | 0.09 | 0.958 | Br 74% |
| 90 | 4.46 to 4.59 | 0.99 | 0.12 | 0.957 | Br 75% |
| 91 | 4.49 to 4.63 | 0.90 | 0.09 | 0.957 | Br 74% |
| 92 | 4.53 to 4.66 | 0.88 | 0.10 | 0.956 | Br 70% |
| 93 | 4.57 to 4.70 | 0.78 | 0.10 | 0.955 | Br 65% |
| 94 | 4.66 to 4.81 | 0.85 | 0.09 | 0.954 | Br 64% |
| 95 | 4.72 to 4.85 | 0.86 | 0.07 | 0.953 | Br 53% |
| 96 | 4.76 to 4.88 | 0.85 | 0.16 | 0.952 | Br 51% |
| 97 | 4.83 to 4.92 | 0.98 | 0.20 | 0.951 | Br 58% |
| 98 | 4.89 to 5.02 | 0.89 | 0.13 | 0.950 | Br 56% |
| 99 | 4.92 to 5.10 | 0.72 | 0.12 | 0.948 | Br 54% |
| 100 | 5.01 to 5.16 | 0.70 | 0.08 | 0.947 | Br 57% |
| 101 | 5.04 to 5.22 | 0.78 | 0.09 | 0.946 | Br 57% |
| 102 | 5.07 to 5.28 | 0.79 | 0.06 | 0.945 | Br 55% |
| 103 | 5.12 to 5.31 | 0.74 | 0.07 | 0.944 | Br 52% |
| 104 | 5.16 to 5.35 | 0.77 | 0.09 | 0.943 | Br 53% |
| 105 | 5.20 to 5.41 | 0.77 | 0.09 | 0.942 | Br 54% |
| 106 | 5.26 to 5.58 | 0.79 | 0.07 | 0.940 | Br 57% |
| 107 | 5.43 to 5.61 | 0.75 | 0.09 | 0.938 | Br 56% |
| 108 | 6.34 to 6.35 | 0.49 | 0.00 | 0.918 | Au 69% |

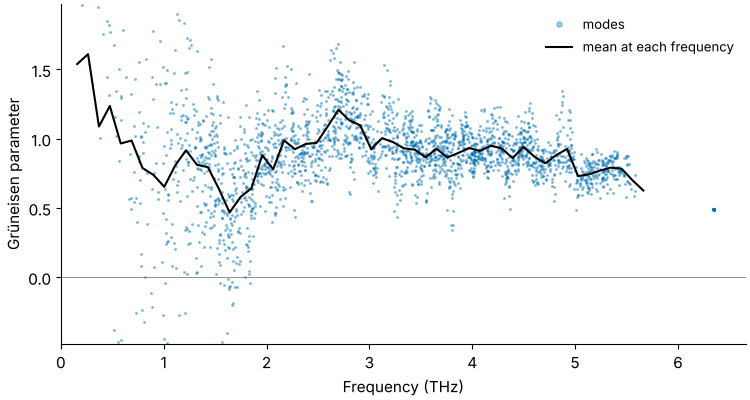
The volume Grüneisen parameters of 2,500 modes of S5 picked at random from the mesh, of which 33 lie outside the plot. A positive one softens as the crystal swells. Modes with a negative one hold 1.7% of the heat capacity at 300 K.

#### Expansion to first order

Warming at a fixed cell builds up a thermal pressure, positive in compression, whose slope with temperature is Σ c·γᵢ/V over the modes, where c is a mode's heat capacity. Letting the cell yield turns that into α = S·Σ c·γ/V. At 300 K, Cv = 2.9266 k per atom and V = 28.460 Å³ per atom, so Cv/V = 1.4197 MPa/K.

| Direction | γ, weighted by heat capacity | Thermal pressure's slope (MPa/K) | α (10⁻⁶/K) |
| --- | --- | --- | --- |
| xx | 0.619 | 0.879 | 13.18 |
| yy | 0.754 | 1.071 | 4.69 |
| zz | 1.259 | 1.787 | 30.96 |
| yz | 0.144 | 0.204 | 12.98 |
| xz | 0.055 | 0.078 | 13.84 |
| xy | 0.104 | 0.148 | 43.36 |

The first three add up to a volume coefficient of 48.8×10⁻⁶/K, and the shears are engineering strains. The tensor's principal values are −13.2, 21.5, 40.5×10⁻⁶/K. Zero-point motion alone swells the static cell by 0.38% in volume. The heat capacity at constant pressure adds T·V·α·C·α, which is 0.0508 k per atom at 300 K.

| T (K) | γ = αBV/Cv | α along a (10⁻⁶/K) | along b | along c | α volume | Volume over the static one (%) | Cp (J/(K mol of atoms)) |
| --- | --- | --- | --- | --- | --- | --- | --- |
| 30 | 0.861 | 2.67 | −3.62 | 14.46 | 13.14 | 0.390 | 6.599 |
| 40 | 0.869 | 4.43 | −3.03 | 18.99 | 19.90 | 0.407 | 9.912 |
| 50 | 0.872 | 5.99 | −1.98 | 22.31 | 25.75 | 0.430 | 12.794 |
| 75 | 0.872 | 8.68 | 0.42 | 27.15 | 35.61 | 0.508 | 17.722 |
| 100 | 0.871 | 10.15 | 1.89 | 29.47 | 40.86 | 0.604 | 20.396 |
| 125 | 0.870 | 10.99 | 2.76 | 30.69 | 43.79 | 0.710 | 21.915 |
| 150 | 0.869 | 11.49 | 3.29 | 31.41 | 45.54 | 0.822 | 22.844 |
| 200 | 0.868 | 12.03 | 3.86 | 32.16 | 47.41 | 1.055 | 23.875 |
| 250 | 0.868 | 12.29 | 4.15 | 32.53 | 48.33 | 1.294 | 24.419 |
| 300 | 0.868 | 12.44 | 4.31 | 32.73 | 48.84 | 1.538 | 24.755 |
| 350 | 0.868 | 12.53 | 4.41 | 32.85 | 49.15 | 1.783 | 24.990 |
| 400 | 0.867 | 12.59 | 4.47 | 32.93 | 49.36 | 2.029 | 25.169 |
| 450 | 0.867 | 12.63 | 4.51 | 32.98 | 49.50 | 2.276 | 25.316 |
| 500 | 0.867 | 12.66 | 4.55 | 33.02 | 49.60 | 2.524 | 25.442 |
| 600 | 0.867 | 12.70 | 4.59 | 33.08 | 49.73 | 3.020 | 25.658 |
| 700 | 0.867 | 12.72 | 4.61 | 33.11 | 49.81 | 3.518 | 25.846 |

Under 30 K the mesh is too coarse for the few modes that count. By 800 K the strain from warming has passed 1.7% in the mean or 3% in one direction, and a theory of first order gives no value.

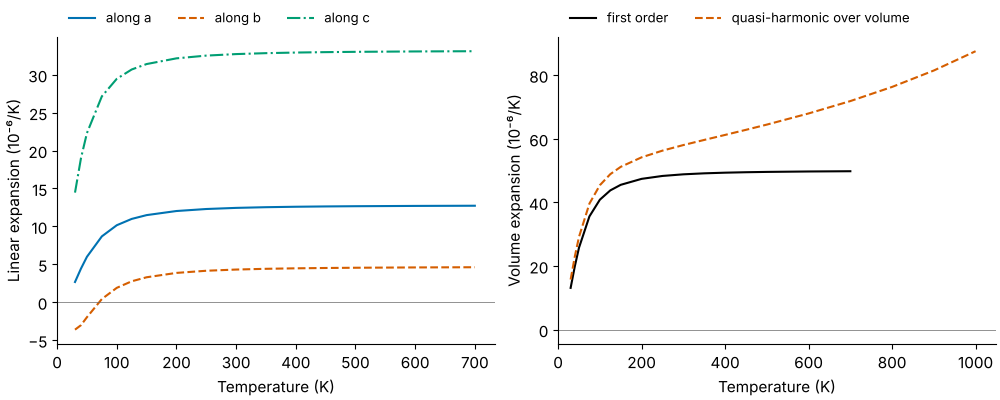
The coefficients of thermal expansion of S5, along the conventional cell's axes to first order (left) and of its volume (right). The first-order curves end before the strain from warming passes 1.7% in the mean or 3% in one direction. The quasi-harmonic curve ends where its least free energy leaves the volumes in the fit, or at 1,000 K.

#### The quasi-harmonic approximation over volume

At each of these volumes the cell's shape and the atoms were relaxed in the static potential, and the phonons were calculated again. Energies are in meV per atom, the static one being measured from the static minimum.

| Change (%) | Volume (Å³/atom) | Static energy | Static pressure (GPa) | Lowest mode (THz) | Mean (THz) | Phonons' free energy at 0 K | 300 K | 600 K | 900 K | In the fit |
| --- | --- | --- | --- | --- | --- | --- | --- | --- | --- | --- |
| −3.5 | 27.464 | 3.03 | 1.027 | 0.16 | 3.271 | 20.29 | −57.93 | −224.93 | −432.16 | no |
| −2.0 | 27.891 | 0.95 | 0.546 | 0.16 | 3.219 | 19.97 | −59.30 | −227.62 | −436.19 | yes |
| −1.0 | 28.176 | 0.23 | 0.263 | 0.15 | 3.185 | 19.76 | −60.25 | −229.50 | −439.00 | yes |
| 0.0 | 28.460 | 0.00 | 0.000 | 0.15 | 3.160 | 19.60 | −60.79 | −230.55 | −440.57 | yes |
| 1.0 | 28.745 | 0.22 | −0.242 | 0.15 | 3.133 | 19.44 | −61.51 | −231.97 | −442.69 | yes |
| 2.0 | 29.030 | 0.85 | −0.462 | 0.15 | 3.106 | 19.27 | −62.27 | −233.45 | −444.91 | yes |
| 3.5 | 29.456 | 2.48 | −0.754 | 0.14 | 3.067 | 19.03 | −63.44 | −235.76 | −448.37 | yes |
| 5.0 | 29.883 | 4.82 | −0.998 | 0.14 | 3.036 | 18.83 | −64.33 | −237.52 | −450.99 | yes |
| 7.0 | 30.453 | 8.88 | −1.279 | 0.13 | 2.992 | 18.56 | −65.71 | −240.25 | −455.07 | yes |
| 9.5 | 31.164 | 15.19 | −1.551 | 0.12 | 2.942 | 18.25 | −67.48 | −243.75 | −460.32 | yes |

Modes that are imaginary or under 0.1 THz are left out of the sums, and take their entropy with them. So the fit uses the longest run of volumes round the static one in which a real lowest mode keeps a third of its frequency, the share that is left out changes by under 0.05%, the cell relaxed, and the results lie on smooth curves.

The static energy is fitted by a third-order Birch–Murnaghan curve, which gives the calculated pressures within 0.01 GPa, and the phonons' free energy by a parabola, which misses it at 300 K by at most 0.143 meV per atom. Their sum F is least at the equilibrium volume. There B = V·∂²F/∂V², α = (∂s/∂V)/B with s the entropy, and Cp = Cv + T·V·B·α².

| T (K) | Volume (Å³/atom) | B (GPa) | α volume (10⁻⁶/K) | The same to first order | Cp (J/(K mol of atoms)) |
| --- | --- | --- | --- | --- | --- |
| 0 | 28.5678 | 24.8 | 0.0 | 0.0 | 0.000 |
| 50 | 28.5858 | 24.6 | 29.1 | 25.7 | 12.838 |
| 75 | 28.6112 | 24.3 | 39.6 | 35.6 | 17.756 |
| 100 | 28.6415 | 24.1 | 45.4 | 40.9 | 20.417 |
| 125 | 28.6758 | 23.9 | 48.9 | 43.8 | 21.926 |
| 150 | 28.7118 | 23.6 | 51.2 | 45.5 | 22.847 |
| 200 | 28.7871 | 23.1 | 54.2 | 47.4 | 23.867 |
| 250 | 28.8673 | 22.6 | 56.3 | 48.3 | 24.404 |
| 300 | 28.9499 | 22.1 | 58.0 | 48.8 | 24.739 |
| 350 | 29.0350 | 21.6 | 59.7 | 49.2 | 24.977 |
| 400 | 29.1226 | 21.1 | 61.2 | 49.4 | 25.163 |
| 450 | 29.2134 | 20.5 | 62.8 | 49.5 | 25.322 |
| 500 | 29.3067 | 20.0 | 64.5 | 49.6 | 25.464 |
| 600 | 29.5014 | 18.9 | 68.0 | 49.7 | 25.729 |
| 700 | 29.7076 | 17.8 | 71.9 | 49.8 | 25.990 |
| 800 | 29.9286 | 16.7 | 76.3 | none | 26.267 |
| 900 | 30.1658 | 15.6 | 81.5 | none | 26.571 |
| 1000 | 30.4211 | 14.4 | 87.5 | none | 26.916 |

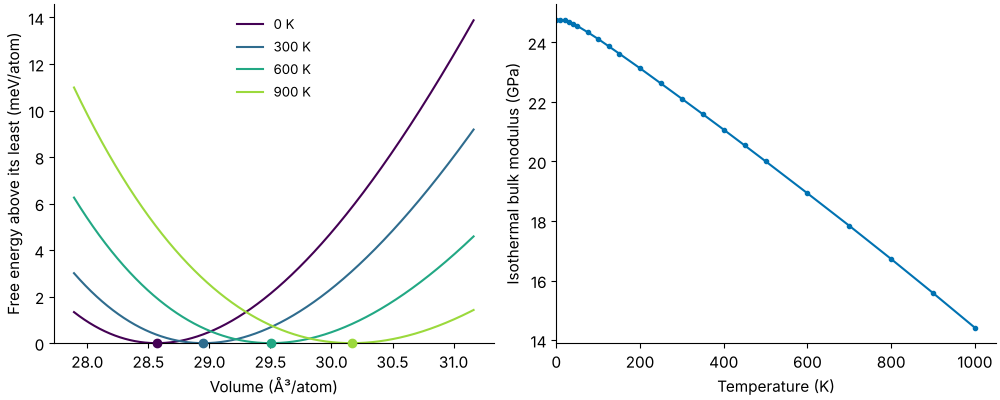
The fitted quasi-harmonic free energy of S5 against volume, each curve measured from its own lowest value, with a dot on each minimum that lies inside the range (left). The bulk modulus is the curvature at the minimum (right).

#### Error bars

The first-order calculation was repeated with a supercell of 648 atoms, a mesh of 8×8×4 and strains of ±1.0%. Its lowest mode is 0.17 THz. At 300 K the two runs give the following.

| Run | α along a (10⁻⁶/K) | along b | along c | α volume | γ = αBV/Cv | Static B (GPa) | Cp (J/(K mol of atoms)) | Entropy (J/(K mol of atoms)) |
| --- | --- | --- | --- | --- | --- | --- | --- | --- |
| Main | 12.44 | 4.31 | 32.73 | 48.84 | 0.87 | 25.22 | 24.75 | 45.12 |
| Repeated | 11.28 | 11.41 | 29.36 | 52.06 | 0.93 | 25.25 | 24.78 | 45.12 |

The fit over volume was repeated without an outer volume.

| Fit | B (GPa) | α volume (10⁻⁶/K) |
| --- | --- | --- |
| All volumes | 22.11 | 58.04 |
| Without the smallest | 21.92 | 57.16 |
| Without the largest | 22.43 | 57.25 |

| Value | Source | Arithmetic | Change |
| --- | --- | --- | --- |
| Volume expansion, first order (10⁻⁶/K) | supercell, mesh and strain | 52.06 − 48.84 | 3.22 |
| Volume expansion, first order (10⁻⁶/K) | the two theories | 58.04 − 48.84 | 9.20 |
| Volume expansion, quasi-harmonic over volume (10⁻⁶/K) | the two theories | 48.84 − 58.04 | −9.20 |
| Volume expansion, quasi-harmonic over volume (10⁻⁶/K) | the fit's range | 57.16 − 58.04 | −0.88 |
| Grüneisen parameter, αBV/Cv | supercell, mesh and strain | 0.93 − 0.87 | 0.06 |
| Grüneisen parameter, αBV/Cv | the two theories | 9.20 × 0.0178, which is BV/Cv in 10⁶ K | 0.16 |
| Cp (J/(K mol of atoms)) | supercell, mesh and strain | 24.78 − 24.75 | 0.03 |
| Cp (J/(K mol of atoms)) | the expansion's bar | 2 × 9.75/75.17 × 0.42, which is Cp − Cv; 75.17 is the sum of the principal expansions without their signs | 0.11 |
| Vibrational entropy (J/(K mol of atoms)) | supercell, mesh and strain | 45.12 − 45.12 | 0.00 |
| Static bulk modulus (GPa) | supercell, mesh and strain | 25.25 − 25.22 | 0.03 |
| Bulk modulus, quasi-harmonic over volume (GPa) | the fit's range | 22.43 − 22.11 | 0.32 |

A value's bar is the root of the sum of the squares of its changes, and at least one in the last place that is printed.

### The polymorph's values

| At 300 K | Value | Error bar | The bar covers |
| --- | --- | --- | --- |
| Volume expansion, first order (10⁻⁶/K) | 48.8 | ±9.7 | supercell, mesh and strain; the two theories |
| Volume expansion, quasi-harmonic over volume (10⁻⁶/K) | 58.0 | ±9.2 | the two theories; the fit's range |
| Grüneisen parameter, αBV/Cv | 0.87 | ±0.17 | supercell, mesh and strain; the two theories |
| Cp (J/(K mol of atoms)) | 24.75 | ±0.11 | supercell, mesh and strain; the expansion's bar |
| Vibrational entropy (J/(K mol of atoms)) | 45.12 | ±0.01 | supercell, mesh and strain |
| Static bulk modulus (GPa) | 25.2 | ±0.1 | supercell, mesh and strain |
| Bulk modulus, quasi-harmonic over volume (GPa) | 22.1 | ±0.3 | the fit's range |
| Cp (J/(g K)) | 0.215 | ±0.001 | supercell, mesh and strain; the expansion's bar |
| Debye temperature of the hot limit, from the mean square frequency (K) | 212 | not calculated | nothing |

The linear expansion of S5 at 300 K, to first order and in 10⁻⁶/K, is:

| Run | Along a | Along b | Along c | Least principal value | Middle | Greatest |
| --- | --- | --- | --- | --- | --- | --- |
| Main | 12.4 | 4.3 | 32.7 | −13.2 | 21.5 | 40.5 |
| Repeated with other settings | 11.3 | 11.4 | 29.4 | −12.5 | 23.1 | 41.5 |

As a test, six supercells were drawn from the harmonic phonons' own distribution of displacements, with zero-point motion. This is the rms force that the harmonic constants miss in them, as a share of the whole, at the first of 100, 300 and 600 K where it passes 40%. The test's supercell is smaller than the phonons', and has harmonic constants of its own. A large share need not shift an element's mean frequency much.

| T (K) | All atoms of S5 | Br | Sm | Au |
| --- | --- | --- | --- | --- |
| 600 | 40% | 37% | 43% | 40% |

No bar covers anharmonicity beyond the quasi-harmonic level or the functional's error. The potential has no spins, so magnetic order, its heat capacity and its coupling to the lattice are left out. For Sm in S5 43% of the rms force isn't harmonic at 600 K, so that element's motion is rough from there. No separate long-range electric term is added to the phonons, so the splitting of longitudinal from transverse optical modes is missing at Γ and rough near it. Values above room temperature assume that the phase survives. The electrons' heat capacity is left out.

## Powder patterns and thermal motion of polymorph S5

DFT here is VASP in r²SCAN+rVV10.

The phonons here are calculated in the learned interatomic potential that was used for the structure search.

A powder pattern is how a laboratory would recognise the phase. The lines' places follow from the cell by Bragg's law, λ = 2d sin θ, and their strengths from the structure factor F = Σ f·exp(−2π² g·U·g)·exp(2πi g·r), summed over the atoms. Here g is the reciprocal vector of length 1/d, r an atom's place, U its tensor of mean square displacements, and f its scattering strength. For X-rays f starts at the atomic number and falls with sin θ/λ, and for neutrons it's a fixed length, which doesn't grow with the atomic number. Both come from standard tables for neutral, natural atoms. The wavelength is set to λ = 1.5406 Å (copper Kα₁) throughout.

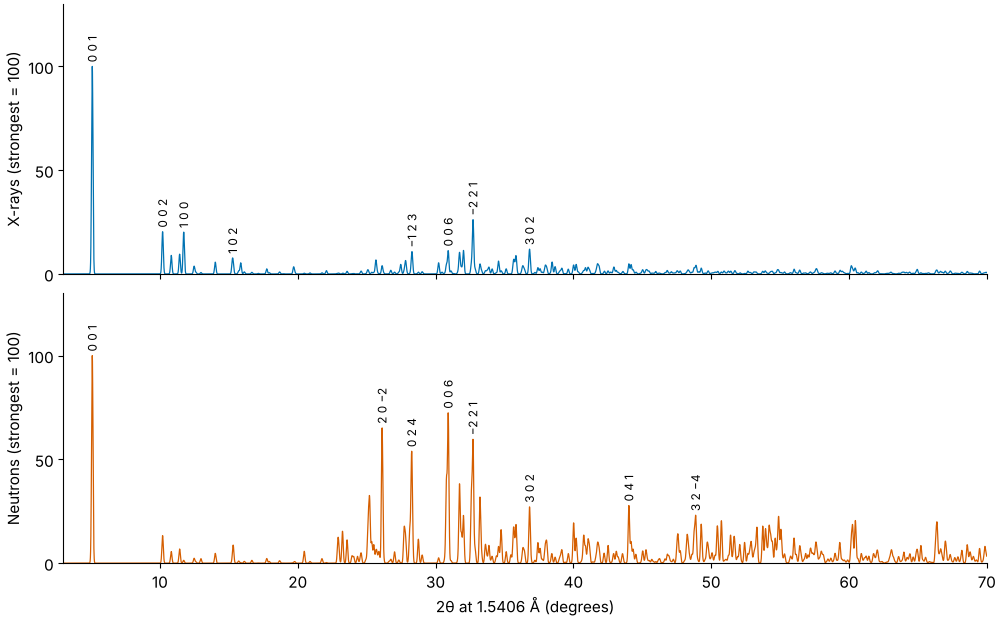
The calculated powder pattern of S5, for X-rays (top) and neutrons (bottom). Lines are given a full width of 0.12°, and some strong peaks are labelled, in the conventional cell of S5, by the reflection that adds the most at their top.

### Polymorph S5

DFT's static cell, in P-1, has a = 7.516, b = 8.208 and c = 17.291 Å, with α = 83.7°, β = 87.9° and γ = 89.6°. The thermal strain comes from the learned potential's phonons in twelve strained cells. To first order it is the elastic compliance times Σ E·γ/V, where E is a mode's energy with its zero-point part, γ its Grüneisen tensor and V the volume. At 300 K that gives 0.39%, 0.15% and 1.01% along a, b and c. The cell then has a = 7.547, b = 8.222 and c = 17.465 Å, with α = 83.5°, β = 87.6° and γ = 88.8°, which is 1.5% larger in volume. The fractional coordinates are left as DFT's.

#### Thermal motion

An atom of mass m has U = Σ E·e·e*/(m·ω²), averaged over the mesh's wave vectors and summed over the branches, where E is a mode's energy with its zero-point part and e the atom's part of its eigenvector. These come from the learned potential's harmonic phonons, on a mesh of 10×10×4. A finite mesh misses a little of the longest waves' motion. At 300 K the distinct sites have the following, in Å², with B = 8π²U for the mean.

| Element and Wyckoff letter | x | y | z | Least U | Middle | Greatest | Mean U | B |
| --- | --- | --- | --- | --- | --- | --- | --- | --- |
| Br i | 0.3021 | 0.8778 | 0.5197 | 0.0128 | 0.0160 | 0.0228 | 0.0172 | 1.36 |
| Br i | 0.3026 | 0.3676 | 0.5185 | 0.0127 | 0.0157 | 0.0225 | 0.0170 | 1.34 |
| Br i | 0.2569 | 0.0082 | 0.0179 | 0.0147 | 0.0170 | 0.0191 | 0.0169 | 1.34 |
| Br i | 0.2968 | 0.6906 | 0.1851 | 0.0146 | 0.0162 | 0.0185 | 0.0164 | 1.30 |
| Br i | 0.6937 | 0.7954 | 0.8063 | 0.0135 | 0.0156 | 0.0163 | 0.0151 | 1.19 |
| Br i | 0.1563 | 0.8096 | 0.8272 | 0.0124 | 0.0147 | 0.0216 | 0.0163 | 1.28 |
| Br i | 0.8289 | 0.7081 | 0.1622 | 0.0144 | 0.0169 | 0.0225 | 0.0179 | 1.41 |
| Br i | 0.0789 | 0.4188 | 0.3450 | 0.0152 | 0.0184 | 0.0258 | 0.0198 | 1.57 |
| Br i | 0.4155 | 0.5807 | 0.6755 | 0.0109 | 0.0160 | 0.0171 | 0.0147 | 1.16 |
| Br i | 0.9246 | 0.0875 | 0.6558 | 0.0151 | 0.0186 | 0.0255 | 0.0197 | 1.56 |
| Br i | 0.5746 | 0.9144 | 0.3139 | 0.0128 | 0.0157 | 0.0168 | 0.0151 | 1.19 |
| Sm i | 0.3292 | 0.6532 | 0.3958 | 0.0103 | 0.0150 | 0.0179 | 0.0144 | 1.14 |
| Sm i | 0.6696 | 0.8476 | 0.6110 | 0.0103 | 0.0131 | 0.0182 | 0.0139 | 1.09 |
| Sm i | 0.5501 | 0.9570 | 0.1400 | 0.0129 | 0.0146 | 0.0168 | 0.0148 | 1.17 |
| Sm i | 0.5717 | 0.4545 | 0.1563 | 0.0105 | 0.0113 | 0.0176 | 0.0132 | 1.04 |
| Au i | 0.3028 | 0.3637 | 0.0134 | 0.0108 | 0.0132 | 0.0198 | 0.0146 | 1.15 |
| Au i | 0.3479 | 0.6849 | 0.0138 | 0.0115 | 0.0154 | 0.0228 | 0.0166 | 1.31 |
| Au i | 0.9546 | 0.3907 | 0.0556 | 0.0106 | 0.0143 | 0.0230 | 0.0160 | 1.26 |

| T (K) | Mean U of Br | Mean U of Sm | Mean U of Au |
| --- | --- | --- | --- |
| 0 | 0.0023 | 0.0015 | 0.0014 |
| 100 | 0.0061 | 0.0049 | 0.0054 |
| 200 | 0.0114 | 0.0094 | 0.0105 |
| 300 | 0.0169 | 0.0141 | 0.0157 |
| 400 | 0.0225 | 0.0187 | 0.0209 |
| 600 | 0.0336 | 0.0280 | 0.0313 |
| 900 | 0.0503 | 0.0419 | 0.0470 |

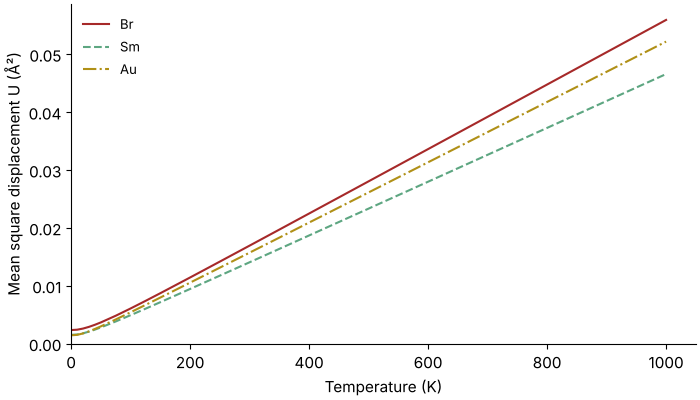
The harmonic mean square displacement along one direction in S5, averaged over directions and over each element's atoms. What remains at 0 K is zero-point motion.

#### The strongest X-ray line, worked through

For 0 0 1, d = 17.3379 Å, so 2θ = 5.09° and sin θ/λ = 0.0288 per Å. Each element's sum is over its atoms in the calculated cell of 36, and holds their phases and thermal factors.

| Element | f (electrons) | Sum, real part | Imaginary part |
| --- | --- | --- | --- |
| Br | 34.75 | −2.439 | 0.000 |
| Sm | 61.47 | −0.734 | 0.000 |
| Au | 78.61 | 5.857 | 0.000 |

Adding f times each sum gives |F| = 330.6 electrons. The line's strength is |F|² times the number of equivalent reflections, 2, times the Lorentz and polarisation factor (1 + cos²2θ)/(sin²θ·cos θ) = 1010.2. Neutrons have the same form without the factor 1 + cos²2θ.

#### Lines

From 2θ = 3.1° to 70°, 338 distinct reflections reach 1% of the strongest for X-rays or for neutrons. These are the 150 strongest. Reflections that overlap are listed apart.

| h k l | d (Å) | 2θ (°) | Equivalents | X-ray F (electrons) | X-ray strength (strongest = 100) | Neutron F (fm) | Neutron strength (strongest = 100) |
| --- | --- | --- | --- | --- | --- | --- | --- |
| 0 0 1 | 17.3379 | 5.09 | 2 | 330.6 | 100.0 | 27.5 | 100.0 |
| 0 0 2 | 8.6689 | 10.20 | 2 | 299.4 | 20.3 | 20.0 | 13.3 |
| 0 1 0 | 8.1674 | 10.82 | 2 | 210.8 | 8.9 | 13.8 | 5.6 |
| 0 1 1 | 7.7343 | 11.43 | 2 | 230.0 | 9.5 | 16.1 | 6.8 |
| 1 0 0 | 7.5398 | 11.73 | 2 | 343.4 | 20.2 | 7.4 | 1.4 |
| 0 1 −1 | 7.0855 | 12.48 | 2 | 157.1 | 3.7 | 10.2 | 2.3 |
| 0 1 2 | 6.3124 | 14.02 | 2 | 218.6 | 5.7 | 16.4 | 4.7 |
| 1 0 2 | 5.8030 | 15.26 | 2 | 232.9 | 5.4 | 8.4 | 1.0 |
| 0 0 3 | 5.7793 | 15.32 | 2 | 196.5 | 3.8 | 23.5 | 8.2 |
| 1 0 −2 | 5.5815 | 15.87 | 2 | 239.3 | 5.3 | 2.2 | 0.1 |
| 0 0 4 | 4.3345 | 20.47 | 2 | 80.2 | 0.4 | 26.1 | 5.7 |
| 0 2 −1 | 3.8781 | 22.91 | 2 | 52.0 | 0.1 | 37.1 | 9.3 |
| 0 2 2 | 3.8671 | 22.98 | 2 | 90.7 | 0.4 | 29.4 | 5.8 |
| 1 0 4 | 3.8232 | 23.25 | 2 | 13.9 | 0.0 | 46.9 | 14.4 |
| 2 0 0 | 3.7699 | 23.58 | 2 | 175.7 | 1.3 | 41.9 | 11.2 |
| 2 0 1 | 3.7142 | 23.94 | 2 | 58.6 | 0.1 | 23.4 | 3.4 |
| 0 2 −2 | 3.5428 | 25.12 | 2 | 191.9 | 1.3 | 56.7 | 18.1 |
| 0 2 3 | 3.5289 | 25.22 | 2 | 17.3 | 0.0 | 72.3 | 29.2 |
| 2 0 2 | 3.5079 | 25.37 | 2 | 153.3 | 0.8 | 42.4 | 10.0 |
| 1 2 2 | 3.4875 | 25.52 | 2 | 135.6 | 0.6 | 40.0 | 8.7 |
| 0 0 5 | 3.4676 | 25.67 | 2 | 430.6 | 6.3 | 28.8 | 4.5 |
| 1 2 −1 | 3.4577 | 25.74 | 2 | 184.2 | 1.2 | 27.9 | 4.2 |
| 1 −2 1 | 3.4396 | 25.88 | 2 | 32.7 | 0.0 | 28.4 | 4.3 |
| 2 0 −2 | 3.4085 | 26.12 | 2 | 343.4 | 3.9 | 110.9 | 64.3 |
| 2 1 2 | 3.2966 | 27.03 | 2 | 169.9 | 0.9 | 33.3 | 5.4 |
| 1 2 3 | 3.2436 | 27.48 | 2 | 393.6 | 4.6 | 5.2 | 0.1 |
| 2 0 3 | 3.2158 | 27.72 | 2 | 194.6 | 1.1 | 57.0 | 15.2 |
| 1 2 −2 | 3.2038 | 27.82 | 2 | 412.5 | 4.9 | 48.8 | 11.1 |
| 0 2 −3 | 3.1701 | 28.13 | 2 | 81.0 | 0.2 | 57.3 | 14.9 |
| 0 2 4 | 3.1562 | 28.25 | 2 | 364.6 | 3.7 | 91.1 | 37.4 |
| −1 2 3 | 3.1507 | 28.30 | 2 | 542.4 | 8.2 | 70.5 | 22.3 |
| 2 0 −3 | 3.1022 | 28.75 | 2 | 169.0 | 0.8 | 50.3 | 11.0 |
| 2 1 3 | 3.0737 | 29.03 | 2 | 197.3 | 1.0 | 29.2 | 3.6 |
| 1 2 4 | 2.9549 | 30.22 | 2 | 472.0 | 5.4 | 25.3 | 2.5 |
| 2 0 4 | 2.9015 | 30.79 | 2 | 433.0 | 4.3 | 100.2 | 38.4 |
| 0 0 6 | 2.8896 | 30.92 | 2 | 694.3 | 11.1 | 136.5 | 70.8 |
| 0 2 −4 | 2.8172 | 31.74 | 2 | 635.1 | 8.8 | 97.8 | 34.6 |
| 0 2 5 | 2.8047 | 31.88 | 2 | 367.7 | 2.9 | 61.3 | 13.5 |
| 2 2 0 | 2.7924 | 32.03 | 2 | 707.1 | 10.6 | 79.9 | 22.7 |
| 2 2 2 | 2.7447 | 32.60 | 2 | 449.1 | 4.1 | 94.7 | 30.9 |
| 0 3 1 | 2.7375 | 32.69 | 2 | 291.6 | 1.7 | 39.7 | 5.4 |
| −2 2 1 | 2.7345 | 32.72 | 2 | 831.6 | 14.1 | 94.0 | 30.2 |
| 1 0 6 | 2.7344 | 32.72 | 2 | 718.3 | 10.5 | 82.5 | 23.2 |
| 0 3 0 | 2.7225 | 32.87 | 2 | 345.8 | 2.4 | 44.1 | 6.6 |
| 2 −2 1 | 2.6945 | 33.22 | 2 | 479.1 | 4.5 | 97.1 | 31.4 |
| 0 3 2 | 2.6859 | 33.33 | 2 | 276.1 | 1.5 | 37.4 | 4.6 |
| 1 0 −6 | 2.6635 | 33.62 | 2 | 247.8 | 1.2 | 47.3 | 7.3 |
| 0 3 −1 | 2.6440 | 33.88 | 2 | 405.4 | 3.1 | 51.1 | 8.4 |
| −1 2 5 | 2.5927 | 34.57 | 2 | 535.9 | 5.2 | 41.1 | 5.2 |
| 2 2 −2 | 2.5789 | 34.76 | 2 | 245.3 | 1.1 | 70.0 | 15.0 |
| 1 3 2 | 2.5528 | 35.13 | 2 | 303.1 | 1.6 | 37.7 | 4.3 |
| −2 2 3 | 2.5290 | 35.47 | 2 | 35.9 | 0.0 | 36.8 | 4.0 |
| 0 3 −2 | 2.5171 | 35.64 | 2 | 454.3 | 3.5 | 59.5 | 10.3 |
| 3 0 0 | 2.5133 | 35.70 | 2 | 513.3 | 4.4 | 57.6 | 9.6 |
| 2 0 −5 | 2.5036 | 35.84 | 2 | 643.8 | 6.9 | 71.3 | 14.7 |
| 2 2 4 | 2.4704 | 36.34 | 2 | 430.7 | 3.0 | 46.8 | 6.2 |
| 1 3 3 | 2.4642 | 36.43 | 2 | 323.1 | 1.7 | 36.9 | 3.8 |
| 3 0 2 | 2.4396 | 36.81 | 2 | 738.5 | 8.6 | 86.0 | 20.3 |
| 2 −2 3 | 2.4372 | 36.85 | 2 | 492.4 | 3.8 | 53.0 | 7.7 |
| 1 2 6 | 2.4010 | 37.43 | 2 | 446.9 | 3.0 | 60.7 | 9.8 |
| 3 −1 0 | 2.3914 | 37.58 | 2 | 382.1 | 2.2 | 42.2 | 4.7 |
| −3 1 1 | 2.3676 | 37.97 | 2 | 339.3 | 1.7 | 39.4 | 4.0 |
| 0 3 −3 | 2.3618 | 38.07 | 2 | 406.3 | 2.4 | 57.7 | 8.6 |
| 1 3 4 | 2.3404 | 38.43 | 2 | 305.6 | 1.3 | 39.2 | 3.9 |
| 1 0 −7 | 2.3262 | 38.68 | 2 | 499.9 | 3.5 | 33.9 | 2.9 |
| 2 2 5 | 2.2978 | 39.17 | 2 | 421.4 | 2.4 | 46.4 | 5.3 |
| 2 0 −6 | 2.2511 | 40.02 | 2 | 569.2 | 4.2 | 89.8 | 19.1 |
| 2 2 −4 | 2.2412 | 40.20 | 2 | 580.7 | 4.4 | 68.0 | 10.8 |
| 3 0 4 | 2.2122 | 40.75 | 2 | 264.8 | 0.9 | 69.6 | 11.1 |
| −2 2 5 | 2.2055 | 40.88 | 2 | 451.0 | 2.5 | 53.2 | 6.4 |
| 1 3 5 | 2.1974 | 41.04 | 2 | 333.8 | 1.4 | 45.5 | 4.7 |
| 0 3 −4 | 2.1961 | 41.07 | 2 | 365.7 | 1.6 | 51.9 | 6.1 |
| −2 3 1 | 2.1920 | 41.15 | 2 | 287.6 | 1.0 | 42.1 | 4.0 |
| 2 −3 0 | 2.1905 | 41.18 | 2 | 247.1 | 0.7 | 40.5 | 3.7 |
| 1 −2 6 | 2.1619 | 41.75 | 2 | 533.9 | 3.4 | 54.6 | 6.5 |
| −2 3 2 | 2.1591 | 41.80 | 2 | 339.3 | 1.4 | 43.6 | 4.2 |
| 3 0 −4 | 2.1381 | 42.23 | 2 | 219.2 | 0.6 | 41.0 | 3.6 |
| 2 2 6 | 2.1244 | 42.52 | 2 | 346.1 | 1.4 | 60.6 | 7.8 |
| −2 3 3 | 2.0964 | 43.12 | 2 | 359.9 | 1.4 | 47.1 | 4.6 |
| −3 2 2 | 2.0765 | 43.55 | 2 | 185.7 | 0.4 | 40.5 | 3.3 |
| 0 4 1 | 2.0551 | 44.03 | 2 | 677.1 | 4.8 | 117.5 | 27.6 |
| 1 3 6 | 2.0485 | 44.18 | 2 | 293.9 | 0.9 | 46.6 | 4.3 |
| 3 2 −2 | 2.0478 | 44.19 | 2 | 580.5 | 3.5 | 53.2 | 5.6 |
| 0 4 0 | 2.0418 | 44.33 | 2 | 383.0 | 1.5 | 53.2 | 5.6 |
| −2 3 4 | 2.0112 | 45.04 | 2 | 356.1 | 1.3 | 51.5 | 5.1 |
| 0 4 −1 | 2.0017 | 45.27 | 2 | 381.5 | 1.4 | 54.5 | 5.7 |
| 2 2 −6 | 1.9089 | 47.60 | 2 | 279.1 | 0.7 | 76.7 | 10.3 |
| 1 3 7 | 1.9030 | 47.75 | 2 | 387.4 | 1.3 | 57.5 | 5.7 |
| −2 2 7 | 1.8851 | 48.24 | 2 | 249.1 | 0.5 | 76.5 | 10.0 |
| 4 0 1 | 1.8819 | 48.33 | 2 | 401.0 | 1.4 | 67.5 | 7.8 |
| 4 0 −1 | 1.8660 | 48.76 | 2 | 572.3 | 2.7 | 88.2 | 13.0 |
| 3 2 −4 | 1.8621 | 48.87 | 2 | 360.2 | 1.1 | 94.2 | 14.8 |
| 2 0 −8 | 1.8478 | 49.28 | 2 | 556.2 | 2.5 | 100.7 | 16.7 |
| −3 2 5 | 1.8332 | 49.69 | 2 | 101.7 | 0.1 | 67.8 | 7.5 |
| 2 4 1 | 1.8203 | 50.07 | 2 | 202.9 | 0.3 | 51.8 | 4.3 |
| 2 2 8 | 1.8080 | 50.44 | 2 | 173.6 | 0.2 | 91.6 | 13.3 |
| −2 3 6 | 1.8061 | 50.49 | 2 | 356.9 | 1.0 | 54.3 | 4.7 |
| 2 −2 7 | 1.7978 | 50.74 | 2 | 335.3 | 0.9 | 112.8 | 20.0 |
| 2 4 −1 | 1.7761 | 51.40 | 2 | 212.7 | 0.3 | 90.3 | 12.5 |
| 1 2 −8 | 1.7682 | 51.65 | 2 | 96.2 | 0.1 | 80.4 | 9.8 |
| 1 3 8 | 1.7660 | 51.72 | 2 | 444.3 | 1.4 | 60.8 | 5.6 |
| −1 2 9 | 1.7551 | 52.07 | 2 | 8.0 | 0.0 | 73.6 | 8.2 |
| −2 4 3 | 1.7442 | 52.42 | 2 | 97.3 | 0.1 | 63.7 | 6.0 |
| 2 4 4 | 1.7438 | 52.43 | 2 | 81.5 | 0.0 | 49.2 | 3.6 |
| 3 0 −7 | 1.7305 | 52.86 | 2 | 267.0 | 0.5 | 56.5 | 4.7 |
| 2 4 −2 | 1.7288 | 52.92 | 2 | 41.6 | 0.0 | 65.2 | 6.2 |
| 2 −4 2 | 1.7198 | 53.22 | 2 | 155.8 | 0.2 | 48.5 | 3.4 |
| 4 2 2 | 1.7166 | 53.32 | 2 | 172.0 | 0.2 | 105.2 | 16.0 |
| 1 0 10 | 1.7044 | 53.74 | 2 | 430.5 | 1.2 | 107.2 | 16.4 |
| −2 3 7 | 1.6995 | 53.90 | 2 | 354.1 | 0.8 | 49.5 | 3.5 |
| −2 4 4 | 1.6981 | 53.95 | 2 | 276.5 | 0.5 | 93.5 | 12.4 |
| −4 2 1 | 1.6949 | 54.06 | 2 | 232.9 | 0.4 | 62.4 | 5.5 |
| 4 −2 1 | 1.6910 | 54.20 | 2 | 144.3 | 0.1 | 101.8 | 14.6 |
| 2 4 5 | 1.6874 | 54.32 | 2 | 361.6 | 0.9 | 86.1 | 10.4 |
| 4 0 5 | 1.6841 | 54.44 | 2 | 365.7 | 0.9 | 81.1 | 9.2 |
| 0 4 −5 | 1.6783 | 54.64 | 2 | 270.1 | 0.5 | 90.5 | 11.4 |
| 3 0 8 | 1.6741 | 54.79 | 2 | 477.1 | 1.5 | 63.4 | 5.6 |
| 0 4 7 | 1.6712 | 54.89 | 2 | 414.9 | 1.1 | 110.5 | 16.8 |
| 2 −4 3 | 1.6668 | 55.05 | 2 | 307.1 | 0.6 | 98.4 | 13.3 |
| 3 −3 4 | 1.6594 | 55.32 | 2 | 366.9 | 0.8 | 50.9 | 3.5 |
| −2 4 5 | 1.6406 | 56.01 | 2 | 347.0 | 0.7 | 61.1 | 5.0 |
| 1 4 −5 | 1.6362 | 56.17 | 2 | 274.0 | 0.5 | 51.4 | 3.5 |
| 4 0 −5 | 1.6294 | 56.42 | 2 | 531.6 | 1.7 | 71.6 | 6.8 |
| −1 4 7 | 1.6181 | 56.85 | 2 | 303.9 | 0.5 | 59.1 | 4.6 |
| 4 0 6 | 1.6079 | 57.25 | 2 | 202.7 | 0.2 | 52.1 | 3.5 |
| 2 0 10 | 1.5992 | 57.59 | 2 | 507.6 | 1.5 | 76.2 | 7.4 |
| 3 4 0 | 1.5973 | 57.66 | 2 | 531.3 | 1.6 | 55.6 | 3.9 |
| −3 4 2 | 1.5646 | 58.99 | 2 | 489.5 | 1.3 | 57.8 | 4.1 |
| 4 2 −4 | 1.5562 | 59.34 | 2 | 254.5 | 0.3 | 78.3 | 7.5 |
| 4 2 6 | 1.5369 | 60.16 | 2 | 696.9 | 2.5 | 90.7 | 9.8 |
| 0 2 −10 | 1.5346 | 60.26 | 2 | 542.2 | 1.5 | 87.6 | 9.2 |
| −4 2 5 | 1.5344 | 60.27 | 2 | 293.3 | 0.4 | 80.5 | 7.7 |
| 3 −4 2 | 1.5305 | 60.44 | 2 | 184.3 | 0.2 | 59.4 | 4.2 |
| 0 2 11 | 1.5298 | 60.47 | 2 | 572.3 | 1.7 | 88.1 | 9.2 |
| 4 0 7 | 1.5292 | 60.49 | 2 | 166.3 | 0.1 | 62.1 | 4.6 |
| 4 −2 5 | 1.5202 | 60.89 | 2 | 423.1 | 0.9 | 61.9 | 4.5 |
| 3 0 −9 | 1.5007 | 61.76 | 2 | 2.4 | 0.0 | 55.7 | 3.6 |
| 3 0 10 | 1.4541 | 63.98 | 2 | 407.6 | 0.8 | 65.1 | 4.6 |
| 2 0 −11 | 1.4343 | 64.97 | 2 | 504.8 | 1.1 | 58.9 | 3.7 |
| 1 0 12 | 1.4294 | 65.22 | 2 | 361.1 | 0.6 | 88.7 | 8.4 |
| 1 0 −12 | 1.4088 | 66.29 | 2 | 269.5 | 0.3 | 92.0 | 8.8 |
| 5 0 −4 | 1.4072 | 66.38 | 2 | 188.8 | 0.1 | 63.1 | 4.1 |
| 4 2 8 | 1.4067 | 66.40 | 2 | 424.9 | 0.8 | 102.0 | 10.8 |
| 4 4 2 | 1.4021 | 66.65 | 2 | 386.2 | 0.6 | 71.8 | 5.3 |
| 4 4 0 | 1.3962 | 66.97 | 2 | 472.7 | 0.9 | 82.4 | 7.0 |
| 4 −4 0 | 1.3741 | 68.19 | 2 | 400.5 | 0.6 | 70.4 | 5.0 |
| −4 4 2 | 1.3672 | 68.58 | 2 | 432.6 | 0.7 | 74.8 | 5.5 |
| 5 0 −5 | 1.3634 | 68.80 | 2 | 256.7 | 0.3 | 61.5 | 3.7 |
| 1 6 2 | 1.3520 | 69.46 | 2 | 336.6 | 0.4 | 67.8 | 4.5 |
| 0 6 −1 | 1.3452 | 69.87 | 2 | 65.9 | 0.0 | 80.5 | 6.3 |

### Limits

As a test, six supercells were drawn from the harmonic phonons' own distribution of displacements, with zero-point motion. This is the rms force that the harmonic constants miss in them, as a share of the whole, at the first of 100, 300 and 600 K where it passes 40%. The test's supercell is smaller than the phonons', and has harmonic constants of its own. A large share need not shift an element's mean frequency much.

| T (K) | All atoms of S5 | Br | Sm | Au |
| --- | --- | --- | --- | --- |
| 600 | 40% | 37% | 43% | 40% |

Texture, absorption, anomalous scattering and diffuse scattering are left out. The neutron pattern is the nuclei's alone, with no magnetic lines. Neutrons are strongly absorbed by natural Sm, and that absorption is left out. For Sm in S5 43% of the rms force isn't harmonic at 600 K, so that element's motion is rough from there. No separate long-range electric term is added to the phonons, so the splitting of longitudinal from transverse optical modes is missing at Γ and rough near it.

DFT did not finish relaxing S5, so its peaks' angles, and their shifts in the learned potential's cell, are for a cell that isn't at DFT's minimum.

## Local structure and the atoms' vibrations of polymorph S5

The phonons here are calculated in the learned interatomic potential that was used for the structure search.

Total scattering and X-ray absorption fine structure see distances between atoms, blurred by vibration. Neighbours tend to move together, so the blur is less than their separate motions would give. For two atoms joined by the unit vector d, the mean square relative displacement is σ² = d·U₁·d + d·U₂·d − 2⟨(d·u₁)(d·u₂)⟩, where U is an atom's own mean square displacement and the last term is summed over all the phonons with their phases.

### Polymorph S5

The phonons are the learned potential's, from a supercell of 1620 atoms and a mesh of 10×10×4 wave vectors. Distances are those of its static structure, with no thermal expansion.

#### Near contacts

Each row is a set of contacts that symmetry makes equal, in the first shell of its two elements. Two elements are listed if their shortest distance is within 1.25 times the larger of their nearest-neighbour distances. A shell ends at the widest gap in their distances that begins within 1.35 times the shortest. σ² is in Å². The last column is the share of the two atoms' separate motion at 300 K that their moving together removes.

| Pair | Length (Å) | In the primitive cell | σ² at 20 K | σ² at 100 K | σ² at 200 K | σ² at 300 K | σ² at 450 K | σ² at 600 K | Correlation |
| --- | --- | --- | --- | --- | --- | --- | --- | --- | --- |
| Sm–Br | 2.875 | 2 | 0.0022 | 0.0030 | 0.0049 | 0.0070 | 0.0103 | 0.0136 | 77% |
| Sm–Br | 2.876 | 2 | 0.0022 | 0.0029 | 0.0047 | 0.0068 | 0.0100 | 0.0132 | 78% |
| Sm–Br | 2.905 | 2 | 0.0024 | 0.0033 | 0.0055 | 0.0079 | 0.0116 | 0.0154 | 74% |
| Sm–Br | 2.905 | 2 | 0.0024 | 0.0033 | 0.0056 | 0.0080 | 0.0119 | 0.0157 | 74% |
| Sm–Br | 2.908 | 2 | 0.0024 | 0.0033 | 0.0056 | 0.0080 | 0.0118 | 0.0157 | 74% |
| Sm–Br | 2.911 | 2 | 0.0023 | 0.0031 | 0.0052 | 0.0075 | 0.0110 | 0.0145 | 73% |
| Sm–Br | 2.917 | 2 | 0.0023 | 0.0031 | 0.0051 | 0.0073 | 0.0108 | 0.0143 | 74% |
| Sm–Br | 2.917 | 2 | 0.0024 | 0.0034 | 0.0057 | 0.0083 | 0.0122 | 0.0162 | 73% |
| Sm–Br | 2.944 | 2 | 0.0024 | 0.0034 | 0.0058 | 0.0083 | 0.0123 | 0.0163 | 71% |
| Sm–Br | 2.951 | 2 | 0.0024 | 0.0034 | 0.0058 | 0.0084 | 0.0124 | 0.0165 | 71% |
| Sm–Br | 2.955 | 2 | 0.0024 | 0.0034 | 0.0057 | 0.0083 | 0.0122 | 0.0161 | 72% |
| Sm–Br | 2.960 | 2 | 0.0025 | 0.0037 | 0.0062 | 0.0091 | 0.0134 | 0.0177 | 70% |
| Sm–Br | 2.964 | 2 | 0.0026 | 0.0039 | 0.0067 | 0.0097 | 0.0143 | 0.0190 | 73% |
| Sm–Br | 2.964 | 2 | 0.0025 | 0.0036 | 0.0060 | 0.0087 | 0.0129 | 0.0171 | 71% |
| Sm–Br | 2.966 | 2 | 0.0025 | 0.0035 | 0.0059 | 0.0085 | 0.0126 | 0.0167 | 70% |
| Sm–Br | 2.969 | 2 | 0.0023 | 0.0033 | 0.0055 | 0.0080 | 0.0118 | 0.0156 | 63% |
| Sm–Br | 2.978 | 2 | 0.0026 | 0.0039 | 0.0066 | 0.0096 | 0.0142 | 0.0189 | 69% |
| Sm–Br | 2.982 | 2 | 0.0025 | 0.0038 | 0.0065 | 0.0094 | 0.0139 | 0.0185 | 63% |
| Sm–Br | 2.984 | 2 | 0.0025 | 0.0038 | 0.0065 | 0.0094 | 0.0139 | 0.0185 | 64% |
| Sm–Br | 2.987 | 2 | 0.0026 | 0.0040 | 0.0068 | 0.0099 | 0.0147 | 0.0195 | 65% |
| Sm–Br | 2.992 | 2 | 0.0026 | 0.0039 | 0.0067 | 0.0097 | 0.0143 | 0.0190 | 68% |
| Sm–Br | 2.997 | 2 | 0.0026 | 0.0040 | 0.0070 | 0.0102 | 0.0150 | 0.0199 | 62% |
| Sm–Br | 3.004 | 2 | 0.0026 | 0.0039 | 0.0066 | 0.0096 | 0.0142 | 0.0188 | 68% |
| Sm–Br | 3.121 | 2 | 0.0033 | 0.0063 | 0.0115 | 0.0170 | 0.0252 | 0.0335 | 54% |
| Sm–Br | 3.129 | 2 | 0.0033 | 0.0063 | 0.0115 | 0.0169 | 0.0252 | 0.0335 | 54% |
| Sm–Br | 3.133 | 2 | 0.0033 | 0.0059 | 0.0108 | 0.0158 | 0.0235 | 0.0313 | 41% |
| Sm–Br | 3.164 | 2 | 0.0036 | 0.0072 | 0.0133 | 0.0196 | 0.0293 | 0.0389 | 34% |
| Sm–Br | 3.229 | 2 | 0.0042 | 0.0089 | 0.0168 | 0.0248 | 0.0370 | 0.0493 | 24% |
| Au–Br | 2.539 | 2 | 0.0017 | 0.0022 | 0.0034 | 0.0048 | 0.0070 | 0.0092 | 81% |
| Au–Br | 2.716 | 2 | 0.0026 | 0.0042 | 0.0073 | 0.0107 | 0.0158 | 0.0210 | 63% |
| Sm–Au | 3.059 | 2 | 0.0020 | 0.0036 | 0.0066 | 0.0097 | 0.0144 | 0.0191 | 62% |
| Sm–Au | 3.084 | 2 | 0.0021 | 0.0039 | 0.0072 | 0.0106 | 0.0158 | 0.0211 | 60% |
| Sm–Au | 3.103 | 2 | 0.0023 | 0.0046 | 0.0086 | 0.0127 | 0.0190 | 0.0252 | 60% |
| Sm–Au | 3.149 | 2 | 0.0025 | 0.0057 | 0.0107 | 0.0159 | 0.0236 | 0.0315 | 48% |
| Sm–Au | 3.260 | 2 | 0.0028 | 0.0065 | 0.0123 | 0.0183 | 0.0273 | 0.0364 | 38% |
| Sm–Au | 3.280 | 2 | 0.0025 | 0.0055 | 0.0103 | 0.0153 | 0.0229 | 0.0304 | 45% |
| Sm–Au | 3.367 | 2 | 0.0039 | 0.0113 | 0.0220 | 0.0328 | 0.0491 | 0.0654 | 13% |
| Au–Au | 2.551 | 1 | 0.0010 | 0.0012 | 0.0019 | 0.0028 | 0.0040 | 0.0053 | 89% |
| Au–Au | 2.644 | 2 | 0.0012 | 0.0016 | 0.0027 | 0.0039 | 0.0057 | 0.0075 | 83% |
| Au–Au | 2.709 | 2 | 0.0014 | 0.0021 | 0.0037 | 0.0054 | 0.0079 | 0.0105 | 76% |
| Au–Au | 2.788 | 2 | 0.0017 | 0.0030 | 0.0055 | 0.0081 | 0.0120 | 0.0160 | 72% |
| Au–Au | 2.811 | 2 | 0.0018 | 0.0033 | 0.0061 | 0.0090 | 0.0134 | 0.0178 | 66% |
| Au–Au | 2.838 | 2 | 0.0019 | 0.0037 | 0.0067 | 0.0100 | 0.0148 | 0.0197 | 71% |

Where a shell is narrow, a measurement sees its thermal σ² and the static variance of its lengths added together. By kind, and split at any gap of over 0.2 Å, these are:

| Pair | Contacts in the primitive cell | Mean length (Å) | Static variance (Å²) | Thermal σ² at 20 K (Å²) | At 300 K | Range of lengths (Å) | Range of σ² at 300 K |
| --- | --- | --- | --- | --- | --- | --- | --- |
| Sm–Br | 56 | 2.985 | 0.0077 | 0.0026 | 0.0104 | 2.875 to 3.229 | 0.0068 to 0.0248 |
| Au–Br | 4 | 2.628 | 0.0078 | 0.0021 | 0.0077 | 2.539 to 2.716 | 0.0048 to 0.0107 |
| Sm–Au | 14 | 3.186 | 0.0117 | 0.0026 | 0.0165 | 3.059 to 3.367 | 0.0097 to 0.0328 |
| Au–Au | 11 | 2.739 | 0.0082 | 0.0015 | 0.0068 | 2.551 to 2.838 | 0.0028 to 0.0100 |

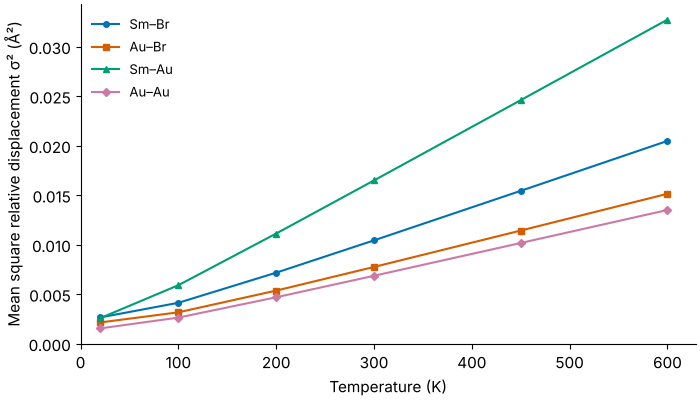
The mean σ² of each kind of near contact in S5. A stiff bond has a small value that rises slowly.

#### Pair distribution

Every pair within 13.5 Å adds a Gaussian of variance σ² at its distance. With ρᵢⱼ(r) the pairs of two elements per Å and per atom, each counted from both of its atoms, ρ the atoms per Å³ and w an element's weight, G(r) = Σ wᵢ·wⱼ·ρᵢⱼ(r)/(⟨w⟩²·r) − 4πr·ρ. Here ρ = 1/28.460. For X-rays w is taken as the atomic number, and for neutrons it is the natural element's scattering length in pymatgen's table. At 300 K, in 1/Å²:

| r (Å) | X-rays | neutrons |
| --- | --- | --- |
| 1.20 | −0.53 | −0.53 |
| 1.30 | −0.57 | −0.57 |
| 1.40 | −0.62 | −0.62 |
| 1.50 | −0.66 | −0.66 |
| 1.60 | −0.71 | −0.71 |
| 1.70 | −0.75 | −0.75 |
| 1.80 | −0.79 | −0.79 |
| 1.90 | −0.84 | −0.84 |
| 2.00 | −0.88 | −0.88 |
| 2.10 | −0.93 | −0.93 |
| 2.20 | −0.97 | −0.97 |
| 2.30 | −1.01 | −1.01 |
| 2.40 | −1.01 | −0.99 |
| 2.50 | −0.47 | −0.47 |
| 2.60 | 0.34 | 0.10 |
| 2.70 | 0.94 | 0.37 |
| 2.80 | 1.74 | 0.33 |
| 2.90 | 3.03 | 0.12 |
| 3.00 | 2.96 | −0.20 |
| 3.10 | 1.74 | −0.45 |
| 3.20 | 0.73 | −0.50 |
| 3.30 | 0.17 | −0.15 |
| 3.40 | −0.04 | 0.71 |
| 3.50 | −0.05 | 1.63 |
| 3.60 | −0.05 | 2.04 |
| 3.70 | −0.12 | 1.85 |
| 3.80 | −0.20 | 1.40 |
| 3.90 | −0.19 | 0.95 |
| 4.00 | 0.12 | 0.76 |
| 4.10 | 0.48 | 0.74 |
| 4.20 | 0.10 | 0.44 |
| 4.30 | −0.68 | −0.16 |
| 4.40 | −1.17 | −0.75 |
| 4.50 | −1.34 | −1.13 |
| 4.60 | −1.32 | −1.33 |
| 4.70 | −1.09 | −1.39 |
| 4.80 | −0.49 | −1.20 |
| 4.90 | 0.39 | −0.75 |
| 5.00 | 1.00 | −0.35 |
| 5.10 | 0.90 | −0.21 |
| 5.20 | 0.41 | −0.18 |
| 5.30 | 0.07 | 0.18 |
| 5.40 | −0.17 | 0.71 |
| 5.50 | −0.23 | 1.26 |
| 5.60 | −0.11 | 1.45 |
| 5.70 | −0.07 | 0.92 |
| 5.80 | −0.14 | 0.06 |
| 5.90 | −0.21 | −0.57 |
| 6.00 | −0.25 | −0.83 |
| 6.10 | −0.19 | −0.86 |
| 6.20 | −0.03 | −0.79 |
| 6.30 | 0.31 | −0.62 |
| 6.40 | 0.75 | −0.31 |
| 6.50 | 0.99 | 0.06 |
| 6.60 | 0.81 | 0.38 |
| 6.70 | 0.43 | 0.59 |
| 6.80 | 0.14 | 0.65 |
| 6.90 | −0.06 | 0.54 |
| 7.00 | −0.30 | 0.25 |
| 7.10 | −0.64 | −0.09 |
| 7.20 | −0.90 | −0.31 |
| 7.30 | −0.78 | −0.18 |
| 7.40 | −0.21 | 0.26 |
| 7.50 | 0.40 | 0.52 |
| 7.60 | 0.58 | 0.29 |
| 7.70 | 0.41 | −0.16 |
| 7.80 | 0.09 | −0.42 |
| 7.90 | −0.31 | −0.47 |
| 8.00 | −0.62 | −0.44 |

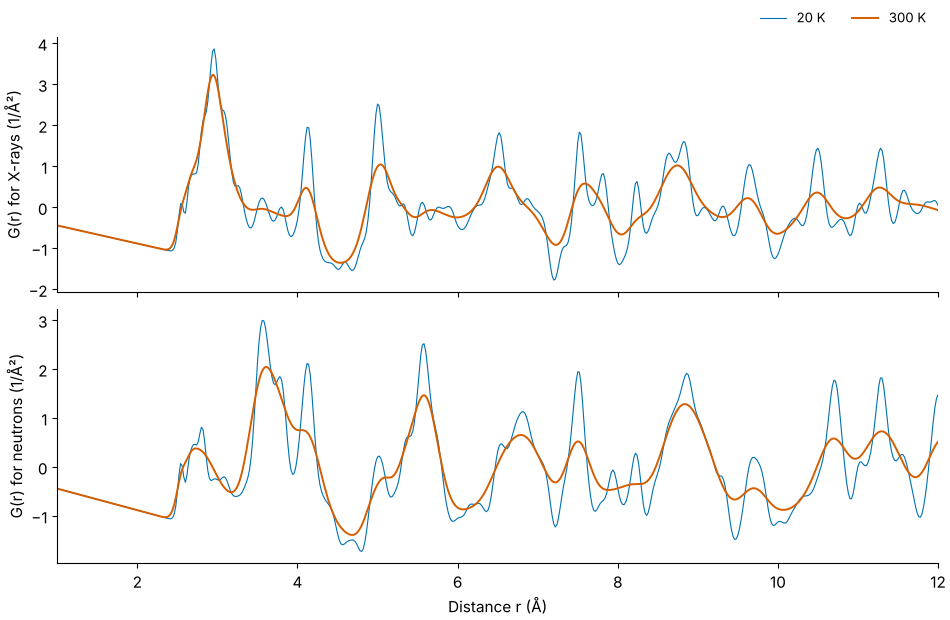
The reduced pair distribution function of S5 at 20 and 300 K, weighted for X-rays and for neutrons. The peaks' widths come from harmonic vibration alone, with no instrument's blur.

#### Kinetic energies and isotopes

An atom's kinetic energy K is half of its share of every mode's energy, and its mean force constant is its mass times its mean square angular frequency. K exceeds the classical 3kT/2 by an amount that, when hot, goes as the force constant over the mass, so among one element's sites the stiffest draws the heavy isotopes most. Modes too soft to count elsewhere are given their classical energy here. For a nominal isotope one unit heavier than the element's mean mass m, whether or not it has one, ln β = (K/kT − 3/2)/(m + 1), to first order in the mass. For the first site below at 300 K that is (39.812/25.852 − 1.5)/(79.90 + 1) = 0.49×10⁻³. Between two phases at equilibrium the difference of their 1000 ln β is the vibrational part of the fractionation, per thousand. In the heaviest elements the nucleus's size matters more.

| Element | Atoms | Nearest neighbour (Å) | K at 20 K (meV) | K at 300 K | K at 600 K | Force constant (N/m) | 1000 ln β at 300 K | At 600 K |
| --- | --- | --- | --- | --- | --- | --- | --- | --- |
| Br | 2 | 2.982 | 10.489 | 39.812 | 78.075 | 66 | 0.49 | 0.12 |
| Br | 2 | 2.984 | 10.512 | 39.815 | 78.077 | 66 | 0.50 | 0.12 |
| Br | 2 | 2.716 | 10.280 | 39.765 | 78.052 | 63 | 0.47 | 0.12 |
| Br | 2 | 2.911 | 10.315 | 39.776 | 78.057 | 64 | 0.48 | 0.12 |
| Br | 2 | 2.917 | 10.806 | 39.856 | 78.098 | 69 | 0.52 | 0.13 |
| Br | 2 | 2.539 | 11.133 | 39.967 | 78.154 | 76 | 0.57 | 0.14 |
| Br | 2 | 2.875 | 10.070 | 39.755 | 78.047 | 62 | 0.47 | 0.12 |
| Br | 2 | 2.905 | 9.671 | 39.695 | 78.017 | 58 | 0.44 | 0.11 |
| Br | 2 | 2.955 | 11.269 | 39.946 | 78.143 | 75 | 0.56 | 0.14 |
| Br | 2 | 2.905 | 9.680 | 39.698 | 78.018 | 59 | 0.44 | 0.11 |
| Br | 2 | 2.944 | 10.752 | 39.844 | 78.092 | 68 | 0.51 | 0.13 |
| Sm | 2 | 2.905 | 9.568 | 39.712 | 78.026 | 112 | 0.24 | 0.06 |
| Sm | 2 | 2.908 | 9.718 | 39.731 | 78.036 | 115 | 0.24 | 0.06 |
| Sm | 2 | 2.875 | 9.130 | 39.630 | 77.984 | 102 | 0.22 | 0.05 |
| Sm | 2 | 2.876 | 10.242 | 39.817 | 78.079 | 125 | 0.27 | 0.07 |
| Au | 2 | 2.644 | 8.323 | 39.501 | 77.919 | 114 | 0.14 | 0.04 |
| Au | 2 | 2.644 | 7.593 | 39.380 | 77.859 | 95 | 0.12 | 0.03 |
| Au | 2 | 2.539 | 8.811 | 39.654 | 77.998 | 138 | 0.17 | 0.04 |

### Limits

As a test, six supercells were drawn from the harmonic phonons' own distribution of displacements, with zero-point motion. This is the rms force that the harmonic constants miss in them, as a share of the whole, at the first of 100, 300 and 600 K where it passes 40%. The test's supercell is smaller than the phonons', and has harmonic constants of its own. A large share need not shift an element's mean frequency much.

| T (K) | All atoms of S5 | Br | Sm | Au |
| --- | --- | --- | --- | --- |
| 600 | 40% | 37% | 43% | 40% |

The motion is harmonic, so the peaks are symmetric. These values have no error bar of their own. The potential has no spins, so magnetic order, its heat capacity and its coupling to the lattice are left out. For Sm in S5 43% of the rms force isn't harmonic at 600 K, so that element's motion is rough from there. No separate long-range electric term is added to the phonons, so the splitting of longitudinal from transverse optical modes is missing at Γ and rough near it. Neutrons are strongly absorbed by natural Sm, and that absorption is left out.

## Fermi surface and conduction of Sm4Au3Br11 (S5)

The bands are VASP's, in r²SCAN, with a Hubbard U where the polymorph has one.

The values are those of state S5, which stands for the polymorph.

The cell, in Å, is the one relaxed in r²SCAN+rVV10, with 36 atoms. Tensors are in its Cartesian frame.

```
    7.5157     0.0000     0.0000
    0.0599     8.2074     0.0000
    0.6229     1.9076    17.1738
```

The density was found in r²SCAN, in VASP, with plane waves to 500 eV on a 4×4×2 mesh. The density didn't settle in a first try, of 55 steps. The energy was then minimised directly in 245 steps, and the iterations shown are a restart from those orbitals. 8 atoms start with a moment (parallel, as in the lowest of the calculated orders that fit this cell), and on the density's mesh the cell ends with 43.00 μB. The moments are kept fully ordered at every temperature. The levels were then calculated on a 10×8×4 mesh, at 164 distinct points, and BoltzTraP2's Fourier series carried them to a 75×63×33 one. These are the levels of the 8 bands that come nearest to the Fermi level, in eV from VASP's value of it, at the 120 points where one is nearest.

| k | Band 217↑ | Band 218↑ | Band 219↑ | Band 220↑ | Band 221↑ | Band 222↑ | Band 177↓ | Band 178↓ |
| --- | --- | --- | --- | --- | --- | --- | --- | --- |
| (0.1, 0.25, 0) | −0.292 | −0.038 | 0.000 | 0.009 | 0.016 | 0.026 | −0.232 | 0.369 |
| (−0.1, 0.25, 0) | −0.252 | −0.044 | 0.000 | 0.007 | 0.010 | 0.030 | −0.199 | 0.394 |
| (0.1, 0.375, 0) | −0.312 | −0.192 | −0.007 | 0.000 | 0.007 | 0.019 | −0.228 | −0.059 |
| (0.3, 0.5, 0) | −0.291 | −0.013 | −0.007 | 0.000 | 0.006 | 0.020 | −0.214 | 0.801 |
| (0, 0.25, 0.25) | −0.522 | −0.044 | 0.000 | 0.005 | 0.014 | 0.025 | −0.492 | 0.369 |
| (−0.1, 0.25, 0.25) | −0.254 | −0.044 | 0.000 | 0.005 | 0.013 | 0.031 | −0.200 | 0.393 |
| (0.2, 0.375, 0.25) | −0.213 | −0.029 | −0.008 | 0.000 | 0.009 | 0.025 | −0.056 | 0.260 |
| (0.4, 0.5, 0.25) | −0.290 | −0.012 | −0.004 | 0.000 | 0.009 | 0.019 | −0.220 | 1.193 |
| (−0.3, 0.5, 0.25) | −0.293 | −0.012 | −0.008 | 0.000 | 0.007 | 0.020 | −0.215 | 0.803 |
| (−0.2, −0.375, 0.25) | −0.213 | −0.029 | −0.009 | 0.000 | 0.010 | 0.025 | −0.056 | 0.260 |
| (0, −0.25, 0.25) | −0.516 | −0.045 | 0.000 | 0.008 | 0.010 | 0.027 | −0.490 | 0.371 |
| (0.2, −0.25, 0.25) | −0.045 | −0.015 | 0.000 | 0.009 | 0.021 | 0.032 | 0.269 | 0.478 |
| (−0.1, −0.25, 0.25) | −0.291 | −0.039 | 0.000 | 0.008 | 0.018 | 0.027 | −0.231 | 0.370 |
| (−0.1, −0.125, 0.25) | −0.254 | 0.000 | 0.015 | 0.017 | 0.031 | 0.034 | −0.209 | 0.856 |
| (0, 0.125, 0.5) | −0.545 | 0.000 | 0.010 | 0.020 | 0.030 | 0.034 | −0.528 | 0.853 |
| (0.1, 0.125, 0.5) | −0.254 | 0.000 | 0.011 | 0.023 | 0.031 | 0.035 | −0.207 | 0.856 |
| (0, 0.25, 0.5) | −0.518 | −0.045 | 0.000 | 0.006 | 0.013 | 0.027 | −0.490 | 0.371 |
| (0.1, 0.25, 0.5) | −0.291 | −0.039 | 0.000 | 0.009 | 0.018 | 0.027 | −0.229 | 0.370 |
| (−0.2, 0.25, 0.5) | −0.045 | −0.015 | 0.000 | 0.010 | 0.020 | 0.033 | 0.268 | 0.478 |
| (0.3, 0.375, 0.5) | −0.198 | −0.009 | −0.007 | 0.000 | 0.010 | 0.027 | −0.046 | 0.801 |
| (0.4, 0.5, 0.5) | −0.291 | −0.012 | −0.004 | 0.000 | 0.009 | 0.020 | −0.221 | 1.194 |
| (0.5, 0.5, 0.5) | −0.290 | −0.012 | −0.003 | 0.000 | 0.010 | 0.019 | −0.223 | 1.255 |
| (0, 0.25, 0) | −0.519 | −0.044 | 0.001 | 0.005 | 0.011 | 0.025 | −0.491 | 0.369 |
| (0.5, 0.25, 0) | −0.034 | −0.006 | −0.001 | 0.012 | 0.023 | 0.032 | 0.448 | 1.639 |
| (−0.2, 0.25, 0) | −0.045 | −0.015 | −0.001 | 0.011 | 0.019 | 0.031 | 0.269 | 0.476 |
| (0, 0.375, 0) | −0.492 | −0.210 | −0.006 | −0.001 | 0.005 | 0.017 | −0.454 | −0.053 |
| (−0.1, 0.375, 0) | −0.274 | −0.206 | −0.006 | 0.001 | 0.005 | 0.023 | −0.220 | −0.026 |
| (0.2, 0.5, 0) | −0.295 | −0.032 | −0.010 | −0.001 | 0.005 | 0.021 | −0.209 | 0.262 |
| (0.4, 0.5, 0) | −0.290 | −0.013 | −0.005 | 0.001 | 0.008 | 0.018 | −0.220 | 1.194 |
| (0.5, 0.5, 0) | −0.289 | −0.013 | −0.004 | 0.001 | 0.009 | 0.017 | −0.223 | 1.255 |
| (0, 0.125, 0.25) | −0.549 | 0.001 | 0.008 | 0.023 | 0.025 | 0.034 | −0.529 | 0.852 |
| (0.1, 0.125, 0.25) | −0.253 | 0.001 | 0.008 | 0.026 | 0.029 | 0.034 | −0.207 | 0.856 |
| (0.1, 0.25, 0.25) | −0.291 | −0.039 | −0.001 | 0.010 | 0.017 | 0.025 | −0.230 | 0.369 |
| (0.5, 0.25, 0.25) | −0.034 | −0.005 | −0.001 | 0.013 | 0.023 | 0.033 | 0.448 | 1.639 |
| (−0.2, 0.25, 0.25) | −0.045 | −0.015 | −0.001 | 0.012 | 0.018 | 0.032 | 0.268 | 0.476 |
| (0.3, 0.5, 0.25) | −0.291 | −0.012 | −0.007 | −0.001 | 0.007 | 0.021 | −0.213 | 0.802 |
| (0.5, 0.5, 0.25) | −0.290 | −0.013 | −0.004 | 0.001 | 0.010 | 0.018 | −0.223 | 1.255 |
| (−0.4, 0.5, 0.25) | −0.290 | −0.012 | −0.005 | 0.001 | 0.008 | 0.019 | −0.221 | 1.194 |
| (0.1, −0.375, 0.25) | −0.275 | −0.205 | −0.006 | −0.001 | 0.007 | 0.023 | −0.221 | −0.023 |
| (0.2, −0.375, 0.25) | −0.198 | −0.027 | −0.007 | 0.001 | 0.010 | 0.024 | −0.042 | 0.302 |
| (−0.3, −0.375, 0.25) | −0.198 | −0.010 | −0.008 | 0.001 | 0.010 | 0.026 | −0.047 | 0.800 |
| (−0.1, −0.375, 0.25) | −0.311 | −0.192 | −0.007 | −0.001 | 0.009 | 0.019 | −0.226 | −0.058 |
| (0.1, −0.25, 0.25) | −0.252 | −0.045 | 0.001 | 0.007 | 0.012 | 0.031 | −0.199 | 0.396 |
| (0.4, −0.25, 0.25) | −0.036 | −0.004 | −0.001 | 0.012 | 0.024 | 0.034 | 0.444 | 1.502 |
| (0.5, −0.25, 0.25) | −0.034 | −0.004 | −0.001 | 0.012 | 0.023 | 0.035 | 0.448 | 1.639 |
| (−0.2, −0.25, 0.25) | −0.053 | −0.021 | −0.001 | 0.009 | 0.021 | 0.032 | 0.290 | 0.393 |
| (0, −0.125, 0.25) | −0.545 | 0.001 | 0.014 | 0.015 | 0.029 | 0.033 | −0.528 | 0.853 |
| (0.2, 0.25, 0.5) | −0.053 | −0.021 | −0.001 | 0.010 | 0.021 | 0.033 | 0.291 | 0.394 |
| (0.5, 0.25, 0.5) | −0.034 | −0.004 | −0.001 | 0.013 | 0.022 | 0.035 | 0.448 | 1.639 |
| (−0.4, 0.25, 0.5) | −0.036 | −0.004 | −0.001 | 0.013 | 0.023 | 0.034 | 0.444 | 1.502 |
| (−0.1, 0.25, 0.5) | −0.253 | −0.044 | 0.001 | 0.005 | 0.014 | 0.032 | −0.200 | 0.395 |
| (0.2, 0.375, 0.5) | −0.213 | −0.029 | −0.008 | −0.001 | 0.011 | 0.025 | −0.056 | 0.261 |
| (−0.2, 0.375, 0.5) | −0.200 | −0.027 | −0.007 | 0.001 | 0.010 | 0.025 | −0.044 | 0.303 |
| (0.3, 0.5, 0.5) | −0.293 | −0.011 | −0.008 | −0.001 | 0.007 | 0.021 | −0.214 | 0.803 |
| (0, 0.125, 0) | −0.549 | 0.002 | 0.009 | 0.019 | 0.026 | 0.033 | −0.529 | 0.852 |
| (0.1, 0.125, 0) | −0.254 | 0.002 | 0.010 | 0.021 | 0.030 | 0.033 | −0.208 | 0.856 |
| (0.2, 0.25, 0) | −0.053 | −0.021 | −0.002 | 0.011 | 0.020 | 0.031 | 0.290 | 0.392 |
| (0.4, 0.25, 0) | −0.034 | −0.006 | −0.002 | 0.012 | 0.022 | 0.032 | 0.436 | 1.378 |
| (−0.4, 0.25, 0) | −0.036 | −0.005 | −0.002 | 0.012 | 0.024 | 0.032 | 0.444 | 1.502 |
| (0.2, 0.375, 0) | −0.212 | −0.029 | −0.009 | 0.002 | 0.008 | 0.024 | −0.057 | 0.259 |
| (0.2, 0.25, 0.25) | −0.053 | −0.021 | −0.002 | 0.012 | 0.019 | 0.032 | 0.291 | 0.393 |
| (−0.4, 0.25, 0.25) | −0.036 | −0.004 | −0.002 | 0.013 | 0.023 | 0.032 | 0.444 | 1.502 |
| (0.1, 0.375, 0.25) | −0.312 | −0.193 | −0.006 | −0.002 | 0.008 | 0.019 | −0.227 | −0.060 |
| (0.3, 0.375, 0.25) | −0.198 | −0.010 | −0.007 | 0.002 | 0.008 | 0.026 | −0.046 | 0.800 |
| (−0.2, 0.375, 0.25) | −0.200 | −0.027 | −0.008 | 0.002 | 0.009 | 0.024 | −0.045 | 0.302 |
| (−0.1, 0.375, 0.25) | −0.274 | −0.208 | −0.006 | −0.002 | 0.007 | 0.023 | −0.221 | −0.027 |
| (−0.2, 0.5, 0.25) | −0.297 | −0.032 | −0.010 | −0.002 | 0.006 | 0.021 | −0.211 | 0.263 |
| (0, −0.375, 0.25) | −0.491 | −0.210 | −0.005 | −0.002 | 0.006 | 0.018 | −0.453 | −0.051 |
| (−0.4, −0.375, 0.25) | −0.187 | −0.010 | −0.004 | 0.002 | 0.010 | 0.026 | −0.037 | 1.221 |
| (0.3, −0.25, 0.25) | −0.040 | −0.004 | −0.002 | 0.011 | 0.023 | 0.033 | 0.418 | 0.951 |
| (0.3, 0.25, 0.5) | −0.038 | −0.008 | −0.002 | 0.011 | 0.020 | 0.035 | 0.412 | 0.876 |
| (−0.3, 0.25, 0.5) | −0.040 | −0.004 | −0.002 | 0.012 | 0.023 | 0.033 | 0.418 | 0.950 |
| (0.1, 0.375, 0.5) | −0.310 | −0.193 | −0.006 | −0.002 | 0.010 | 0.020 | −0.225 | −0.059 |
| (0.4, 0.375, 0.5) | −0.187 | −0.010 | −0.004 | 0.002 | 0.010 | 0.027 | −0.036 | 1.221 |
| (−0.1, 0.375, 0.5) | −0.275 | −0.207 | −0.005 | −0.002 | 0.008 | 0.023 | −0.222 | −0.024 |
| (0.4, 0.125, 0) | −0.008 | 0.003 | 0.013 | 0.023 | 0.028 | 0.041 | 0.942 | 1.553 |
| (0.5, 0.125, 0) | −0.007 | 0.003 | 0.012 | 0.023 | 0.028 | 0.040 | 0.953 | 1.887 |
| (0.3, 0.25, 0) | −0.037 | −0.009 | −0.003 | 0.011 | 0.021 | 0.032 | 0.411 | 0.874 |
| (−0.3, 0.25, 0) | −0.040 | −0.004 | −0.003 | 0.011 | 0.023 | 0.031 | 0.417 | 0.950 |
| (0.3, 0.375, 0) | −0.197 | −0.011 | −0.007 | 0.003 | 0.008 | 0.025 | −0.047 | 0.799 |
| (0.5, 0.375, 0) | −0.182 | −0.011 | −0.003 | 0.004 | 0.011 | 0.024 | −0.028 | 1.364 |
| (−0.3, 0.375, 0) | −0.189 | −0.010 | −0.007 | 0.003 | 0.012 | 0.023 | −0.026 | 0.861 |
| (−0.2, 0.375, 0) | −0.198 | −0.027 | −0.008 | 0.003 | 0.008 | 0.024 | −0.043 | 0.301 |
| (0.1, 0.5, 0) | −0.310 | −0.271 | −0.009 | −0.003 | 0.005 | 0.017 | −0.229 | −0.189 |
| (0.3, 0.25, 0.25) | −0.037 | −0.009 | −0.003 | 0.013 | 0.019 | 0.033 | 0.412 | 0.875 |
| (0.4, 0.25, 0.25) | −0.034 | −0.005 | −0.003 | 0.013 | 0.021 | 0.033 | 0.436 | 1.379 |
| (−0.3, 0.25, 0.25) | −0.040 | −0.004 | −0.003 | 0.012 | 0.022 | 0.031 | 0.417 | 0.950 |
| (0, 0.375, 0.25) | −0.494 | −0.212 | −0.005 | −0.003 | 0.007 | 0.017 | −0.455 | −0.055 |
| (0.5, 0.375, 0.25) | −0.183 | −0.011 | −0.003 | 0.004 | 0.011 | 0.024 | −0.028 | 1.364 |
| (0.2, 0.5, 0.25) | −0.295 | −0.032 | −0.010 | −0.003 | 0.006 | 0.021 | −0.208 | 0.262 |
| (0.3, −0.375, 0.25) | −0.189 | −0.010 | −0.006 | 0.003 | 0.013 | 0.024 | −0.025 | 0.861 |
| (0.4, −0.375, 0.25) | −0.183 | −0.010 | −0.004 | 0.003 | 0.014 | 0.024 | −0.022 | 1.331 |
| (0.5, −0.375, 0.25) | −0.182 | −0.010 | −0.003 | 0.003 | 0.012 | 0.025 | −0.028 | 1.363 |
| (−0.4, −0.25, 0.25) | −0.034 | −0.004 | −0.003 | 0.011 | 0.021 | 0.035 | 0.435 | 1.378 |
| (−0.3, −0.25, 0.25) | −0.037 | −0.008 | −0.003 | 0.010 | 0.021 | 0.034 | 0.411 | 0.874 |
| (−0.2, −0.125, 0.25) | −0.020 | 0.003 | 0.015 | 0.023 | 0.031 | 0.039 | 0.359 | 0.880 |
| (0.4, 0.25, 0.5) | −0.034 | −0.004 | −0.003 | 0.012 | 0.021 | 0.036 | 0.436 | 1.379 |
| (0, 0.375, 0.5) | −0.492 | −0.212 | −0.005 | −0.003 | 0.008 | 0.018 | −0.454 | −0.053 |
| (0.5, 0.375, 0.5) | −0.183 | −0.010 | −0.003 | 0.004 | 0.011 | 0.026 | −0.028 | 1.364 |
| (−0.3, 0.375, 0.5) | −0.190 | −0.009 | −0.007 | 0.003 | 0.013 | 0.024 | −0.027 | 0.862 |
| (0.2, 0.5, 0.5) | −0.297 | −0.032 | −0.010 | −0.003 | 0.007 | 0.021 | −0.210 | 0.264 |
| (0.2, 0.125, 0) | −0.020 | 0.004 | 0.014 | 0.022 | 0.031 | 0.037 | 0.360 | 0.881 |
| (0.3, 0.125, 0) | −0.009 | 0.004 | 0.014 | 0.022 | 0.029 | 0.040 | 0.913 | 0.977 |
| (−0.4, 0.125, 0) | −0.008 | 0.004 | 0.012 | 0.023 | 0.028 | 0.039 | 0.941 | 1.618 |
| (0.4, 0.375, 0) | −0.187 | −0.011 | −0.004 | 0.004 | 0.009 | 0.025 | −0.036 | 1.220 |
| (−0.4, 0.375, 0) | −0.183 | −0.011 | −0.004 | 0.004 | 0.013 | 0.023 | −0.023 | 1.331 |
| (0, 0.5, 0) | −0.482 | −0.297 | −0.008 | −0.004 | 0.005 | 0.012 | −0.438 | −0.204 |
| (0.4, 0.125, 0.25) | −0.008 | 0.004 | 0.013 | 0.023 | 0.030 | 0.038 | 0.942 | 1.553 |
| (0.5, 0.125, 0.25) | −0.007 | 0.004 | 0.013 | 0.022 | 0.029 | 0.038 | 0.953 | 1.886 |
| (−0.4, 0.125, 0.25) | −0.008 | 0.004 | 0.013 | 0.023 | 0.029 | 0.037 | 0.941 | 1.617 |
| (0.4, 0.375, 0.25) | −0.187 | −0.011 | −0.004 | 0.004 | 0.008 | 0.026 | −0.036 | 1.221 |
| (−0.4, 0.375, 0.25) | −0.184 | −0.010 | −0.004 | 0.004 | 0.013 | 0.023 | −0.024 | 1.332 |
| (−0.3, 0.375, 0.25) | −0.190 | −0.010 | −0.008 | 0.004 | 0.012 | 0.023 | −0.028 | 0.861 |
| (0.1, 0.5, 0.25) | −0.309 | −0.274 | −0.008 | −0.004 | 0.006 | 0.017 | −0.233 | −0.186 |
| (−0.1, 0.5, 0.25) | −0.311 | −0.272 | −0.009 | −0.004 | 0.006 | 0.017 | −0.230 | −0.189 |
| (0.5, −0.125, 0.25) | −0.007 | 0.004 | 0.012 | 0.023 | 0.028 | 0.042 | 0.953 | 1.886 |
| (−0.4, −0.125, 0.25) | −0.007 | 0.004 | 0.013 | 0.023 | 0.029 | 0.042 | 0.941 | 1.552 |
| (−0.3, −0.125, 0.25) | −0.009 | 0.004 | 0.014 | 0.023 | 0.030 | 0.041 | 0.913 | 0.976 |
| (0, 0, 0.5) | −0.559 | 0.004 | 0.017 | 0.028 | 0.028 | 0.037 | −0.545 | 1.062 |
| (0.2, 0.125, 0.5) | −0.020 | 0.004 | 0.011 | 0.026 | 0.033 | 0.037 | 0.360 | 0.881 |

For the density VASP printed:

```
       N       E                     dE             d eps       ncg     rms          rms(c)
DAV:   1    -0.944343990285E+03   -0.94434E+03   -0.80781E-04 22560   0.144E-01    0.370E-01
DAV:   2    -0.944344645424E+03   -0.65514E-03   -0.88686E-03 19935   0.229E-01    0.112E+00
DAV:   3    -0.944343140185E+03    0.15052E-02   -0.41145E-03 20835   0.184E-01    0.183E-01
DAV:   4    -0.944343835656E+03   -0.69547E-03   -0.22288E-04 15795   0.693E-02    0.453E-02
DAV:   5    -0.944343905036E+03   -0.69380E-04   -0.30573E-05 12765   0.343E-02    0.369E-02
DAV:   6    -0.944343909466E+03   -0.44300E-05   -0.16446E-05 12390   0.313E-02
   1 F= -.94434391E+03 E0= -.94424769E+03  d E =-.192431E+00  mag=    43.0007
```

### The Fermi surface

Counting the electrons on the fine mesh at 300 K puts the Fermi level +5 meV from VASP's. The sheets are:

| Band | Share of the zone filled | States per eV and cell | Speed (10⁶ m/s) | Width (eV) |
| --- | --- | --- | --- | --- |
| 217↑ | 0.884 | 3.02 | 0.094 | 0.56 |
| 218↑ | 0.649 | 7.56 | 0.060 | 0.32 |
| 219↑ | 0.525 | 9.32 | 0.014 | 0.03 |
| 220↑ | 0.445 | 9.21 | 0.014 | 0.03 |
| 221↑ | 0.374 | 8.78 | 0.014 | 0.03 |
| 222↑ | 0.282 | 7.70 | 0.011 | 0.03 |
| 223↑ | 0.169 | 5.33 | 0.022 | 0.04 |
| 224↑ | 0.083 | 2.93 | 0.014 | 0.03 |
| 225↑ | 0.021 | 0.747 | 0.099 | 0.33 |
| 177↓ | 0.483 | 0.722 | 0.74 | 1.73 |
| 178↓ | 0.084 | 0.311 | 0.66 | 2.17 |

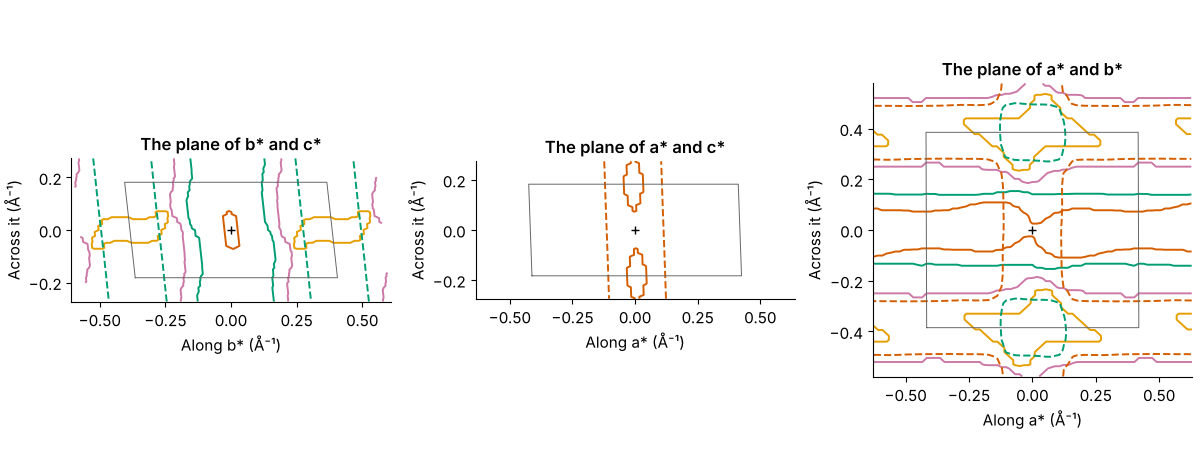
The Fermi surface of Sm4Au3Br11 (S5), cut by three planes through Γ, which the cross marks. The grey outline is one cell of the reciprocal lattice, whose a*, b* and c* lie along the Cartesian directions (1.00, −0.01, −0.04), (0.00, 0.99, −0.11) and (0.00, 0.00, 1.00). Colours tell neighbouring bands apart, and repeat. Dashed lines are those of spin ↓, the minority.

### Conduction

With one time τ between collisions, σ/τ = e² ∑ vv (−∂f/∂E) over a unit volume. At 300 K, in 10¹⁹ S/(m s), it is:

```
    5.262     0.066     0.000
    0.066     3.798     0.001
    0.000     0.001     0.006
```

Each principal value gives a plasma energy ħ√(σ/τε₀). With one free path λ instead, σ/λ is the same sum with each term over its speed. In 10¹⁴ S/m² it is:

```
    1.057     0.016     0.003
    0.016     1.457     0.005
    0.003     0.005     0.060
```

11 bands cross the Fermi level, with 1.5 states per eV and atom and a root mean square speed of 0.10×10⁶ m/s. The unscreened plasma energies along the principal axes are 0.056, 1.4 and 1.6 eV. The product of the resistivity and the free path is 120×10⁻¹⁶ Ω m², the inverse of the mean σ/λ, which is for grains side by side.

| T (K) | Fermi level (meV) | States per eV and atom | σ/τ (S/(m s)) | σ/τ on the coarser mesh | S (μV/K) | S on the coarser mesh |
| --- | --- | --- | --- | --- | --- | --- |
| 300 | +5 | 1.55 | 3.02×10¹⁹ | 3.43×10¹⁹ | +4.9 | +7.6 |
| 600 | −7 | 0.925 | 3.20×10¹⁹ | 3.42×10¹⁹ | −0.8 | +1.7 |
| 900 | −20 | 0.674 | 3.25×10¹⁹ | 3.35×10¹⁹ | −9.5 | −7.2 |

### Limits

The crystal conducts over twenty times worse along (0.00, 0.00, 1.00) than across it, so band transport hardly applies that way. Two bands touch within 0.1 eV of the Fermi level. The Fourier series rounds that crossing, which tends to make the density of states too high and the speeds too low. Spin–orbit coupling is left out, though it's strong in the open f shell of Sm. So the moments are of spin alone, and wherever f states carry the current these values may be off by far more than their error bars. That shell's filling is the one in which the run settled, and wasn't compared with others. A mesh twice as coarse, on the same density, changes the mean σ/τ by 13%, and a Fourier series smooths the places where bands cross. Spin–orbit coupling is left out. The time between collisions wasn't calculated, since that needs the coupling to phonons, so no resistivity is predicted. One time for all carriers often gives a metal's Seebeck coefficient the wrong sign.

## Molecular dynamics of Sm4Au3Br11, polymorph S5

Classical molecular dynamics in a learned interatomic potential, by velocity Verlet with stochastic rescaling of the velocities and of the cell, which sample the constant-temperature, constant-pressure ensemble. It asks whether the structure survives heat, where it melts, and how its atoms move. The nuclei are classical, which overstates the heat capacity and the expansion of light or stiffly bound atoms near room temperature, and understates their motion. The potential has no explicit electrons or spins. The runs last tens of picoseconds in small boxes, so surviving them shows that nothing happens quickly, and says nothing of slow decomposition.

### The box

Relaxed again in the learned potential, the cell has 36 atoms, with a = 7.518, b = 8.234 and c = 16.682 Å, α = 96.7°, β = 91.9° and γ = 91.4°. Its volume is 28.459 Å³ per atom, 3.3% less than in r²SCAN+rVV10. This is the smallest cell with its shortest edges, and all directions below refer to it.

| Atom | Element | x | y | z |
| --- | --- | --- | --- | --- |
| 1 | Br | 0.6884 | 0.1313 | 0.5191 |
| 2 | Br | 0.6865 | 0.6353 | 0.5183 |
| 3 | Br | 0.7750 | 0.0025 | 0.0225 |
| 4 | Br | 0.2250 | 0.9975 | 0.9775 |
| 5 | Br | 0.7034 | 0.3085 | 0.1950 |
| 6 | Br | 0.2966 | 0.6915 | 0.8050 |
| 7 | Br | 0.3054 | 0.1917 | 0.8008 |
| 8 | Br | 0.6946 | 0.8083 | 0.1992 |
| 9 | Br | 0.8161 | 0.1981 | 0.8244 |
| 10 | Br | 0.1839 | 0.8019 | 0.1756 |
| 11 | Br | 0.1959 | 0.2786 | 0.1655 |
| 12 | Br | 0.8041 | 0.7214 | 0.8345 |
| 13 | Br | 0.9216 | 0.5970 | 0.3485 |
| 14 | Br | 0.5789 | 0.4220 | 0.6786 |
| 15 | Br | 0.0754 | 0.9018 | 0.6506 |
| 16 | Br | 0.4285 | 0.0807 | 0.3154 |
| 17 | Br | 0.3116 | 0.8687 | 0.4809 |
| 18 | Br | 0.3135 | 0.3647 | 0.4817 |
| 19 | Br | 0.9246 | 0.0982 | 0.3494 |
| 20 | Br | 0.5715 | 0.9193 | 0.6846 |
| 21 | Br | 0.0784 | 0.4030 | 0.6515 |
| 22 | Br | 0.4211 | 0.5780 | 0.3214 |
| 23 | Sm | 0.6673 | 0.3502 | 0.3886 |
| 24 | Sm | 0.3327 | 0.6498 | 0.6114 |
| 25 | Sm | 0.3340 | 0.1473 | 0.6126 |
| 26 | Sm | 0.6660 | 0.8527 | 0.3874 |
| 27 | Sm | 0.4588 | 0.0375 | 0.1255 |
| 28 | Sm | 0.4470 | 0.5374 | 0.1430 |
| 29 | Sm | 0.5530 | 0.4626 | 0.8570 |
| 30 | Sm | 0.5412 | 0.9625 | 0.8745 |
| 31 | Au | 0.7134 | 0.6322 | 0.0170 |
| 32 | Au | 0.6218 | 0.2943 | 0.0103 |
| 33 | Au | 0.0634 | 0.6067 | 0.0559 |
| 34 | Au | 0.2866 | 0.3678 | 0.9830 |
| 35 | Au | 0.3782 | 0.7057 | 0.9897 |
| 36 | Au | 0.9366 | 0.3933 | 0.9441 |

It was repeated 3×2×1 times, which gives 216 atoms and a box 16.3 Å wide at its narrowest. The time step was 3 fs, set by the lightest atom.

### Heating until it flows

Three independent runs began at 100 K and were heated at 20 K/ps at zero pressure, with the cell free to change size and shape. The first run's table has every element. Each row is a mean over 2 ps. An element's order is the projection of its 20 strongest Bragg amplitudes on those of the crystal at rest, Re Σ F(hkl) F₀(hkl)* / Σ |F₀(hkl)|². Vibration lowers it gently, and melting takes it to 0. Its move is the mean squared shift, in Å², of its atoms' mean positions since two rows before. The order counts as lost from where its mean over the atoms stays under 0.25, which sliding layers or turning groups can bring about too. The box flows from where every element's move stays over 1.5 Å².

| T (K) | Enthalpy (meV/atom) | V (Å³/atom) | Br order | Sm order | Au order | Mean order | Br move | Sm move | Au move |
| --- | --- | --- | --- | --- | --- | --- | --- | --- | --- |
| 120 | 0.0 | 28.726 | 0.98 | 0.98 | 0.99 | 0.98 | 0.00 | 0.00 | 0.00 |
| 160 | 8.9 | 28.725 | 0.97 | 0.98 | 0.99 | 0.98 | 0.01 | 0.01 | 0.01 |
| 199 | 20.4 | 28.793 | 0.96 | 0.97 | 0.98 | 0.97 | 0.00 | 0.00 | 0.00 |
| 239 | 30.4 | 28.798 | 0.95 | 0.97 | 0.97 | 0.96 | 0.00 | 0.00 | 0.00 |
| 279 | 40.1 | 28.905 | 0.95 | 0.96 | 0.97 | 0.96 | 0.00 | 0.00 | 0.00 |
| 319 | 52.6 | 29.067 | 0.93 | 0.96 | 0.97 | 0.94 | 0.00 | 0.00 | 0.00 |
| 358 | 63.4 | 29.065 | 0.92 | 0.95 | 0.97 | 0.94 | 0.01 | 0.01 | 0.01 |
| 398 | 74.1 | 29.022 | 0.91 | 0.95 | 0.96 | 0.93 | 0.00 | 0.01 | 0.01 |
| 438 | 82.7 | 29.149 | 0.90 | 0.94 | 0.96 | 0.92 | 0.01 | 0.01 | 0.01 |
| 478 | 96.9 | 29.205 | 0.89 | 0.93 | 0.95 | 0.91 | 0.01 | 0.01 | 0.01 |
| 518 | 108.6 | 29.426 | 0.87 | 0.92 | 0.93 | 0.89 | 0.01 | 0.01 | 0.01 |
| 557 | 118.7 | 29.478 | 0.86 | 0.91 | 0.93 | 0.88 | 0.02 | 0.02 | 0.01 |
| 597 | 139.7 | 29.498 | 0.84 | 0.91 | 0.90 | 0.87 | 0.01 | 0.01 | 0.03 |
| 637 | 147.6 | 29.548 | 0.82 | 0.88 | 0.90 | 0.85 | 0.03 | 0.03 | 0.03 |
| 677 | 147.7 | 29.767 | 0.83 | 0.89 | 0.91 | 0.86 | 0.02 | 0.02 | 0.03 |
| 716 | 166.0 | 30.372 | 0.80 | 0.86 | 0.89 | 0.83 | 0.03 | 0.02 | 0.03 |
| 756 | 180.1 | 30.274 | 0.79 | 0.86 | 0.84 | 0.81 | 0.03 | 0.03 | 0.04 |
| 796 | 196.0 | 30.028 | 0.74 | 0.82 | 0.75 | 0.76 | 0.10 | 0.10 | 0.35 |
| 836 | 197.8 | 30.125 | 0.78 | 0.85 | 0.68 | 0.78 | 0.04 | 0.04 | 0.38 |
| 876 | 220.8 | 30.603 | 0.74 | 0.82 | 0.55 | 0.73 | 0.08 | 0.08 | 0.97 |
| 915 | 245.0 | 30.847 | 0.70 | 0.79 | 0.55 | 0.69 | 0.12 | 0.11 | 1.24 |
| 955 | 248.7 | 30.621 | 0.71 | 0.80 | 0.53 | 0.70 | 0.08 | 0.07 | 0.85 |
| 995 | 257.4 | 30.507 | 0.70 | 0.80 | 0.45 | 0.68 | 0.09 | 0.07 | 0.44 |
| 1035 | 265.8 | 31.020 | 0.69 | 0.77 | 0.41 | 0.66 | 0.12 | 0.12 | 0.81 |
| 1074 | 274.8 | 31.004 | 0.71 | 0.80 | 0.39 | 0.67 | 0.09 | 0.09 | 0.28 |
| 1114 | 297.4 | 31.013 | 0.62 | 0.72 | 0.46 | 0.61 | 0.17 | 0.17 | 0.97 |
| 1154 | 333.6 | 32.097 | 0.52 | 0.62 | 0.39 | 0.52 | 0.41 | 0.46 | 1.40 |
| 1194 | 362.8 | 32.543 | 0.45 | 0.50 | 0.30 | 0.44 | 0.51 | 0.75 | 3.97 |
| 1234 | 400.8 | 34.516 | 0.22 | 0.33 | 0.35 | 0.27 | 1.92 | 1.79 | 4.15 |
| 1273 | 429.4 | 35.893 | 0.10 | 0.25 | 0.26 | 0.16 | 4.51 | 2.09 | 3.16 |
| 1313 | 444.8 | 36.468 | 0.03 | 0.09 | 0.20 | 0.07 | 5.77 | 4.24 | 4.75 |
| 1353 | 473.7 | 37.568 | 0.00 | 0.07 | 0.13 | 0.04 | 5.97 | 5.26 | 5.72 |
| 1393 | 478.6 | 37.635 | -0.01 | 0.00 | 0.09 | 0.01 | 7.94 | 5.94 | 8.59 |
| 1433 | 480.2 | 38.506 | 0.01 | -0.01 | 0.03 | 0.01 | 7.82 | 6.98 | 11.64 |
| 1472 | 493.4 | 38.549 | 0.00 | 0.01 | 0.04 | 0.01 | 7.31 | 5.57 | 10.85 |

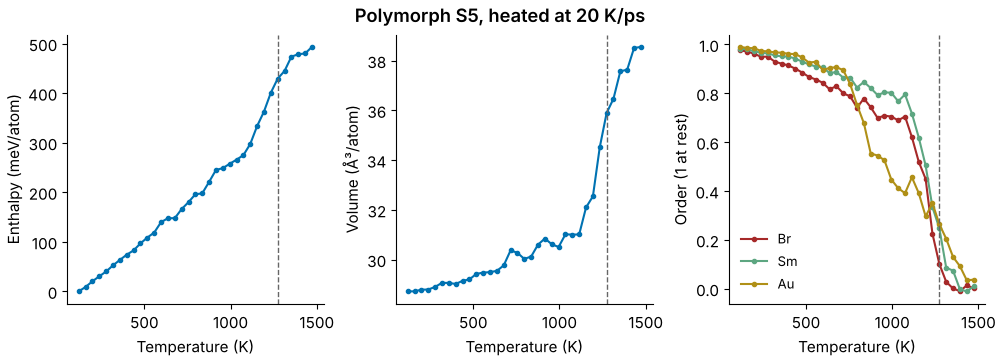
The enthalpy (from the first point), volume and each element's order as polymorph S5 is heated at 20 K/ps in the learned potential. The dashed line, at 1273 K, is where the order's mean over the atoms falls under 0.25 for good.

Heated at 20 K/ps, the crystal lost its order at about 1273 K, and all its atoms flowed from about 1234 K. A perfect crystal with no surface superheats at this rate, so it would melt below where it flowed.

Another run, with the order's mean over the atoms, and the least move among the elements:

| T (K) | Enthalpy (meV/atom) | V (Å³/atom) | Mean order | Move |
| --- | --- | --- | --- | --- |
| 120 | 0.0 | 28.611 | 0.98 | 0.00 |
| 160 | 7.8 | 28.685 | 0.97 | 0.01 |
| 199 | 20.0 | 28.673 | 0.96 | 0.00 |
| 239 | 30.6 | 28.858 | 0.96 | 0.00 |
| 279 | 43.5 | 28.853 | 0.95 | 0.00 |
| 319 | 51.9 | 28.918 | 0.94 | 0.00 |
| 358 | 62.2 | 29.139 | 0.94 | 0.01 |
| 398 | 77.3 | 29.103 | 0.91 | 0.01 |
| 438 | 90.4 | 29.401 | 0.91 | 0.01 |
| 478 | 90.7 | 29.400 | 0.91 | 0.01 |
| 518 | 107.5 | 29.436 | 0.90 | 0.02 |
| 557 | 118.7 | 29.260 | 0.88 | 0.01 |
| 597 | 124.3 | 29.533 | 0.89 | 0.03 |
| 637 | 138.0 | 29.796 | 0.88 | 0.01 |
| 677 | 146.6 | 29.662 | 0.88 | 0.02 |
| 716 | 159.5 | 29.620 | 0.87 | 0.02 |
| 756 | 170.9 | 29.817 | 0.86 | 0.02 |
| 796 | 181.4 | 30.253 | 0.84 | 0.02 |
| 836 | 199.9 | 30.497 | 0.79 | 0.05 |
| 876 | 215.3 | 30.610 | 0.77 | 0.09 |
| 915 | 233.0 | 30.839 | 0.75 | 0.11 |
| 955 | 241.2 | 30.954 | 0.77 | 0.11 |
| 995 | 271.0 | 31.173 | 0.68 | 0.20 |
| 1035 | 295.8 | 31.633 | 0.64 | 0.11 |
| 1074 | 320.2 | 31.827 | 0.52 | 0.54 |
| 1114 | 349.5 | 33.148 | 0.37 | 0.78 |
| 1154 | 357.9 | 33.002 | 0.25 | 1.06 |
| 1194 | 369.1 | 32.746 | 0.16 | 2.09 |
| 1234 | 390.8 | 33.940 | 0.11 | 2.86 |
| 1273 | 419.7 | 34.776 | 0.04 | 2.65 |
| 1313 | 448.4 | 36.201 | 0.05 | 4.83 |
| 1353 | 472.3 | 37.315 | 0.03 | 5.59 |

Another run, with the order's mean over the atoms, and the least move among the elements:

| T (K) | Enthalpy (meV/atom) | V (Å³/atom) | Mean order | Move |
| --- | --- | --- | --- | --- |
| 120 | 0.0 | 28.626 | 0.97 | 0.00 |
| 160 | 10.2 | 28.839 | 0.97 | 0.02 |
| 199 | 19.9 | 28.697 | 0.96 | 0.00 |
| 239 | 29.2 | 28.757 | 0.95 | 0.00 |
| 279 | 41.2 | 28.980 | 0.93 | 0.00 |
| 319 | 50.6 | 28.959 | 0.92 | 0.00 |
| 358 | 63.5 | 28.967 | 0.91 | 0.01 |
| 398 | 72.6 | 29.243 | 0.90 | 0.01 |
| 438 | 84.4 | 29.139 | 0.90 | 0.02 |
| 478 | 99.1 | 29.257 | 0.86 | 0.03 |
| 518 | 108.5 | 29.700 | 0.88 | 0.01 |
| 557 | 115.3 | 29.691 | 0.86 | 0.02 |
| 597 | 126.8 | 29.443 | 0.86 | 0.01 |
| 637 | 147.6 | 29.744 | 0.83 | 0.02 |
| 677 | 154.3 | 29.648 | 0.86 | 0.02 |
| 716 | 158.6 | 29.920 | 0.86 | 0.03 |
| 756 | 183.6 | 30.399 | 0.83 | 0.03 |
| 796 | 189.9 | 30.157 | 0.84 | 0.03 |
| 836 | 194.7 | 30.019 | 0.85 | 0.04 |
| 876 | 222.2 | 30.422 | 0.80 | 0.04 |
| 915 | 245.9 | 30.974 | 0.77 | 0.06 |
| 955 | 240.3 | 30.831 | 0.77 | 0.08 |
| 995 | 253.9 | 30.514 | 0.67 | 0.19 |
| 1035 | 271.9 | 31.076 | 0.68 | 0.10 |
| 1074 | 306.7 | 32.113 | 0.58 | 0.34 |
| 1114 | 338.0 | 32.834 | 0.39 | 0.66 |
| 1154 | 349.4 | 32.586 | 0.34 | 0.99 |
| 1194 | 368.8 | 33.491 | 0.24 | 1.28 |
| 1234 | 403.9 | 34.244 | 0.21 | 1.74 |
| 1273 | 421.8 | 34.704 | 0.13 | 3.34 |
| 1313 | 454.1 | 34.621 | 0.09 | 3.84 |
| 1353 | 453.3 | 35.930 | 0.06 | 5.11 |
| 1393 | 473.1 | 36.916 | 0.05 | 5.77 |
| 1433 | 475.9 | 36.977 | 0.03 | 5.38 |
| 1472 | 489.7 | 37.573 | 0.01 | 9.29 |

Read in the same way, the runs give:

| Run | Order lost (K) | Flows (K) |
| --- | --- | --- |
| 1 | 1273 | 1234 |
| 2 | 1154 | 1194 |
| 3 | 1194 | 1234 |

Over 3 independent heating runs the order was lost at 1207 ± 35 K. That error is the runs' scatter, and leaves out the potential's own. It is the standard error of the mean, or half the step between rows if that is larger.

### The crystal beside its own melt

A second copy of the box was melted, and cooled to 920 K. That melt and the crystal were each followed there for 8 ps at zero pressure. The enthalpy is from the crystal at rest. Errors are from five blocks, and are doubled, since blocks so short are correlated.

|  | Enthalpy (meV/atom) | V (Å³/atom) |
| --- | --- | --- |
| Crystal | 268.2 ± 8.5 | 30.886 ± 0.172 |
| Melt | 328.3 ± 4.7 | 34.313 ± 0.361 |

So the heat of melting at that temperature is 328.3 − 268.2 = 60 ± 10 meV per atom, and the volume changes by 34.313/30.886 − 1 = 11%. A melt that is thick at that temperature may not have had time to settle, which those errors leave out.

A surface takes away the barrier to melting, so such a melt was stacked on a slab of the crystal 46.0 Å thick, cut across the a axis where that leaves the least dipole. That gave 648 atoms, 73.0 Å long, with two interfaces of 290 Å². Copies settled for 4 ps at each temperature and then ran for 40 ps at zero pressure. Melting takes up heat and freezing gives it out, so the enthalpy shows which side grows. The table has it in meV per atom, from the mean of each run's first three values.

| Time (ps) | 740 K | 830 K | 920 K | 1010 K | 1100 K | 1190 K |
| --- | --- | --- | --- | --- | --- | --- |
| 1 | 1.3 | 1.5 | -5.5 | -4.5 | -1.9 | -6.1 |
| 3 | -0.1 | -0.4 | 0.9 | -1.9 | 1.1 | 1.6 |
| 5 | -1.2 | -1.1 | 4.6 | 6.4 | 0.8 | 4.5 |
| 7 | -0.4 | -4.7 | -3.1 | 7.4 | 9.4 | 11.2 |
| 9 | 1.5 | -4.3 | -5.5 | 5.1 | 16.5 | 2.6 |
| 11 | -4.7 | -4.0 | -3.6 | 5.4 | 15.2 | 6.5 |
| 13 | 0.4 | -7.3 | -4.4 | 9.5 | 23.0 | 8.1 |
| 15 | -4.3 | -4.1 | -8.4 | 5.9 | 11.1 | 1.5 |
| 17 | -2.6 | -13.0 | -10.1 | 12.2 | 21.1 | 16.5 |
| 19 | -3.4 | -10.4 | -7.9 | 11.9 | 20.7 | 10.5 |
| 21 | -1.4 | -12.8 | 0.5 | 2.0 | 26.2 | 9.2 |
| 23 | -5.3 | -13.1 | 2.6 | 4.9 | 27.5 | 16.8 |
| 25 | -4.0 | -9.9 | -2.9 | 4.5 | 19.0 | 2.4 |
| 27 | -4.6 | -9.6 | -1.3 | 2.4 | 14.5 | -5.9 |
| 29 | -10.3 | -13.6 | 6.0 | 8.5 | 12.7 | -14.2 |
| 31 | -9.6 | -7.5 | 1.6 | 5.0 | 10.2 | -12.9 |
| 33 | -6.6 | -12.1 | -5.2 | 7.6 | 11.9 | -14.7 |
| 35 | -8.6 | -8.8 | 3.2 | 7.2 | 4.1 | -23.0 |
| 37 | -6.5 | -11.4 | 3.2 | 6.3 | 1.4 | -18.6 |
| 39 | -8.1 | -13.2 | 9.4 | 4.2 | 6.0 | -19.5 |

The mean of the last three values, over the heat of melting of 60 meV per atom, is the run's rise, which is about the share of the box that melted between those times. It misses what melted sooner, so it can be small in a hot run whose slab has gone. Its error is from the scatter between successive values, taken 1.6 times since they are correlated. The table also gives the share of each element's atoms in the slab that ended within 1.5 Å of where they began, and the share of the melt's atoms within 0.7 Å of the crystal's lattice, carried on beyond its faces, at the start and at the end. A run melts if its rise is over 6% and over twice its error. If instead no element kept 30% of its places, its slab counts as gone, by melting while it settled, provided that a colder run melted. Otherwise it has only left its places, as sliding would do too. It grows if half the melt ends on the lattice, or if the enthalpy fell by 6% and the share on the lattice rose by 10 points, since a cold melt also gives out heat by relaxing.

| T (K) | Rise (%) | Br kept (%) | Sm kept (%) | Au kept (%) | Melt on the lattice (%) | Verdict |
| --- | --- | --- | --- | --- | --- | --- |
| 740 | -13 ± 5 | 99 | 100 | 79 | 3 to 3 | steady |
| 830 | -19 ± 5 | 56 | 57 | 12 | 2 to 2 | steady |
| 920 | 9 ± 8 | 37 | 36 | 18 | 2 to 3 | steady |
| 1010 | 10 ± 6 | 5 | 10 | 4 | 5 to 2 | left its places |
| 1100 | 6 ± 9 | 2 | 1 | 3 | 3 to 2 | left its places |
| 1190 | -34 ± 11 | 2 | 0 | 1 | 2 to 1 | left its places |

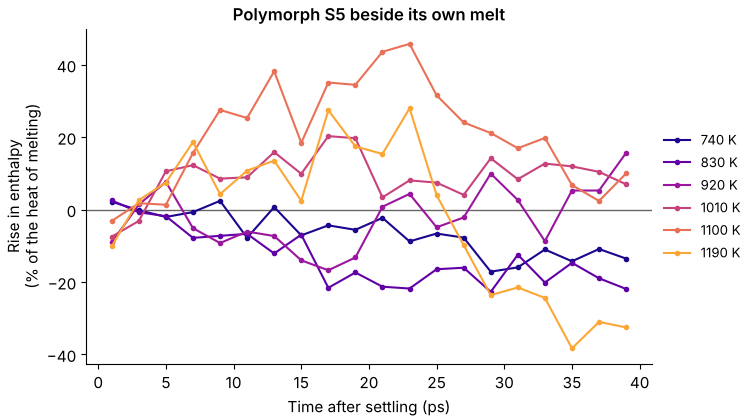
The enthalpy of a box of polymorph S5 and its melt against time, at 6 temperatures, from each run's start and as a share of the heat of melting. A rising line is melting, and a falling one is growth or a relaxing melt. A level line is a slab that neither melts nor grows, or one that has already gone.

Beside its own melt the slab's atoms left their places from 1010 K, but with no clear rise in the enthalpy. That may be melting, sliding or a change of structure, so the test gave no firm bound. A complex crystal grows far more slowly than it melts, and a slab this thin can melt a little below the bulk. This is melting to a liquid of the same composition, and a real sample may first split into other compounds, which takes longer than any of these runs.

### Runs at fixed temperatures

Independent runs began from the crystal at rest. Each settled for 10 ps and was measured for 20 ps at zero pressure, and then ran for 20 ps in its mean cell with a weak thermostat, so that the vibrations are undisturbed. The temperatures were chosen from the runs above. The enthalpy is measured from the crystal at rest, and errors are from five blocks.

| T set (K) | T found (K) | Enthalpy (meV/atom) | V (Å³/atom) | a (Å) | b (Å) | c (Å) | α (°) | β (°) | γ (°) |
| --- | --- | --- | --- | --- | --- | --- | --- | --- | --- |
| 300 | 297 | 78.3 ± 1.2 | 28.944 ± 0.029 | 7.537 ± 0.005 | 8.260 ± 0.013 | 16.878 ± 0.024 | 96.97 ± 0.15 | 92.16 ± 0.19 | 90.73 ± 0.15 |
| 450 | 446 | 119.6 ± 0.7 | 29.230 ± 0.046 | 7.548 ± 0.007 | 8.274 ± 0.014 | 16.999 ± 0.020 | 96.90 ± 0.22 | 92.64 ± 0.18 | 91.08 ± 0.23 |
| 575 | 578 | 157.9 ± 2.1 | 29.482 ± 0.036 | 7.550 ± 0.022 | 8.274 ± 0.010 | 17.140 ± 0.035 | 96.33 ± 0.25 | 92.09 ± 0.19 | 93.16 ± 0.51 |
| 700 | 713 | 198.9 ± 2.2 | 29.998 ± 0.052 | 7.545 ± 0.020 | 8.317 ± 0.011 | 17.364 ± 0.063 | 96.41 ± 0.11 | 91.67 ± 0.39 | 93.34 ± 0.29 |
| 850 | 851 | 253.6 ± 2.1 | 30.988 ± 0.068 | 7.613 ± 0.014 | 8.288 ± 0.024 | 17.821 ± 0.071 | 95.99 ± 0.22 | 93.21 ± 0.66 | 90.89 ± 0.47 |

A run that is still changing shows a drift. These are successive tenths of each measured stretch, as the enthalpy in meV per atom and V in Å³ per atom.

| Tenth | 300 K | 450 K | 575 K | 700 K | 850 K |
| --- | --- | --- | --- | --- | --- |
| 1 | 82.6, 28.966 | 120.5, 29.036 | 160.2, 29.592 | 199.2, 29.909 | 245.5, 30.849 |
| 2 | 82.7, 28.880 | 117.2, 29.218 | 151.9, 29.522 | 200.0, 29.992 | 248.4, 30.916 |
| 3 | 77.5, 28.817 | 118.3, 29.036 | 162.7, 29.490 | 191.9, 29.894 | 246.7, 31.179 |
| 4 | 80.6, 29.030 | 118.7, 29.268 | 163.6, 29.377 | 191.3, 29.861 | 260.4, 31.022 |
| 5 | 80.3, 29.025 | 123.4, 29.335 | 157.7, 29.606 | 202.8, 30.240 | 258.5, 31.181 |
| 6 | 75.3, 29.043 | 120.8, 29.255 | 161.9, 29.542 | 192.7, 30.057 | 247.3, 30.852 |
| 7 | 77.9, 28.934 | 116.8, 29.249 | 149.4, 29.493 | 192.9, 29.908 | 247.8, 30.944 |
| 8 | 75.0, 28.789 | 119.6, 29.152 | 152.6, 29.421 | 208.9, 29.939 | 261.4, 31.361 |
| 9 | 72.2, 29.119 | 116.6, 29.374 | 165.6, 29.546 | 208.5, 29.994 | 258.4, 30.700 |
| 10 | 79.4, 28.837 | 123.9, 29.376 | 153.5, 29.231 | 201.3, 30.191 | 261.8, 30.875 |

Straight lines were put through the runs at 300, 450 and 575 K. They take the two coldest runs, and further ones for as long as the framework stands, no element diffuses and the relaxed frame stays within 3 meV per atom of the coldest's (below). A line's slope is Σ (T − T̄) y / Σ (T − T̄)², where T is the temperature found and Σ (T − T̄)² = 39529 K². With y = ln V, the volume's expansion is 2.591/39529 = 66 ± 6 × 10⁻⁶/K. The same for a, b and c gives 6 ± 11, 6 ± 7 and 55 ± 9 × 10⁻⁶/K. With y the enthalpy in meV, the heat capacity is 11186/39529 = 0.2830 meV/K per atom, or 3.28 ± 0.10 k. The errors are from the blocks' errors, or from the points' scatter about the line where that is larger. These are means over that range with classical nuclei, and a classical harmonic crystal has exactly 3 k.

### Whether it survives

The last frame of each run was relaxed at 0 K, cell and all. A crystal that only vibrated returns to its starting energy, one that gathered defects ends above it, and an end below it is a lower structure or distortion that this box can hold. The framework counts as standing if the order's mean over the atoms is over 0.2 and some element's is over 0.3.

| T (K) | Br order | Sm order | Au order | Mean order | Relaxed energy (meV/atom) | Relaxed V (Å³/atom) | Atoms off their sites |
| --- | --- | --- | --- | --- | --- | --- | --- |
| 300 | 0.93 | 0.96 | 0.96 | 0.94 | 0.0 | 28.461 | 0 |
| 450 | 0.91 | 0.95 | 0.94 | 0.92 | 0.0 | 28.462 | 0 |
| 575 | 0.88 | 0.92 | 0.90 | 0.89 | 1.2 | 28.508 | 0 |
| 700 | 0.84 | 0.89 | 0.60 | 0.81 | 4.2 | 28.319 | 22 Au |
| 850 | 0.66 | 0.73 | 0.51 | 0.65 | 7.8 | 28.776 | 17 Br, 8 Sm, 20 Au |

The framework stood for 50 ps at 300, 450, 575, 700 and 850 K. Relaxed at 0 K, the last frame from 300 and 450 K returned to the starting structure. That from 850 K ended 7.8 meV per atom above the starting structure, with 45 atoms more than 0.7 Å from any starting site of their element, and 575 and 700 K gave a higher state too. Au changed place at 850 K without travelling far, whether by hops, by groups that turn or by a part that slid. Most Au atoms were at some time over 1 Å from their first site at 700 K, though no D was resolved. Wide swings, groups that turn or tilt, and a few hops can each do that.

### Thermal motion

The atoms' paths were followed over the last 40 ps of each run.

The mean squared displacement of Br, in Å²:

| Time (ps) | 300 K | 450 K | 575 K | 700 K | 850 K |
| --- | --- | --- | --- | --- | --- |
| 0.05 | 0.022 | 0.033 | 0.042 | 0.053 | 0.064 |
| 0.10 | 0.064 | 0.098 | 0.126 | 0.160 | 0.195 |
| 0.15 | 0.092 | 0.142 | 0.185 | 0.240 | 0.301 |
| 0.26 | 0.099 | 0.156 | 0.207 | 0.284 | 0.390 |
| 0.46 | 0.114 | 0.170 | 0.238 | 0.337 | 0.493 |
| 0.77 | 0.119 | 0.155 | 0.230 | 0.343 | 0.554 |
| 1.33 | 0.152 | 0.169 | 0.236 | 0.368 | 0.588 |
| 2.29 | 0.138 | 0.170 | 0.241 | 0.417 | 0.635 |
| 3.98 | 0.109 | 0.149 | 0.243 | 0.381 | 0.616 |
| 6.02 | 0.151 | 0.171 | 0.246 | 0.382 | 0.660 |
| 8.01 | 0.096 | 0.146 | 0.237 | 0.379 | 0.657 |
| 10.00 | 0.148 | 0.176 | 0.248 | 0.383 | 0.647 |
| 11.98 | 0.126 | 0.153 | 0.252 | 0.437 | 0.691 |
| 13.97 | 0.146 | 0.178 | 0.242 | 0.369 | 0.729 |
| 16.01 | 0.114 | 0.159 | 0.258 | 0.369 | 0.730 |

The mean squared displacement of Sm, in Å²:

| Time (ps) | 300 K | 450 K | 575 K | 700 K | 850 K |
| --- | --- | --- | --- | --- | --- |
| 0.05 | 0.012 | 0.018 | 0.023 | 0.029 | 0.035 |
| 0.10 | 0.036 | 0.056 | 0.071 | 0.091 | 0.108 |
| 0.15 | 0.057 | 0.089 | 0.115 | 0.150 | 0.181 |
| 0.26 | 0.086 | 0.136 | 0.178 | 0.241 | 0.306 |
| 0.46 | 0.102 | 0.154 | 0.216 | 0.319 | 0.468 |
| 0.77 | 0.102 | 0.128 | 0.191 | 0.296 | 0.509 |
| 1.33 | 0.136 | 0.144 | 0.202 | 0.329 | 0.547 |
| 2.29 | 0.120 | 0.145 | 0.206 | 0.378 | 0.586 |
| 3.98 | 0.094 | 0.126 | 0.205 | 0.337 | 0.563 |
| 6.02 | 0.135 | 0.149 | 0.208 | 0.345 | 0.606 |
| 8.01 | 0.077 | 0.119 | 0.202 | 0.330 | 0.588 |
| 10.00 | 0.131 | 0.154 | 0.206 | 0.333 | 0.580 |
| 11.98 | 0.110 | 0.126 | 0.218 | 0.399 | 0.638 |
| 13.97 | 0.125 | 0.153 | 0.211 | 0.323 | 0.628 |
| 16.01 | 0.101 | 0.132 | 0.219 | 0.307 | 0.669 |

The mean squared displacement of Au, in Å²:

| Time (ps) | 300 K | 450 K | 575 K | 700 K | 850 K |
| --- | --- | --- | --- | --- | --- |
| 0.05 | 0.009 | 0.014 | 0.018 | 0.022 | 0.027 |
| 0.10 | 0.029 | 0.047 | 0.059 | 0.073 | 0.091 |
| 0.15 | 0.051 | 0.084 | 0.106 | 0.133 | 0.167 |
| 0.26 | 0.087 | 0.149 | 0.193 | 0.252 | 0.325 |
| 0.46 | 0.113 | 0.205 | 0.290 | 0.410 | 0.592 |
| 0.77 | 0.107 | 0.193 | 0.297 | 0.449 | 0.828 |
| 1.33 | 0.127 | 0.171 | 0.296 | 0.462 | 1.061 |
| 2.29 | 0.114 | 0.173 | 0.307 | 0.549 | 1.355 |
| 3.98 | 0.091 | 0.142 | 0.354 | 0.559 | 1.731 |
| 6.02 | 0.125 | 0.182 | 0.401 | 0.619 | 2.132 |
| 8.01 | 0.084 | 0.149 | 0.453 | 0.706 | 2.453 |
| 10.00 | 0.126 | 0.178 | 0.480 | 0.840 | 2.706 |
| 11.98 | 0.105 | 0.175 | 0.530 | 0.948 | 2.989 |
| 13.97 | 0.118 | 0.186 | 0.543 | 0.974 | 3.301 |
| 16.01 | 0.103 | 0.160 | 0.516 | 1.183 | 3.582 |

U is the variance of an atom's position along one direction, for the atoms that kept to one site, with their mean position over each picosecond within 1 Å of it, and B = 8π²U is the thermal factor that diffraction would measure. Their errors are from the scatter among copies of one site, and from how far the run was off its temperature, and are doubled, since the copies don't move independently. The counts and the furthest move compare an atom's mean position in the last picosecond with that in the first, so they leave out vibration and fast turning. D is a sixth of the slope of the mean squared displacement, between a tenth and four tenths of the run. It is resolved if it's over three times its error, from resampling the atoms, and ten atoms went beyond 2 Å, or if it's over twice its error and five went beyond 6 Å. The element then diffuses if two went beyond 6 Å, and otherwise D is an upper limit. Short of that, it changes place if any atom went beyond 2 Å, and strays if over a quarter of its atoms didn't keep to one site. Otherwise it vibrates, off its site if half its atoms ended over 0.5 Å from any.

| T (K) | Element | Atoms | Kept one site | Median from a site (Å) | U (Å²) | B (Å²) | Over 2 Å | Over 6 Å | Furthest (Å) | D (cm²/s) | Verdict |
| --- | --- | --- | --- | --- | --- | --- | --- | --- | --- | --- | --- |
| 300 | Br | 132 | 132 | 0.06 | 0.0209 ± 0.0012 | 1.65 ± 0.09 | 0 | 0 | 0.2 | not resolved | vibrates |
| 300 | Sm | 48 | 48 | 0.06 | 0.0183 ± 0.0019 | 1.45 ± 0.15 | 0 | 0 | 0.2 | not resolved | vibrates |
| 300 | Au | 36 | 36 | 0.06 | 0.0180 ± 0.0016 | 1.42 ± 0.13 | 0 | 0 | 0.2 | not resolved | vibrates |
| 450 | Br | 132 | 132 | 0.09 | 0.0269 ± 0.0005 | 2.13 ± 0.04 | 0 | 0 | 0.4 | not resolved | vibrates |
| 450 | Sm | 48 | 48 | 0.09 | 0.0229 ± 0.0006 | 1.81 ± 0.04 | 0 | 0 | 0.2 | not resolved | vibrates |
| 450 | Au | 36 | 36 | 0.11 | 0.0289 ± 0.0010 | 2.28 ± 0.08 | 0 | 0 | 0.3 | not resolved | vibrates |
| 575 | Br | 132 | 132 | 0.10 | 0.0401 ± 0.0008 | 3.16 ± 0.06 | 0 | 0 | 0.6 | not resolved | vibrates |
| 575 | Sm | 48 | 48 | 0.10 | 0.0340 ± 0.0010 | 2.68 ± 0.08 | 0 | 0 | 0.5 | not resolved | vibrates |
| 575 | Au | 36 | 30 | 0.15 | 0.0561 ± 0.0035 | 4.43 ± 0.28 | 0 | 0 | 0.7 | not resolved | vibrates |
| 700 | Br | 132 | 131 | 0.21 | 0.0627 ± 0.0025 | 4.95 ± 0.20 | 0 | 0 | 0.6 | not resolved | vibrates |
| 700 | Sm | 48 | 48 | 0.18 | 0.0558 ± 0.0025 | 4.40 ± 0.20 | 0 | 0 | 0.6 | not resolved | vibrates |
| 700 | Au | 36 | 16 | 0.71 | 0.0779 ± 0.0052 | 6.15 ± 0.41 | 3 | 0 | 3.6 | not resolved | changes place |
| 850 | Br | 132 | 101 | 0.56 | 0.0975 ± 0.0023 | 7.70 ± 0.18 | 3 | 0 | 3.9 | not resolved | changes place |
| 850 | Sm | 48 | 31 | 0.56 | 0.0896 ± 0.0034 | 7.07 ± 0.27 | 0 | 0 | 1.2 | not resolved | strays |
| 850 | Au | 36 | 0 | 0.88 | none | none | 20 | 0 | 5.4 | at most 2.51e-6 ± 5.40e-7 | changes place |

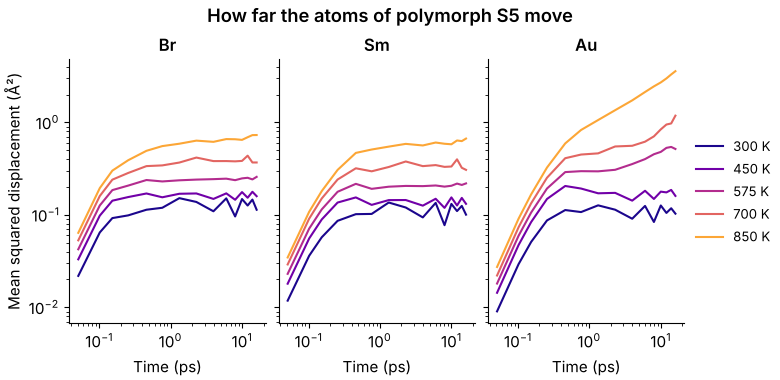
Each element's mean squared displacement against time in polymorph S5, with no defects put in. A level line is bounded motion, such as vibration or a group's turning, and one that keeps rising is hopping, diffusion or the sliding of layers or chains.

### Radial distributions

g(r) is the density of one element's atoms at a distance r from another's, over their mean density. It was gathered in the mean cell in steps of 0.05 Å, and is printed in steps of 0.1 Å from the first that isn't empty.

At 300 K:

| r (Å) | Br–Br | Br–Sm | Br–Au | Sm–Sm | Sm–Au | Au–Au |
| --- | --- | --- | --- | --- | --- | --- |
| 2.35 | 0 | 0 | 0.03 | 0 | 0 | 0 |
| 2.45 | 0 | 0 | 0.43 | 0 | 0 | 0.95 |
| 2.55 | 0 | 0 | 1.06 | 0 | 0 | 8.49 |
| 2.65 | 0 | 0.05 | 0.96 | 0 | 0 | 17.15 |
| 2.75 | 0 | 1.09 | 0.67 | 0 | 0.02 | 20.13 |
| 2.85 | 0 | 6.43 | 0.62 | 0 | 0.22 | 13.43 |
| 2.95 | 0 | 9.88 | 0.65 | 0 | 1.91 | 5.50 |
| 3.05 | 0 | 6.60 | 0.90 | 0 | 4.79 | 1.43 |
| 3.15 | 0.02 | 2.91 | 1.10 | 0 | 5.97 | 0.22 |
| 3.25 | 0.26 | 1.30 | 1.12 | 0 | 4.50 | 0.06 |
| 3.35 | 1.08 | 0.65 | 0.87 | 0 | 3.11 | 0.01 |
| 3.45 | 2.30 | 0.26 | 0.86 | 0 | 1.65 | 0.08 |
| 3.55 | 3.45 | 0.14 | 0.72 | 0 | 0.86 | 0.11 |
| 3.65 | 3.63 | 0.04 | 0.69 | 0 | 0.31 | 0.45 |
| 3.75 | 3.37 | 0.01 | 0.74 | 0 | 0.26 | 1.19 |
| 3.85 | 2.68 | 0 | 0.81 | 0.09 | 0.38 | 2.17 |
| 3.95 | 2.13 | 0 | 0.87 | 0.96 | 0.77 | 2.24 |
| 4.05 | 1.78 | 0 | 0.85 | 3.51 | 1.05 | 1.74 |
| 4.15 | 1.62 | 0 | 0.92 | 4.91 | 0.89 | 1.26 |
| 4.25 | 1.40 | 0 | 0.90 | 2.72 | 0.64 | 1.19 |
| 4.35 | 0.92 | 0 | 0.82 | 0.96 | 0.28 | 0.74 |
| 4.45 | 0.55 | 0.01 | 0.67 | 0.32 | 0.31 | 0.21 |
| 4.55 | 0.31 | 0.04 | 0.72 | 0.17 | 0.47 | 0.09 |
| 4.65 | 0.15 | 0.10 | 0.75 | 0.47 | 0.50 | 0.12 |
| 4.75 | 0.08 | 0.30 | 0.88 | 1.50 | 0.52 | 0.54 |
| 4.85 | 0.08 | 0.63 | 0.96 | 2.63 | 0.57 | 2.17 |
| 4.95 | 0.11 | 1.10 | 1.07 | 3.07 | 0.89 | 3.79 |
| 5.05 | 0.23 | 1.61 | 1.27 | 2.94 | 0.93 | 3.86 |
| 5.15 | 0.40 | 1.94 | 1.22 | 1.86 | 0.79 | 2.67 |
| 5.25 | 0.69 | 1.95 | 1.07 | 0.77 | 0.48 | 2.13 |
| 5.35 | 1.10 | 1.41 | 1.03 | 0.21 | 0.21 | 2.06 |
| 5.45 | 1.54 | 0.87 | 1.08 | 0.05 | 0.14 | 1.50 |
| 5.55 | 1.88 | 0.48 | 1.14 | 0.01 | 0.30 | 0.87 |
| 5.65 | 1.81 | 0.43 | 1.27 | 0 | 0.87 | 0.61 |
| 5.75 | 1.40 | 0.53 | 1.35 | 0.02 | 1.50 | 0.36 |
| 5.85 | 0.93 | 0.82 | 1.27 | 0.07 | 1.66 | 0.15 |
| 5.95 | 0.57 | 1.02 | 1.19 | 0.23 | 1.43 | 0.24 |

At 450 K:

| r (Å) | Br–Br | Br–Sm | Br–Au | Sm–Sm | Sm–Au | Au–Au |
| --- | --- | --- | --- | --- | --- | --- |
| 2.35 | 0 | 0 | 0.05 | 0 | 0 | 0.03 |
| 2.45 | 0 | 0 | 0.44 | 0 | 0 | 1.61 |
| 2.55 | 0 | 0 | 1.05 | 0 | 0 | 8.83 |
| 2.65 | 0 | 0.19 | 0.93 | 0 | 0 | 16.80 |
| 2.75 | 0 | 1.92 | 0.77 | 0 | 0.06 | 18.35 |
| 2.85 | 0 | 6.17 | 0.63 | 0 | 0.55 | 11.64 |
| 2.95 | 0 | 8.40 | 0.75 | 0 | 2.09 | 6.49 |
| 3.05 | 0.01 | 6.30 | 0.81 | 0 | 4.32 | 2.60 |
| 3.15 | 0.08 | 3.30 | 0.99 | 0 | 4.99 | 0.85 |
| 3.25 | 0.41 | 1.53 | 0.90 | 0 | 4.07 | 0.25 |
| 3.35 | 1.12 | 0.75 | 0.98 | 0 | 3.15 | 0.21 |
| 3.45 | 2.18 | 0.45 | 0.88 | 0 | 1.95 | 0.19 |
| 3.55 | 3.05 | 0.22 | 0.77 | 0 | 1.20 | 0.35 |
| 3.65 | 3.44 | 0.12 | 0.78 | 0 | 0.64 | 0.78 |
| 3.75 | 3.21 | 0.06 | 0.71 | 0.04 | 0.54 | 1.46 |
| 3.85 | 2.87 | 0.03 | 0.73 | 0.26 | 0.56 | 1.61 |
| 3.95 | 2.30 | 0.02 | 0.81 | 1.29 | 0.67 | 2.12 |
| 4.05 | 1.92 | 0.01 | 0.84 | 3.02 | 0.75 | 1.54 |
| 4.15 | 1.54 | 0.01 | 0.89 | 3.92 | 0.81 | 1.51 |
| 4.25 | 1.28 | 0 | 0.84 | 2.88 | 0.65 | 1.09 |
| 4.35 | 0.96 | 0.01 | 0.86 | 1.38 | 0.47 | 0.54 |
| 4.45 | 0.66 | 0.02 | 0.87 | 0.52 | 0.51 | 0.30 |
| 4.55 | 0.40 | 0.07 | 0.79 | 0.38 | 0.45 | 0.18 |
| 4.65 | 0.23 | 0.18 | 0.82 | 0.76 | 0.43 | 0.28 |
| 4.75 | 0.14 | 0.37 | 0.86 | 1.37 | 0.53 | 0.81 |
| 4.85 | 0.12 | 0.69 | 0.93 | 2.11 | 0.61 | 1.85 |
| 4.95 | 0.16 | 1.04 | 1.04 | 2.69 | 0.71 | 3.28 |
| 5.05 | 0.28 | 1.40 | 1.16 | 2.58 | 0.87 | 3.32 |
| 5.15 | 0.45 | 1.66 | 1.15 | 1.82 | 0.67 | 2.99 |
| 5.25 | 0.68 | 1.69 | 1.09 | 1.20 | 0.52 | 2.42 |
| 5.35 | 1.02 | 1.40 | 1.05 | 0.55 | 0.36 | 1.95 |
| 5.45 | 1.41 | 1.04 | 1.09 | 0.24 | 0.29 | 1.48 |
| 5.55 | 1.64 | 0.72 | 1.19 | 0.10 | 0.52 | 0.93 |
| 5.65 | 1.62 | 0.60 | 1.20 | 0.04 | 0.80 | 0.70 |
| 5.75 | 1.36 | 0.61 | 1.28 | 0.08 | 1.17 | 0.51 |
| 5.85 | 1.03 | 0.77 | 1.27 | 0.10 | 1.42 | 0.30 |
| 5.95 | 0.75 | 0.98 | 1.16 | 0.29 | 1.33 | 0.40 |

At 575 K:

| r (Å) | Br–Br | Br–Sm | Br–Au | Sm–Sm | Sm–Au | Au–Au |
| --- | --- | --- | --- | --- | --- | --- |
| 2.35 | 0 | 0 | 0.09 | 0 | 0 | 0.03 |
| 2.45 | 0 | 0 | 0.55 | 0 | 0 | 2.23 |
| 2.55 | 0 | 0.01 | 1.06 | 0 | 0 | 9.14 |
| 2.65 | 0 | 0.39 | 0.92 | 0 | 0 | 15.58 |
| 2.75 | 0 | 2.55 | 0.80 | 0 | 0.09 | 16.08 |
| 2.85 | 0 | 6.22 | 0.70 | 0 | 0.56 | 11.57 |
| 2.95 | 0 | 7.51 | 0.69 | 0 | 2.00 | 6.64 |
| 3.05 | 0.02 | 5.69 | 0.81 | 0 | 3.41 | 3.11 |
| 3.15 | 0.12 | 3.32 | 0.89 | 0 | 3.94 | 1.72 |
| 3.25 | 0.46 | 1.80 | 0.89 | 0 | 3.51 | 0.83 |
| 3.35 | 1.23 | 0.91 | 0.84 | 0 | 3.03 | 0.77 |
| 3.45 | 2.07 | 0.49 | 0.81 | 0 | 2.06 | 0.94 |
| 3.55 | 2.77 | 0.32 | 0.89 | 0 | 1.53 | 1.05 |
| 3.65 | 3.25 | 0.17 | 0.77 | 0.01 | 1.21 | 1.30 |
| 3.75 | 3.25 | 0.11 | 0.71 | 0.08 | 0.98 | 1.30 |
| 3.85 | 2.87 | 0.06 | 0.73 | 0.42 | 0.88 | 1.66 |
| 3.95 | 2.41 | 0.04 | 0.74 | 1.44 | 0.87 | 1.74 |
| 4.05 | 1.92 | 0.02 | 0.85 | 2.90 | 0.80 | 1.50 |
| 4.15 | 1.61 | 0.01 | 0.83 | 3.40 | 0.76 | 1.32 |
| 4.25 | 1.17 | 0.01 | 0.91 | 2.69 | 0.66 | 0.82 |
| 4.35 | 0.89 | 0.02 | 0.90 | 1.46 | 0.60 | 0.41 |
| 4.45 | 0.64 | 0.05 | 0.95 | 0.68 | 0.54 | 0.28 |
| 4.55 | 0.46 | 0.11 | 0.94 | 0.53 | 0.56 | 0.19 |
| 4.65 | 0.32 | 0.21 | 0.96 | 0.75 | 0.56 | 0.45 |
| 4.75 | 0.27 | 0.40 | 0.99 | 1.40 | 0.63 | 0.85 |
| 4.85 | 0.26 | 0.68 | 0.98 | 1.99 | 0.61 | 1.37 |
| 4.95 | 0.28 | 0.96 | 0.95 | 2.48 | 0.56 | 2.29 |
| 5.05 | 0.35 | 1.28 | 1.05 | 2.32 | 0.57 | 2.68 |
| 5.15 | 0.49 | 1.50 | 1.01 | 1.83 | 0.59 | 2.71 |
| 5.25 | 0.74 | 1.57 | 0.95 | 1.31 | 0.45 | 2.32 |
| 5.35 | 1.00 | 1.36 | 0.92 | 0.73 | 0.36 | 1.95 |
| 5.45 | 1.24 | 1.14 | 1.05 | 0.38 | 0.40 | 1.61 |
| 5.55 | 1.38 | 0.91 | 1.06 | 0.24 | 0.58 | 1.26 |
| 5.65 | 1.38 | 0.78 | 1.20 | 0.12 | 0.74 | 1.19 |
| 5.75 | 1.22 | 0.71 | 1.26 | 0.09 | 0.94 | 0.88 |
| 5.85 | 1.04 | 0.77 | 1.22 | 0.17 | 1.18 | 0.78 |
| 5.95 | 0.81 | 0.89 | 1.22 | 0.29 | 1.29 | 0.88 |

At 700 K:

| r (Å) | Br–Br | Br–Sm | Br–Au | Sm–Sm | Sm–Au | Au–Au |
| --- | --- | --- | --- | --- | --- | --- |
| 2.35 | 0 | 0 | 0.13 | 0 | 0 | 0.09 |
| 2.45 | 0 | 0 | 0.54 | 0 | 0 | 2.45 |
| 2.55 | 0 | 0.05 | 0.96 | 0 | 0 | 9.83 |
| 2.65 | 0 | 0.70 | 0.93 | 0 | 0.02 | 15.38 |
| 2.75 | 0 | 2.90 | 0.83 | 0 | 0.15 | 15.85 |
| 2.85 | 0 | 5.75 | 0.73 | 0 | 0.66 | 11.28 |
| 2.95 | 0 | 6.86 | 0.76 | 0 | 1.74 | 6.49 |
| 3.05 | 0.03 | 5.36 | 0.84 | 0 | 2.79 | 3.70 |
| 3.15 | 0.16 | 3.42 | 0.89 | 0 | 3.34 | 1.92 |
| 3.25 | 0.54 | 2.08 | 0.81 | 0 | 3.13 | 1.37 |
| 3.35 | 1.18 | 1.06 | 0.83 | 0 | 2.68 | 1.14 |
| 3.45 | 1.99 | 0.68 | 0.86 | 0 | 2.10 | 0.94 |
| 3.55 | 2.60 | 0.36 | 0.71 | 0 | 1.65 | 1.03 |
| 3.65 | 3.02 | 0.24 | 0.74 | 0.03 | 1.42 | 1.50 |
| 3.75 | 3.09 | 0.14 | 0.73 | 0.16 | 1.11 | 1.70 |
| 3.85 | 2.79 | 0.11 | 0.80 | 0.53 | 1.27 | 1.46 |
| 3.95 | 2.47 | 0.07 | 0.78 | 1.17 | 1.06 | 1.57 |
| 4.05 | 2.05 | 0.04 | 0.79 | 2.41 | 1.06 | 1.15 |
| 4.15 | 1.56 | 0.03 | 0.83 | 2.95 | 0.78 | 0.89 |
| 4.25 | 1.21 | 0.03 | 0.88 | 2.62 | 0.77 | 0.67 |
| 4.35 | 0.96 | 0.04 | 0.93 | 1.80 | 0.62 | 0.50 |
| 4.45 | 0.77 | 0.08 | 1.03 | 1.02 | 0.62 | 0.47 |
| 4.55 | 0.55 | 0.14 | 1.04 | 0.66 | 0.62 | 0.50 |
| 4.65 | 0.43 | 0.24 | 1.01 | 0.96 | 0.67 | 0.65 |
| 4.75 | 0.35 | 0.38 | 1.06 | 1.24 | 0.59 | 0.83 |
| 4.85 | 0.32 | 0.64 | 0.99 | 1.85 | 0.62 | 1.38 |
| 4.95 | 0.35 | 0.89 | 1.01 | 2.30 | 0.52 | 1.78 |
| 5.05 | 0.42 | 1.17 | 0.99 | 2.10 | 0.55 | 2.25 |
| 5.15 | 0.52 | 1.27 | 0.92 | 1.89 | 0.41 | 2.28 |
| 5.25 | 0.74 | 1.43 | 0.94 | 1.20 | 0.43 | 2.33 |
| 5.35 | 0.88 | 1.33 | 0.88 | 0.98 | 0.43 | 2.00 |
| 5.45 | 1.09 | 1.20 | 0.92 | 0.59 | 0.48 | 1.87 |
| 5.55 | 1.23 | 1.05 | 1.01 | 0.40 | 0.58 | 1.55 |
| 5.65 | 1.29 | 0.90 | 1.10 | 0.24 | 0.77 | 1.36 |
| 5.75 | 1.19 | 0.84 | 1.16 | 0.15 | 0.91 | 1.17 |
| 5.85 | 1.02 | 0.86 | 1.20 | 0.20 | 1.14 | 0.96 |
| 5.95 | 0.88 | 0.93 | 1.18 | 0.24 | 1.31 | 0.97 |

At 850 K:

| r (Å) | Br–Br | Br–Sm | Br–Au | Sm–Sm | Sm–Au | Au–Au |
| --- | --- | --- | --- | --- | --- | --- |
| 2.25 | 0 | 0 | 0.01 | 0 | 0 | 0 |
| 2.35 | 0 | 0 | 0.13 | 0 | 0 | 0.12 |
| 2.45 | 0 | 0 | 0.58 | 0 | 0 | 2.76 |
| 2.55 | 0 | 0.14 | 0.79 | 0 | 0 | 10.51 |
| 2.65 | 0 | 1.13 | 0.78 | 0 | 0.07 | 18.01 |
| 2.75 | 0 | 3.60 | 0.74 | 0 | 0.36 | 16.71 |
| 2.85 | 0 | 5.92 | 0.67 | 0 | 0.82 | 10.54 |
| 2.95 | 0.01 | 6.08 | 0.72 | 0 | 1.67 | 5.96 |
| 3.05 | 0.06 | 4.78 | 0.70 | 0 | 2.11 | 3.72 |
| 3.15 | 0.23 | 3.06 | 0.74 | 0 | 2.53 | 2.32 |
| 3.25 | 0.59 | 1.90 | 0.81 | 0 | 2.25 | 1.70 |
| 3.35 | 1.15 | 1.14 | 0.85 | 0 | 1.93 | 1.56 |
| 3.45 | 1.73 | 0.80 | 0.87 | 0 | 1.71 | 0.82 |
| 3.55 | 2.37 | 0.47 | 0.91 | 0.01 | 1.44 | 1.03 |
| 3.65 | 2.73 | 0.34 | 0.87 | 0.07 | 1.35 | 0.71 |
| 3.75 | 2.78 | 0.27 | 0.85 | 0.25 | 1.28 | 0.79 |
| 3.85 | 2.72 | 0.20 | 0.85 | 0.65 | 1.20 | 0.76 |
| 3.95 | 2.46 | 0.19 | 0.89 | 1.44 | 1.07 | 0.89 |
| 4.05 | 2.13 | 0.17 | 0.89 | 2.11 | 1.05 | 0.99 |
| 4.15 | 1.71 | 0.15 | 0.90 | 2.57 | 0.96 | 0.74 |
| 4.25 | 1.41 | 0.15 | 0.94 | 2.33 | 0.93 | 0.81 |
| 4.35 | 1.15 | 0.14 | 0.94 | 1.75 | 0.96 | 1.05 |
| 4.45 | 0.87 | 0.16 | 0.90 | 1.02 | 0.77 | 0.92 |
| 4.55 | 0.67 | 0.22 | 0.93 | 0.95 | 0.82 | 1.17 |
| 4.65 | 0.59 | 0.30 | 0.90 | 0.95 | 0.83 | 1.45 |
| 4.75 | 0.48 | 0.46 | 0.97 | 1.05 | 0.64 | 1.67 |
| 4.85 | 0.44 | 0.58 | 0.95 | 1.48 | 0.70 | 1.83 |
| 4.95 | 0.44 | 0.78 | 1.00 | 1.70 | 0.66 | 1.90 |
| 5.05 | 0.44 | 0.91 | 1.03 | 1.61 | 0.70 | 2.03 |
| 5.15 | 0.57 | 1.08 | 0.96 | 1.51 | 0.76 | 2.11 |
| 5.25 | 0.68 | 1.17 | 0.98 | 1.25 | 0.80 | 2.51 |
| 5.35 | 0.82 | 1.21 | 0.89 | 1.16 | 0.79 | 2.32 |
| 5.45 | 0.95 | 1.15 | 0.89 | 0.95 | 0.73 | 1.98 |
| 5.55 | 1.07 | 1.06 | 0.91 | 0.61 | 0.84 | 1.65 |
| 5.65 | 1.09 | 0.96 | 0.97 | 0.55 | 0.89 | 1.45 |
| 5.75 | 1.02 | 0.97 | 1.05 | 0.44 | 0.93 | 1.12 |
| 5.85 | 0.95 | 0.98 | 1.00 | 0.43 | 0.92 | 1.06 |
| 5.95 | 0.84 | 1.05 | 1.06 | 0.42 | 0.93 | 0.93 |

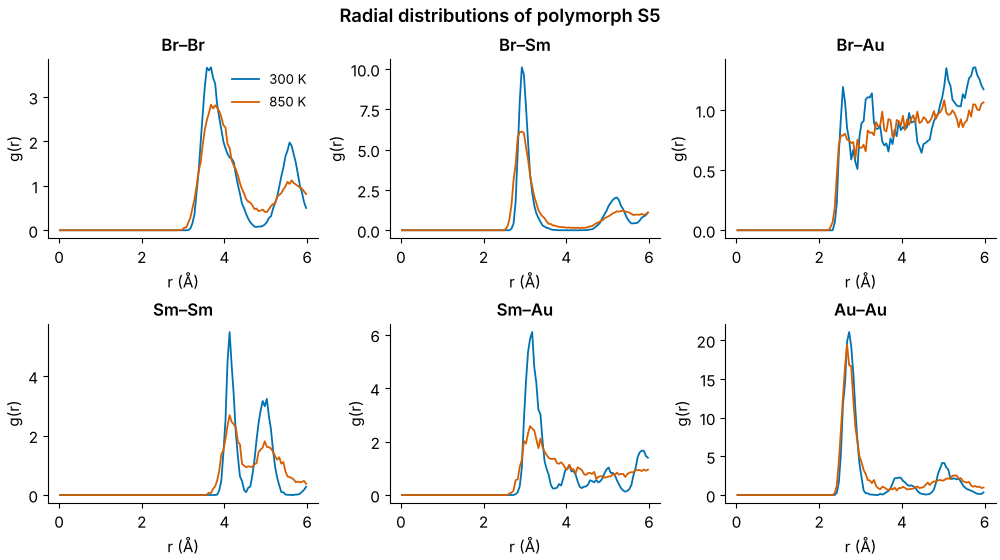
The radial distribution of each pair of elements in polymorph S5, at 300 and 850 K.

The number of neighbours is the integral of 4πr²ρ g(r) out to the minimum after the first peak, on the finer steps. A peak under 0.8 doesn't count, and a pair is left out unless g(r), smoothed, then falls to under 1 and under 0.6 of the peak within the range gathered.

| T (K) | Pair | Peak (Å) | Height | Minimum (Å) | Of the second round the first | Of the first round the second |
| --- | --- | --- | --- | --- | --- | --- |
| 300 | Br–Br | 3.68 | 3.7 | 4.85 | 10.02 | 10.02 |
| 450 | Br–Br | 3.68 | 3.5 | 4.85 | 10.02 | 10.02 |
| 575 | Br–Br | 3.73 | 3.3 | 4.85 | 10.00 | 10.00 |
| 700 | Br–Br | 3.73 | 3.2 | 4.85 | 9.95 | 9.95 |
| 850 | Br–Br | 3.68 | 2.8 | 5.00 | 10.27 | 10.27 |
| 300 | Br–Sm | 2.93 | 10.1 | 4.20 | 2.55 | 7.00 |
| 450 | Br–Sm | 2.93 | 8.6 | 4.25 | 2.55 | 7.00 |
| 575 | Br–Sm | 2.93 | 7.7 | 4.15 | 2.54 | 7.00 |
| 700 | Br–Sm | 2.93 | 6.9 | 4.20 | 2.54 | 6.99 |
| 850 | Br–Sm | 2.93 | 6.1 | 4.35 | 2.56 | 7.03 |
| 300 | Br–Au | 2.58 | 1.2 | 2.90 | 0.19 | 0.70 |
| 300 | Sm–Sm | 4.12 | 5.5 | 4.55 | 2.25 | 2.25 |
| 450 | Sm–Sm | 4.12 | 4.0 | 4.55 | 2.24 | 2.24 |
| 575 | Sm–Sm | 4.12 | 3.6 | 4.55 | 2.19 | 2.19 |
| 700 | Sm–Sm | 4.17 | 3.0 | 4.60 | 2.18 | 2.18 |
| 850 | Sm–Sm | 4.12 | 2.7 | 4.60 | 2.08 | 2.08 |
| 300 | Sm–Au | 3.18 | 6.1 | 3.75 | 1.75 | 2.33 |
| 450 | Sm–Au | 3.18 | 5.4 | 5.45 | 3.24 | 4.32 |
| 575 | Sm–Au | 3.18 | 4.0 | 5.40 | 3.15 | 4.20 |
| 700 | Sm–Au | 3.12 | 3.5 | 5.25 | 2.98 | 3.98 |
| 850 | Sm–Au | 3.12 | 2.6 | 4.95 | 2.58 | 3.44 |
| 300 | Au–Au | 2.73 | 21.1 | 3.35 | 3.67 | 3.67 |
| 450 | Au–Au | 2.73 | 19.2 | 4.60 | 5.00 | 5.00 |
| 575 | Au–Au | 2.68 | 16.2 | 4.55 | 5.04 | 5.04 |
| 700 | Au–Au | 2.68 | 16.5 | 4.45 | 4.95 | 4.95 |
| 850 | Au–Au | 2.68 | 19.4 | 3.70 | 4.06 | 4.06 |

### Vibrational spectra

Each element's spectrum is the power of the Fourier transform of its velocities, in overlapping windows of 4 ps, with the frequencies corrected for the time step. For comparison the 648 harmonic modes of the same box were found at 0 K by finite displacements, up to 6.3 THz, and none is imaginary beyond 0.3i THz. The difference between the two is from expansion and anharmonic motion.

The spectrum of Br in 1/THz, smoothed by a Gaussian of σ = 0.15 THz, up to 7.1 THz and without the empty rows:

| THz | Harmonic | 300 K | 450 K | 575 K | 700 K | 850 K |
| --- | --- | --- | --- | --- | --- | --- |
| 0.12 | 0.011 | 0.015 | 0.004 | 0.007 | 0.010 | 0.017 |
| 0.38 | 0.013 | 0.022 | 0.012 | 0.019 | 0.025 | 0.043 |
| 0.62 | 0.022 | 0.036 | 0.032 | 0.046 | 0.053 | 0.083 |
| 0.88 | 0.056 | 0.067 | 0.069 | 0.084 | 0.087 | 0.122 |
| 1.12 | 0.080 | 0.097 | 0.110 | 0.116 | 0.116 | 0.143 |
| 1.38 | 0.114 | 0.121 | 0.143 | 0.141 | 0.140 | 0.158 |
| 1.62 | 0.154 | 0.137 | 0.157 | 0.157 | 0.158 | 0.185 |
| 1.88 | 0.164 | 0.150 | 0.168 | 0.174 | 0.188 | 0.219 |
| 2.12 | 0.169 | 0.177 | 0.202 | 0.202 | 0.225 | 0.239 |
| 2.38 | 0.204 | 0.219 | 0.239 | 0.225 | 0.250 | 0.245 |
| 2.62 | 0.242 | 0.247 | 0.251 | 0.240 | 0.265 | 0.252 |
| 2.88 | 0.244 | 0.260 | 0.259 | 0.270 | 0.284 | 0.263 |
| 3.12 | 0.248 | 0.294 | 0.285 | 0.305 | 0.304 | 0.277 |
| 3.38 | 0.302 | 0.330 | 0.315 | 0.325 | 0.312 | 0.281 |
| 3.62 | 0.341 | 0.343 | 0.331 | 0.329 | 0.305 | 0.261 |
| 3.88 | 0.355 | 0.332 | 0.318 | 0.306 | 0.279 | 0.230 |
| 4.12 | 0.316 | 0.297 | 0.282 | 0.257 | 0.233 | 0.200 |
| 4.38 | 0.278 | 0.240 | 0.225 | 0.200 | 0.184 | 0.169 |
| 4.62 | 0.225 | 0.183 | 0.167 | 0.157 | 0.149 | 0.140 |
| 4.88 | 0.157 | 0.146 | 0.133 | 0.130 | 0.119 | 0.116 |
| 5.12 | 0.148 | 0.111 | 0.101 | 0.097 | 0.088 | 0.093 |
| 5.38 | 0.101 | 0.065 | 0.062 | 0.061 | 0.060 | 0.070 |
| 5.62 | 0.030 | 0.031 | 0.035 | 0.036 | 0.039 | 0.049 |
| 5.88 | 0.002 | 0.017 | 0.022 | 0.025 | 0.027 | 0.032 |
| 6.12 | 0.004 | 0.013 | 0.016 | 0.018 | 0.019 | 0.022 |
| 6.38 | 0.012 | 0.010 | 0.012 | 0.014 | 0.015 | 0.016 |
| 6.62 | 0.002 | 0.007 | 0.008 | 0.011 | 0.011 | 0.012 |
| 6.88 | 0.000 | 0.005 | 0.006 | 0.008 | 0.009 | 0.010 |
| 7.12 | 0.000 | 0.004 | 0.005 | 0.006 | 0.007 | 0.008 |

The spectrum of Sm in 1/THz, smoothed by a Gaussian of σ = 0.15 THz, up to 7.1 THz and without the empty rows:

| THz | Harmonic | 300 K | 450 K | 575 K | 700 K | 850 K |
| --- | --- | --- | --- | --- | --- | --- |
| 0.12 | 0.021 | 0.030 | 0.009 | 0.014 | 0.020 | 0.036 |
| 0.38 | 0.025 | 0.043 | 0.023 | 0.037 | 0.051 | 0.093 |
| 0.62 | 0.042 | 0.072 | 0.066 | 0.094 | 0.115 | 0.186 |
| 0.88 | 0.113 | 0.140 | 0.144 | 0.176 | 0.195 | 0.268 |
| 1.12 | 0.165 | 0.211 | 0.241 | 0.250 | 0.264 | 0.291 |
| 1.38 | 0.251 | 0.267 | 0.322 | 0.303 | 0.301 | 0.262 |
| 1.62 | 0.318 | 0.280 | 0.323 | 0.298 | 0.274 | 0.223 |
| 1.88 | 0.299 | 0.244 | 0.262 | 0.243 | 0.228 | 0.204 |
| 2.12 | 0.228 | 0.211 | 0.229 | 0.203 | 0.212 | 0.204 |
| 2.38 | 0.211 | 0.212 | 0.216 | 0.190 | 0.218 | 0.201 |
| 2.62 | 0.196 | 0.210 | 0.189 | 0.178 | 0.204 | 0.185 |
| 2.88 | 0.161 | 0.181 | 0.161 | 0.166 | 0.174 | 0.167 |
| 3.12 | 0.132 | 0.163 | 0.154 | 0.167 | 0.169 | 0.157 |
| 3.38 | 0.153 | 0.170 | 0.167 | 0.177 | 0.175 | 0.155 |
| 3.62 | 0.161 | 0.187 | 0.181 | 0.186 | 0.179 | 0.157 |
| 3.88 | 0.192 | 0.194 | 0.186 | 0.191 | 0.182 | 0.156 |
| 4.12 | 0.192 | 0.196 | 0.191 | 0.190 | 0.175 | 0.151 |
| 4.38 | 0.224 | 0.198 | 0.189 | 0.180 | 0.163 | 0.147 |
| 4.62 | 0.228 | 0.191 | 0.175 | 0.170 | 0.156 | 0.146 |
| 4.88 | 0.203 | 0.185 | 0.168 | 0.166 | 0.144 | 0.142 |
| 5.12 | 0.231 | 0.165 | 0.147 | 0.142 | 0.119 | 0.124 |
| 5.38 | 0.183 | 0.106 | 0.096 | 0.093 | 0.082 | 0.097 |
| 5.62 | 0.055 | 0.048 | 0.050 | 0.051 | 0.050 | 0.067 |
| 5.88 | 0.003 | 0.021 | 0.027 | 0.030 | 0.031 | 0.042 |
| 6.12 | 0.000 | 0.013 | 0.017 | 0.021 | 0.022 | 0.026 |
| 6.38 | 0.001 | 0.009 | 0.012 | 0.015 | 0.017 | 0.019 |
| 6.62 | 0.000 | 0.007 | 0.009 | 0.012 | 0.014 | 0.014 |
| 6.88 | 0.000 | 0.006 | 0.007 | 0.009 | 0.011 | 0.012 |
| 7.12 | 0.000 | 0.004 | 0.006 | 0.007 | 0.008 | 0.009 |

The spectrum of Au in 1/THz, smoothed by a Gaussian of σ = 0.15 THz, up to 7.1 THz and without the empty rows:

| THz | Harmonic | 300 K | 450 K | 575 K | 700 K | 850 K |
| --- | --- | --- | --- | --- | --- | --- |
| 0.12 | 0.026 | 0.035 | 0.017 | 0.038 | 0.056 | 0.139 |
| 0.38 | 0.034 | 0.056 | 0.065 | 0.103 | 0.135 | 0.228 |
| 0.62 | 0.088 | 0.120 | 0.178 | 0.224 | 0.271 | 0.316 |
| 0.88 | 0.244 | 0.246 | 0.294 | 0.331 | 0.377 | 0.345 |
| 1.12 | 0.324 | 0.338 | 0.364 | 0.391 | 0.402 | 0.328 |
| 1.38 | 0.407 | 0.343 | 0.382 | 0.391 | 0.359 | 0.294 |
| 1.62 | 0.327 | 0.308 | 0.351 | 0.316 | 0.277 | 0.254 |
| 1.88 | 0.294 | 0.300 | 0.300 | 0.243 | 0.216 | 0.222 |
| 2.12 | 0.331 | 0.280 | 0.241 | 0.204 | 0.186 | 0.194 |
| 2.38 | 0.257 | 0.232 | 0.211 | 0.180 | 0.171 | 0.173 |
| 2.62 | 0.201 | 0.203 | 0.192 | 0.164 | 0.159 | 0.156 |
| 2.88 | 0.156 | 0.182 | 0.157 | 0.154 | 0.148 | 0.143 |
| 3.12 | 0.129 | 0.158 | 0.128 | 0.147 | 0.141 | 0.130 |
| 3.38 | 0.120 | 0.137 | 0.115 | 0.130 | 0.133 | 0.115 |
| 3.62 | 0.146 | 0.125 | 0.115 | 0.115 | 0.124 | 0.106 |
| 3.88 | 0.141 | 0.118 | 0.112 | 0.113 | 0.112 | 0.105 |
| 4.12 | 0.088 | 0.101 | 0.105 | 0.110 | 0.100 | 0.100 |
| 4.38 | 0.060 | 0.096 | 0.109 | 0.108 | 0.091 | 0.090 |
| 4.62 | 0.092 | 0.116 | 0.117 | 0.108 | 0.086 | 0.084 |
| 4.88 | 0.148 | 0.128 | 0.107 | 0.094 | 0.082 | 0.081 |
| 5.12 | 0.132 | 0.102 | 0.079 | 0.068 | 0.077 | 0.074 |
| 5.38 | 0.069 | 0.056 | 0.052 | 0.051 | 0.070 | 0.064 |
| 5.62 | 0.017 | 0.035 | 0.041 | 0.047 | 0.057 | 0.053 |
| 5.88 | 0.002 | 0.043 | 0.044 | 0.043 | 0.042 | 0.039 |
| 6.12 | 0.035 | 0.049 | 0.042 | 0.035 | 0.030 | 0.025 |
| 6.38 | 0.100 | 0.034 | 0.029 | 0.024 | 0.019 | 0.017 |
| 6.62 | 0.018 | 0.016 | 0.015 | 0.014 | 0.012 | 0.013 |
| 6.88 | 0.000 | 0.007 | 0.008 | 0.008 | 0.008 | 0.010 |
| 7.12 | 0.000 | 0.004 | 0.005 | 0.005 | 0.006 | 0.007 |

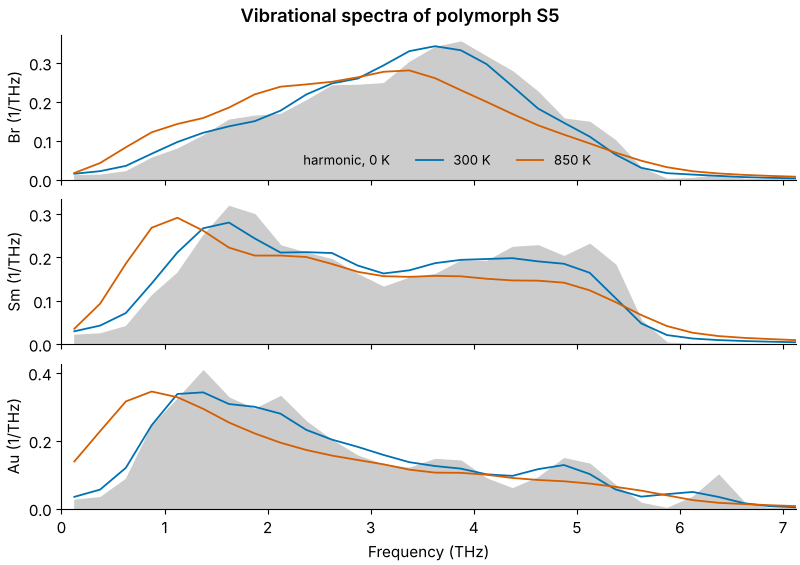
Each element's vibrational spectrum in polymorph S5, from its velocities at 300 and 850 K, over the harmonic spectrum of the same box at 0 K (grey). Each curve has an area of 1.

Each element's mean frequency is the first moment of its spectrum before smoothing, from 0.2 THz to a quarter above the highest harmonic mode. Broad tails count in it, so it can rise while the peaks fall. The table has it in THz, with the error from the scatter between parts of the run, and its change from the harmonic one.

| Element | Harmonic | 300 K | 450 K | 575 K | 700 K | 850 K |
| --- | --- | --- | --- | --- | --- | --- |
| Br | 3.35 | 3.28 ± 0.01 (−2.0%) | 3.24 ± 0.01 (−3.2%) | 3.20 ± 0.03 (−4.3%) | 3.15 ± 0.03 (−5.9%) | 3.04 ± 0.01 (−9.1%) |
| Sm | 3.07 | 2.98 ± 0.02 (−2.9%) | 2.93 ± 0.02 (−4.6%) | 2.92 ± 0.05 (−4.9%) | 2.84 ± 0.04 (−7.4%) | 2.77 ± 0.02 (−9.8%) |
| Au | 2.59 | 2.60 ± 0.02 (+0.5%) | 2.49 ± 0.03 (−3.9%) | 2.41 ± 0.03 (−6.8%) | 2.35 ± 0.04 (−9.1%) | 2.28 ± 0.03 (−11.9%) |

In the heating the potential warned, for 82% of the configurations, that its answers are less reliable.

In the runs beside the melt the potential warned, for 64% of the configurations, that its answers are less reliable.

In the runs at fixed temperatures the potential warned, for 99% of the configurations, that its answers are less reliable.

## Ion migration in Sm4Au3Br11, polymorph S5

Barriers to a vacancy's hops by the climbing-image nudged elastic band, and its diffusion by molecular dynamics, in a learned interatomic potential that is given the cell's charge. It asks whether any ion moves easily enough to conduct. Only single vacancies are followed. Interstitials, the cost of making a vacancy, its trapping by dopants, grain boundaries and electronic conduction are left out, and the nuclei are classical. In the r²SCAN+rVV10 relaxation this structure had no gap, though another spin order or a hybrid functional may open one. In a true metal the charges are only nominal, and a real vacancy would be screened. Runs with vacancies were made only for Br, which needn't be the most mobile ion. No barrier was checked in DFT.

### The cell

The hops below are between the numbered atoms of the cell as the potential relaxed it.

Relaxed again in the learned potential, the cell has 36 atoms, with a = 7.518, b = 8.234 and c = 16.682 Å, α = 96.7°, β = 91.9° and γ = 91.4°. Its volume is 28.459 Å³ per atom, 3.3% less than in r²SCAN+rVV10. This is the smallest cell with its shortest edges, and all directions below refer to it.

(This table is printed above, under “Molecular dynamics of Sm4Au3Br11, polymorph S5”.)

### Hops of a Br vacancy

Taking out one Br ion leaves a cell of charge +1, by the nominal charges, and that was given to the potential. The box was 2×2×1 cells, with 144 sites and a width of 15.0 Å. All energies are differences at one charge. In P-1 the cell's 22 Br sites are of 11 kinds, with 125 distinct hops of up to 6.5 Å. The shortest, and any others needed to join the sites, were calculated, 48 in all. A longer hop, or a way through another element's sites, can be easier, so the barriers below are upper bounds in that respect.

For each hop both ends were relaxed, and a band of seven images between them was relaxed with its highest image climbing to the saddle, until no nudged force was over 0.03 eV/Å. Each band follows, with the moving ion's fractional coordinates. Energies are measured from the lowest point of all the bands, which is the vacancy's lowest form and can lie between two sites. A band can settle on a ridge or fail to converge, so those that failed, and those within 0.25 eV of the highest crossing, were tried twice more from other starts. The lowest is kept.

In hops 1 and 2 the ends merged: once they were relaxed, no atom differed by 0.5 Å between them. There is then no real hop, since the two sites share one split vacancy, and such a pair counts as joined.

Hop 3 takes the ion from the site of atom 22 in cell [0 0 0] to that of atom 18. At the highest image its neighbours are Sm at 2.83, Sm at 3.10, Br at 3.43, Br at 3.45, Br at 3.54, Br at 3.65 Å. The tries that converged had saddles at 0.979, 0.977 and 0.978 eV.

| Path (Å) | x | y | z | Energy (eV) |
| --- | --- | --- | --- | --- |
| 0.00 | 0.421 | 0.564 | 0.325 | 0.001 |
| 0.62 | 0.421 | 0.555 | 0.334 | 0.093 |
| 1.24 | 0.407 | 0.536 | 0.356 | 0.512 |
| 1.84 | 0.387 | 0.513 | 0.381 | 0.885 |
| 2.44 | 0.363 | 0.483 | 0.405 | 0.977 |
| 2.98 | 0.347 | 0.455 | 0.423 | 0.968 |
| 3.53 | 0.338 | 0.427 | 0.441 | 0.927 |
| 4.09 | 0.336 | 0.395 | 0.460 | 0.854 |
| 4.65 | 0.328 | 0.373 | 0.473 | 0.812 |

Hop 4 takes the ion from the site of atom 4 in cell [1 −1 −1] to that of atom 3. At the highest image its neighbours are Au at 3.23, Au at 3.30, Au at 3.47, Au at 3.50, Au at 3.52, Au at 3.56 Å. The tries that converged had saddles at 0.879, 0.879 and 0.879 eV.

| Path (Å) | x | y | z | Energy (eV) |
| --- | --- | --- | --- | --- |
| 0.00 | 1.211 | -0.004 | -0.020 | 0.038 |
| 0.54 | 1.184 | -0.001 | -0.015 | 0.090 |
| 1.09 | 1.136 | -0.003 | -0.005 | 0.294 |
| 1.66 | 1.071 | -0.003 | 0.001 | 0.639 |
| 2.23 | 1.000 | -0.003 | 0.000 | 0.879 |
| 2.77 | 0.933 | -0.001 | -0.001 | 0.662 |
| 3.32 | 0.869 | 0.001 | 0.004 | 0.317 |
| 3.89 | 0.819 | 0.001 | 0.015 | 0.099 |
| 4.47 | 0.789 | 0.004 | 0.020 | 0.039 |

Hop 5 takes the ion from the site of atom 22 in cell [0 0 0] to that of atom 17. At the highest image its neighbours are Sm at 2.82, Sm at 3.06, Br at 3.43, Br at 3.45, Br at 3.51, Br at 3.59 Å. The tries that converged had saddles at 0.979, 0.980 and 0.980 eV.

| Path (Å) | x | y | z | Energy (eV) |
| --- | --- | --- | --- | --- |
| 0.00 | 0.422 | 0.594 | 0.325 | 0.016 |
| 0.48 | 0.424 | 0.602 | 0.331 | 0.063 |
| 0.97 | 0.417 | 0.622 | 0.345 | 0.321 |
| 1.48 | 0.404 | 0.648 | 0.365 | 0.695 |
| 2.01 | 0.385 | 0.679 | 0.386 | 0.922 |
| 2.54 | 0.365 | 0.718 | 0.406 | 0.979 |
| 3.24 | 0.346 | 0.762 | 0.428 | 0.964 |
| 3.95 | 0.337 | 0.812 | 0.451 | 0.897 |
| 4.67 | 0.330 | 0.858 | 0.473 | 0.810 |

Hop 6 takes the ion from the site of atom 20 in cell [0 −1 0] to that of atom 7. At the highest image its neighbours are Sm at 2.85, Sm at 2.88, Br at 3.32, Br at 3.43, Br at 3.45, Br at 3.47 Å. The tries that converged had saddles at 1.028, 1.028 and 1.028 eV.

| Path (Å) | x | y | z | Energy (eV) |
| --- | --- | --- | --- | --- |
| 0.00 | 0.541 | -0.051 | 0.694 | 0.647 |
| 0.54 | 0.513 | -0.030 | 0.704 | 0.703 |
| 1.07 | 0.483 | 0.009 | 0.721 | 0.906 |
| 1.58 | 0.456 | 0.050 | 0.739 | 1.028 |
| 1.98 | 0.432 | 0.082 | 0.752 | 0.944 |
| 2.38 | 0.405 | 0.111 | 0.766 | 0.764 |
| 2.78 | 0.375 | 0.135 | 0.778 | 0.611 |
| 3.16 | 0.349 | 0.153 | 0.788 | 0.541 |
| 3.54 | 0.340 | 0.161 | 0.791 | 0.536 |

Hop 7 takes the ion from the site of atom 20 in cell [0 −1 0] to that of atom 9. At the highest image its neighbours are Sm at 2.88, Sm at 3.21, Br at 3.34, Br at 3.42, Sm at 3.54, Br at 3.62 Å.

| Path (Å) | x | y | z | Energy (eV) |
| --- | --- | --- | --- | --- |
| 0.00 | 0.577 | -0.077 | 0.689 | 0.981 |
| 0.47 | 0.599 | -0.047 | 0.698 | 1.064 |
| 0.95 | 0.627 | -0.005 | 0.710 | 1.289 |
| 1.44 | 0.655 | 0.038 | 0.725 | 1.474 |
| 1.94 | 0.681 | 0.081 | 0.741 | 1.559 |
| 2.52 | 0.719 | 0.118 | 0.765 | 1.455 |
| 3.11 | 0.758 | 0.149 | 0.789 | 1.123 |
| 3.70 | 0.795 | 0.176 | 0.812 | 0.670 |
| 4.32 | 0.818 | 0.190 | 0.824 | 0.538 |

Hop 8 takes the ion from the site of atom 17 in cell [0 −1 0] to that of atom 1. At the highest image its neighbours are Sm at 2.82, Sm at 2.83, Br at 3.35, Br at 3.35, Br at 3.44, Br at 3.44 Å. The tries that converged had saddles at 0.521, 0.522 and 0.520 eV.

| Path (Å) | x | y | z | Energy (eV) |
| --- | --- | --- | --- | --- |
| 0.00 | 0.335 | -0.112 | 0.485 | 0.016 |
| 0.59 | 0.360 | -0.103 | 0.487 | 0.053 |
| 1.18 | 0.403 | -0.080 | 0.492 | 0.188 |
| 1.77 | 0.452 | -0.043 | 0.497 | 0.408 |
| 2.35 | 0.501 | 0.000 | 0.500 | 0.520 |
| 2.94 | 0.551 | 0.044 | 0.504 | 0.400 |
| 3.53 | 0.600 | 0.081 | 0.509 | 0.178 |
| 4.09 | 0.641 | 0.103 | 0.513 | 0.052 |
| 4.65 | 0.663 | 0.111 | 0.515 | 0.016 |

Hop 9 takes the ion from the site of atom 18 in cell [0 0 0] to that of atom 1. At the highest image its neighbours are Sm at 2.82, Sm at 2.83, Br at 3.30, Br at 3.31, Br at 3.41, Br at 3.47 Å. The tries that converged had saddles at 0.520, 0.520 and 0.520 eV.

| Path (Å) | x | y | z | Energy (eV) |
| --- | --- | --- | --- | --- |
| 0.00 | 0.336 | 0.347 | 0.485 | 0.016 |
| 0.59 | 0.362 | 0.338 | 0.487 | 0.059 |
| 1.17 | 0.403 | 0.315 | 0.489 | 0.208 |
| 1.73 | 0.449 | 0.280 | 0.492 | 0.427 |
| 2.28 | 0.496 | 0.244 | 0.495 | 0.520 |
| 2.84 | 0.545 | 0.207 | 0.500 | 0.399 |
| 3.41 | 0.594 | 0.176 | 0.505 | 0.178 |
| 3.97 | 0.637 | 0.157 | 0.511 | 0.040 |
| 4.53 | 0.664 | 0.149 | 0.514 | 0.001 |

Hop 10 takes the ion from the site of atom 18 in cell [0 0 0] to that of atom 2. At the highest image its neighbours are Sm at 2.83, Sm at 2.83, Br at 3.25, Br at 3.25, Br at 3.44, Br at 3.45 Å. The tries that converged had saddles at 0.546, 0.546 and 0.545 eV.

| Path (Å) | x | y | z | Energy (eV) |
| --- | --- | --- | --- | --- |
| 0.00 | 0.337 | 0.387 | 0.487 | 0.001 |
| 0.56 | 0.361 | 0.396 | 0.488 | 0.039 |
| 1.14 | 0.405 | 0.421 | 0.493 | 0.188 |
| 1.72 | 0.454 | 0.460 | 0.497 | 0.434 |
| 2.29 | 0.504 | 0.503 | 0.500 | 0.545 |
| 2.88 | 0.554 | 0.546 | 0.503 | 0.400 |
| 3.45 | 0.602 | 0.584 | 0.508 | 0.158 |
| 4.02 | 0.644 | 0.606 | 0.512 | 0.030 |
| 4.58 | 0.663 | 0.613 | 0.513 | 0.000 |

Hop 11 takes the ion from the site of atom 18 in cell [0 0 0] to that of atom 16. At the highest image its neighbours are Sm at 2.81, Sm at 3.16, Br at 3.38, Br at 3.42, Br at 3.50, Br at 3.61 Å. The tries that converged had saddles at 0.760, 0.759 and 0.760 eV.

| Path (Å) | x | y | z | Energy (eV) |
| --- | --- | --- | --- | --- |
| 0.00 | 0.328 | 0.355 | 0.475 | 0.535 |
| 0.51 | 0.338 | 0.331 | 0.465 | 0.565 |
| 1.02 | 0.343 | 0.292 | 0.448 | 0.655 |
| 1.55 | 0.353 | 0.255 | 0.431 | 0.719 |
| 2.08 | 0.369 | 0.218 | 0.414 | 0.759 |
| 2.71 | 0.392 | 0.177 | 0.388 | 0.661 |
| 3.36 | 0.413 | 0.138 | 0.361 | 0.328 |
| 4.02 | 0.425 | 0.108 | 0.335 | 0.077 |
| 4.69 | 0.430 | 0.091 | 0.318 | 0.002 |

Hop 12 takes the ion from the site of atom 17 in cell [0 −1 0] to that of atom 16. At the highest image its neighbours are Sm at 2.80, Sm at 3.22, Br at 3.39, Br at 3.43, Br at 3.52, Br at 3.65 Å. The tries that converged had saddles at 0.769, 0.770 and 0.769 eV.

| Path (Å) | x | y | z | Energy (eV) |
| --- | --- | --- | --- | --- |
| 0.00 | 0.328 | -0.125 | 0.474 | 0.534 |
| 0.49 | 0.334 | -0.104 | 0.462 | 0.578 |
| 0.99 | 0.337 | -0.074 | 0.446 | 0.665 |
| 1.51 | 0.347 | -0.045 | 0.429 | 0.728 |
| 2.03 | 0.362 | -0.018 | 0.411 | 0.769 |
| 2.65 | 0.384 | 0.011 | 0.386 | 0.672 |
| 3.27 | 0.407 | 0.039 | 0.360 | 0.350 |
| 3.92 | 0.423 | 0.059 | 0.336 | 0.096 |
| 4.57 | 0.430 | 0.070 | 0.319 | 0.016 |

Hop 13 takes the ion from the site of atom 8 in cell [0 −1 0] to that of atom 3. At the highest image its neighbours are Au at 2.71, Sm at 2.82, Au at 3.38, Br at 3.41, Au at 3.56, Br at 3.62 Å. The tries that converged had saddles at 0.806, 0.806 and 0.807 eV.

| Path (Å) | x | y | z | Energy (eV) |
| --- | --- | --- | --- | --- |
| 0.00 | 0.695 | -0.178 | 0.194 | 0.035 |
| 0.54 | 0.704 | -0.165 | 0.182 | 0.076 |
| 1.07 | 0.723 | -0.144 | 0.160 | 0.255 |
| 1.61 | 0.750 | -0.111 | 0.140 | 0.552 |
| 2.14 | 0.774 | -0.078 | 0.119 | 0.745 |
| 2.69 | 0.789 | -0.049 | 0.094 | 0.806 |
| 3.15 | 0.787 | -0.029 | 0.072 | 0.784 |
| 3.62 | 0.777 | -0.013 | 0.050 | 0.694 |
| 4.09 | 0.773 | -0.002 | 0.033 | 0.650 |

Hop 14 takes the ion from the site of atom 20 in cell [0 0 0] to that of atom 12. At the highest image its neighbours are Sm at 2.86, Sm at 3.24, Br at 3.37, Br at 3.41, Br at 3.53, Sm at 3.60 Å. The tries that converged had saddles at 1.119, 1.123 and 1.119 eV.

| Path (Å) | x | y | z | Energy (eV) |
| --- | --- | --- | --- | --- |
| 0.00 | 0.578 | 0.916 | 0.691 | 0.635 |
| 0.52 | 0.593 | 0.894 | 0.701 | 0.681 |
| 1.03 | 0.620 | 0.860 | 0.715 | 0.876 |
| 1.52 | 0.646 | 0.826 | 0.730 | 1.038 |
| 2.02 | 0.671 | 0.793 | 0.747 | 1.119 |
| 2.57 | 0.705 | 0.769 | 0.769 | 1.035 |
| 3.12 | 0.741 | 0.752 | 0.791 | 0.803 |
| 3.67 | 0.775 | 0.739 | 0.812 | 0.601 |
| 4.21 | 0.803 | 0.732 | 0.830 | 0.536 |

Hop 15 takes the ion from the site of atom 16 in cell [0 0 0] to that of atom 5. At the highest image its neighbours are Sm at 2.84, Sm at 2.89, Br at 3.39, Br at 3.40, Br at 3.40, Br at 3.50 Å. The tries that converged had saddles at 1.155, 1.156 and 1.156 eV.

| Path (Å) | x | y | z | Energy (eV) |
| --- | --- | --- | --- | --- |
| 0.00 | 0.455 | 0.101 | 0.310 | 0.696 |
| 0.44 | 0.472 | 0.112 | 0.303 | 0.720 |
| 0.87 | 0.496 | 0.137 | 0.290 | 0.870 |
| 1.29 | 0.516 | 0.164 | 0.277 | 1.065 |
| 1.69 | 0.537 | 0.191 | 0.263 | 1.155 |
| 2.22 | 0.572 | 0.224 | 0.245 | 1.021 |
| 2.75 | 0.613 | 0.251 | 0.228 | 0.759 |
| 3.28 | 0.652 | 0.272 | 0.213 | 0.575 |
| 3.79 | 0.678 | 0.287 | 0.205 | 0.537 |

Hop 16 takes the ion from the site of atom 14 in cell [0 0 0] to that of atom 7. At the highest image its neighbours are Sm at 2.77, Sm at 2.80, Br at 3.34, Br at 3.40, Br at 3.45, Br at 3.50 Å.

| Path (Å) | x | y | z | Energy (eV) |
| --- | --- | --- | --- | --- |
| 0.00 | 0.558 | 0.402 | 0.683 | 0.650 |
| 0.51 | 0.532 | 0.388 | 0.689 | 0.688 |
| 1.03 | 0.495 | 0.363 | 0.701 | 0.905 |
| 1.57 | 0.459 | 0.331 | 0.718 | 1.248 |
| 2.11 | 0.423 | 0.298 | 0.736 | 1.420 |
| 2.57 | 0.395 | 0.272 | 0.753 | 1.302 |
| 3.03 | 0.369 | 0.246 | 0.770 | 1.040 |
| 3.50 | 0.343 | 0.224 | 0.785 | 0.847 |
| 3.97 | 0.325 | 0.207 | 0.793 | 0.810 |

Hop 17 takes the ion from the site of atom 21 in cell [0 0 0] to that of atom 6. At the highest image its neighbours are Sm at 2.82, Br at 3.36, Sm at 3.39, Br at 3.44, Sm at 3.69, Br at 3.72 Å. The tries that converged had saddles at 0.916, 0.908 and 0.909 eV.

| Path (Å) | x | y | z | Energy (eV) |
| --- | --- | --- | --- | --- |
| 0.00 | 0.083 | 0.417 | 0.659 | 0.696 |
| 0.52 | 0.098 | 0.434 | 0.678 | 0.735 |
| 1.04 | 0.119 | 0.456 | 0.698 | 0.833 |
| 1.59 | 0.147 | 0.485 | 0.718 | 0.908 |
| 2.16 | 0.177 | 0.522 | 0.741 | 0.813 |
| 2.74 | 0.207 | 0.567 | 0.762 | 0.566 |
| 3.33 | 0.239 | 0.616 | 0.779 | 0.304 |
| 3.92 | 0.272 | 0.664 | 0.792 | 0.065 |
| 4.51 | 0.290 | 0.688 | 0.799 | 0.001 |

Hop 18 takes the ion from the site of atom 13 in cell [0 0 0] to that of atom 8. At the highest image its neighbours are Sm at 2.82, Br at 3.32, Br at 3.40, Sm at 3.43, Sm at 3.51, Br at 3.52 Å. The tries that converged had saddles at 0.909, 0.908 and 0.908 eV.

| Path (Å) | x | y | z | Energy (eV) |
| --- | --- | --- | --- | --- |
| 0.00 | 0.920 | 0.604 | 0.341 | 0.649 |
| 0.60 | 0.901 | 0.614 | 0.319 | 0.710 |
| 1.20 | 0.872 | 0.627 | 0.298 | 0.836 |
| 1.77 | 0.839 | 0.646 | 0.277 | 0.908 |
| 2.34 | 0.809 | 0.675 | 0.256 | 0.790 |
| 2.90 | 0.780 | 0.711 | 0.237 | 0.561 |
| 3.45 | 0.749 | 0.750 | 0.222 | 0.306 |
| 4.02 | 0.716 | 0.789 | 0.210 | 0.059 |
| 4.58 | 0.700 | 0.808 | 0.204 | 0.001 |

Hop 19 takes the ion from the site of atom 19 in cell [0 1 0] to that of atom 8. At the highest image its neighbours are Sm at 2.78, Br at 3.37, Br at 3.40, Br at 3.45, Sm at 3.65, Sm at 3.66 Å. The tries that converged had saddles at 1.060, 1.061 and 1.060 eV.

| Path (Å) | x | y | z | Energy (eV) |
| --- | --- | --- | --- | --- |
| 0.00 | 0.929 | 1.089 | 0.344 | 0.647 |
| 0.50 | 0.914 | 1.072 | 0.326 | 0.691 |
| 1.01 | 0.894 | 1.051 | 0.308 | 0.815 |
| 1.52 | 0.869 | 1.022 | 0.288 | 0.976 |
| 2.04 | 0.841 | 0.989 | 0.269 | 1.060 |
| 2.66 | 0.803 | 0.947 | 0.246 | 0.884 |
| 3.28 | 0.764 | 0.895 | 0.227 | 0.537 |
| 3.91 | 0.724 | 0.840 | 0.211 | 0.140 |
| 4.55 | 0.699 | 0.811 | 0.203 | 0.016 |

Hop 20 takes the ion from the site of atom 14 in cell [0 0 0] to that of atom 6. At the highest image its neighbours are Sm at 2.77, Sm at 2.80, Br at 3.34, Br at 3.38, Br at 3.43, Br at 3.53 Å.

| Path (Å) | x | y | z | Energy (eV) |
| --- | --- | --- | --- | --- |
| 0.00 | 0.561 | 0.440 | 0.681 | 0.695 |
| 0.56 | 0.535 | 0.454 | 0.686 | 0.738 |
| 1.13 | 0.494 | 0.484 | 0.699 | 0.975 |
| 1.69 | 0.454 | 0.523 | 0.716 | 1.341 |
| 2.24 | 0.417 | 0.564 | 0.735 | 1.515 |
| 2.75 | 0.386 | 0.600 | 0.753 | 1.356 |
| 3.26 | 0.357 | 0.634 | 0.772 | 1.045 |
| 3.76 | 0.330 | 0.661 | 0.788 | 0.847 |
| 4.25 | 0.313 | 0.676 | 0.796 | 0.810 |

Hop 21 takes the ion from the site of atom 19 in cell [0 0 0] to that of atom 5. At the highest image its neighbours are Sm at 2.79, Br at 3.37, Br at 3.40, Br at 3.51, Sm at 3.56, Sm at 3.68 Å. The tries that converged had saddles at 1.104, 1.109 and 1.102 eV.

| Path (Å) | x | y | z | Energy (eV) |
| --- | --- | --- | --- | --- |
| 0.00 | 0.928 | 0.103 | 0.347 | 0.693 |
| 0.48 | 0.915 | 0.111 | 0.331 | 0.732 |
| 0.97 | 0.898 | 0.122 | 0.314 | 0.849 |
| 1.46 | 0.875 | 0.138 | 0.296 | 1.002 |
| 1.97 | 0.849 | 0.159 | 0.277 | 1.102 |
| 2.66 | 0.809 | 0.194 | 0.250 | 0.920 |
| 3.37 | 0.767 | 0.240 | 0.228 | 0.532 |
| 4.07 | 0.726 | 0.288 | 0.211 | 0.124 |
| 4.79 | 0.706 | 0.310 | 0.201 | 0.017 |

Hop 22 takes the ion from the site of atom 6 in cell [0 0 0] to that of atom 4. At the highest image its neighbours are Au at 2.56, Sm at 2.81, Br at 3.38, Br at 3.53, Br at 3.69, Au at 3.76 Å. The tries that converged had saddles at 0.832, 0.832 and 0.831 eV.

| Path (Å) | x | y | z | Energy (eV) |
| --- | --- | --- | --- | --- |
| 0.00 | 0.297 | 0.703 | 0.811 | 0.039 |
| 0.58 | 0.286 | 0.720 | 0.823 | 0.072 |
| 1.16 | 0.265 | 0.758 | 0.844 | 0.264 |
| 1.74 | 0.236 | 0.808 | 0.863 | 0.592 |
| 2.33 | 0.211 | 0.860 | 0.884 | 0.781 |
| 2.93 | 0.198 | 0.909 | 0.911 | 0.831 |
| 3.46 | 0.203 | 0.946 | 0.935 | 0.816 |
| 3.99 | 0.219 | 0.977 | 0.959 | 0.736 |
| 4.52 | 0.228 | 0.993 | 0.975 | 0.694 |

Hop 23 takes the ion from the site of atom 22 in cell [0 0 0] to that of atom 10. At the highest image its neighbours are Sm at 2.75, Br at 3.38, Br at 3.48, Sm at 3.49, Br at 3.49, Au at 3.63 Å.

| Path (Å) | x | y | z | Energy (eV) |
| --- | --- | --- | --- | --- |
| 0.00 | 0.412 | 0.580 | 0.320 | 0.981 |
| 0.65 | 0.397 | 0.600 | 0.313 | 1.020 |
| 1.29 | 0.357 | 0.647 | 0.298 | 1.337 |
| 1.92 | 0.319 | 0.692 | 0.278 | 1.640 |
| 2.54 | 0.279 | 0.723 | 0.253 | 1.808 |
| 3.12 | 0.244 | 0.739 | 0.228 | 1.583 |
| 3.70 | 0.215 | 0.758 | 0.203 | 1.082 |
| 4.28 | 0.197 | 0.783 | 0.186 | 0.848 |
| 4.85 | 0.185 | 0.791 | 0.179 | 0.810 |

Hop 24 takes the ion from the site of atom 12 in cell [0 −1 −1] to that of atom 3. At the highest image its neighbours are Au at 2.73, Sm at 2.77, Br at 3.30, Au at 3.35, Br at 3.49, Au at 3.73 Å. The tries that converged had saddles at 0.930, 0.926 and 0.926 eV.

| Path (Å) | x | y | z | Energy (eV) |
| --- | --- | --- | --- | --- |
| 0.00 | 0.804 | -0.258 | -0.158 | 0.036 |
| 0.50 | 0.807 | -0.236 | -0.141 | 0.089 |
| 1.00 | 0.816 | -0.203 | -0.118 | 0.324 |
| 1.51 | 0.825 | -0.163 | -0.096 | 0.631 |
| 2.01 | 0.826 | -0.123 | -0.073 | 0.851 |
| 2.51 | 0.817 | -0.085 | -0.049 | 0.926 |
| 3.06 | 0.799 | -0.048 | -0.023 | 0.823 |
| 3.59 | 0.781 | -0.020 | 0.001 | 0.667 |
| 4.11 | 0.777 | -0.004 | 0.016 | 0.633 |

Hop 25 takes the ion from the site of atom 14 in cell [0 0 0] to that of atom 12. At the highest image its neighbours are Sm at 2.76, Br at 3.33, Br at 3.49, Sm at 3.54, Br at 3.64, Sm at 3.71 Å.

| Path (Å) | x | y | z | Energy (eV) |
| --- | --- | --- | --- | --- |
| 0.00 | 0.586 | 0.426 | 0.684 | 0.632 |
| 0.57 | 0.614 | 0.466 | 0.695 | 0.764 |
| 1.14 | 0.650 | 0.516 | 0.710 | 1.039 |
| 1.71 | 0.684 | 0.565 | 0.729 | 1.282 |
| 2.28 | 0.718 | 0.606 | 0.752 | 1.398 |
| 2.77 | 0.741 | 0.637 | 0.773 | 1.272 |
| 3.26 | 0.763 | 0.667 | 0.794 | 1.029 |
| 3.74 | 0.784 | 0.692 | 0.814 | 0.857 |
| 4.22 | 0.801 | 0.712 | 0.828 | 0.811 |

Hop 26 takes the ion from the site of atom 10 in cell [1 0 0] to that of atom 8. At the highest image its neighbours are Au at 2.50, Au at 3.13, Br at 3.55, Br at 3.62, Br at 3.65, Sm at 4.11 Å.

| Path (Å) | x | y | z | Energy (eV) |
| --- | --- | --- | --- | --- |
| 0.00 | 1.181 | 0.803 | 0.177 | 0.651 |
| 0.58 | 1.141 | 0.810 | 0.177 | 0.758 |
| 1.17 | 1.071 | 0.815 | 0.176 | 1.229 |
| 1.76 | 0.998 | 0.807 | 0.177 | 1.645 |
| 2.34 | 0.926 | 0.790 | 0.175 | 1.781 |
| 2.93 | 0.856 | 0.772 | 0.175 | 1.655 |
| 3.53 | 0.785 | 0.781 | 0.182 | 1.331 |
| 4.13 | 0.730 | 0.799 | 0.192 | 1.038 |
| 4.73 | 0.701 | 0.804 | 0.198 | 0.981 |

Hop 27 takes the ion from the site of atom 19 in cell [0 0 0] to that of atom 16. At the highest image its neighbours are Sm at 2.77, Sm at 2.84, Br at 3.20, Br at 3.21, Br at 3.44, Sm at 3.91 Å. The tries that converged had saddles at 1.128, 1.129 and 1.129 eV.

| Path (Å) | x | y | z | Energy (eV) |
| --- | --- | --- | --- | --- |
| 0.00 | 0.920 | 0.097 | 0.349 | 0.534 |
| 0.83 | 0.888 | 0.106 | 0.341 | 0.657 |
| 1.66 | 0.819 | 0.115 | 0.328 | 0.934 |
| 2.48 | 0.726 | 0.119 | 0.317 | 1.128 |
| 3.18 | 0.640 | 0.117 | 0.314 | 0.941 |
| 3.87 | 0.562 | 0.110 | 0.314 | 0.597 |
| 4.57 | 0.501 | 0.099 | 0.315 | 0.307 |
| 5.25 | 0.461 | 0.085 | 0.315 | 0.093 |
| 5.94 | 0.434 | 0.080 | 0.315 | 0.017 |

Hop 28 takes the ion from the site of atom 11 in cell [1 0 0] to that of atom 5. At the highest image its neighbours are Au at 2.76, Au at 3.21, Br at 3.68, Au at 3.68, Au at 3.68, Br at 3.81 Å.

| Path (Å) | x | y | z | Energy (eV) |
| --- | --- | --- | --- | --- |
| 0.00 | 1.192 | 0.280 | 0.166 | 0.695 |
| 0.62 | 1.181 | 0.279 | 0.165 | 0.722 |
| 1.24 | 1.131 | 0.294 | 0.159 | 1.027 |
| 1.86 | 1.058 | 0.311 | 0.156 | 1.762 |
| 2.49 | 0.981 | 0.310 | 0.155 | 2.116 |
| 3.22 | 0.898 | 0.310 | 0.165 | 1.935 |
| 3.96 | 0.817 | 0.308 | 0.176 | 1.341 |
| 4.71 | 0.743 | 0.311 | 0.188 | 0.733 |
| 5.47 | 0.706 | 0.308 | 0.195 | 0.636 |

Hop 29 takes the ion from the site of atom 18 in cell [0 0 0] to that of atom 14. At the highest image its neighbours are Sm at 2.87, Sm at 2.87, Br at 3.36, Br at 3.40, Br at 3.52, Sm at 3.66 Å.

| Path (Å) | x | y | z | Energy (eV) |
| --- | --- | --- | --- | --- |
| 0.00 | 0.304 | 0.364 | 0.482 | 0.812 |
| 0.99 | 0.354 | 0.375 | 0.498 | 1.014 |
| 1.98 | 0.403 | 0.385 | 0.523 | 1.244 |
| 2.97 | 0.462 | 0.394 | 0.565 | 1.361 |
| 3.76 | 0.498 | 0.405 | 0.607 | 1.219 |
| 4.55 | 0.524 | 0.416 | 0.643 | 0.859 |
| 5.35 | 0.545 | 0.424 | 0.667 | 0.434 |
| 6.17 | 0.563 | 0.422 | 0.676 | 0.096 |
| 6.97 | 0.572 | 0.422 | 0.680 | 0.001 |

Hop 30 takes the ion from the site of atom 21 in cell [0 0 0] to that of atom 14. At the highest image its neighbours are Sm at 2.83, Sm at 2.87, Br at 3.20, Br at 3.21, Br at 3.43, Sm at 3.47 Å. The tries that converged had saddles at 1.252, 1.255 and 1.256 eV.

| Path (Å) | x | y | z | Energy (eV) |
| --- | --- | --- | --- | --- |
| 0.00 | 0.083 | 0.403 | 0.653 | 0.810 |
| 0.73 | 0.112 | 0.410 | 0.661 | 0.899 |
| 1.46 | 0.168 | 0.423 | 0.673 | 1.108 |
| 2.21 | 0.244 | 0.434 | 0.686 | 1.252 |
| 2.97 | 0.337 | 0.442 | 0.690 | 1.095 |
| 3.72 | 0.426 | 0.442 | 0.685 | 0.715 |
| 4.48 | 0.499 | 0.434 | 0.681 | 0.340 |
| 5.24 | 0.547 | 0.425 | 0.679 | 0.078 |
| 6.00 | 0.573 | 0.421 | 0.678 | 0.001 |

Hop 31 takes the ion from the site of atom 22 in cell [1 0 0] to that of atom 13. At the highest image its neighbours are Sm at 2.96, Sm at 3.26, Br at 3.58, Br at 3.60, Br at 3.61, Br at 3.66 Å.

| Path (Å) | x | y | z | Energy (eV) |
| --- | --- | --- | --- | --- |
| 0.00 | 1.416 | 0.578 | 0.321 | 0.001 |
| 0.83 | 1.393 | 0.574 | 0.324 | 0.060 |
| 1.67 | 1.332 | 0.567 | 0.323 | 0.492 |
| 2.52 | 1.238 | 0.560 | 0.316 | 1.254 |
| 3.39 | 1.142 | 0.554 | 0.309 | 1.656 |
| 4.26 | 1.053 | 0.546 | 0.308 | 1.753 |
| 5.30 | 0.981 | 0.572 | 0.322 | 1.472 |
| 6.34 | 0.939 | 0.594 | 0.338 | 0.922 |
| 7.39 | 0.923 | 0.596 | 0.349 | 0.811 |

Hop 32 takes the ion from the site of atom 12 in cell [0 0 0] to that of atom 6. At the highest image its neighbours are Sm at 2.76, Sm at 2.77, Br at 3.15, Br at 3.24, Au at 3.53, Sm at 3.54 Å.

| Path (Å) | x | y | z | Energy (eV) |
| --- | --- | --- | --- | --- |
| 0.00 | 0.798 | 0.724 | 0.834 | 0.694 |
| 0.62 | 0.768 | 0.727 | 0.832 | 0.769 |
| 1.25 | 0.719 | 0.731 | 0.824 | 1.016 |
| 1.89 | 0.653 | 0.732 | 0.814 | 1.359 |
| 2.54 | 0.575 | 0.729 | 0.804 | 1.547 |
| 3.19 | 0.490 | 0.723 | 0.800 | 1.358 |
| 3.85 | 0.411 | 0.716 | 0.802 | 0.996 |
| 4.50 | 0.348 | 0.704 | 0.806 | 0.730 |
| 5.16 | 0.306 | 0.692 | 0.807 | 0.632 |

Hop 33 takes the ion from the site of atom 16 in cell [0 0 0] to that of atom 1. At the highest image its neighbours are Sm at 2.84, Sm at 2.85, Br at 3.36, Br at 3.38, Br at 3.53, Sm at 3.86 Å. The tries that converged had saddles at 1.120, 1.120 and 1.120 eV.

| Path (Å) | x | y | z | Energy (eV) |
| --- | --- | --- | --- | --- |
| 0.00 | 0.436 | 0.080 | 0.313 | 0.016 |
| 0.81 | 0.441 | 0.083 | 0.319 | 0.106 |
| 1.61 | 0.455 | 0.094 | 0.333 | 0.416 |
| 2.40 | 0.473 | 0.101 | 0.355 | 0.737 |
| 3.19 | 0.499 | 0.107 | 0.387 | 0.986 |
| 3.98 | 0.537 | 0.118 | 0.428 | 1.120 |
| 5.02 | 0.599 | 0.133 | 0.476 | 0.996 |
| 6.05 | 0.649 | 0.139 | 0.503 | 0.760 |
| 7.10 | 0.695 | 0.132 | 0.520 | 0.538 |

Hop 34 takes the ion from the site of atom 9 in cell [0 0 0] to that of atom 7. At the highest image its neighbours are Sm at 2.78, Sm at 2.78, Br at 3.12, Br at 3.21, Sm at 3.39, Au at 3.48 Å.

| Path (Å) | x | y | z | Energy (eV) |
| --- | --- | --- | --- | --- |
| 0.00 | 0.812 | 0.199 | 0.827 | 0.649 |
| 0.68 | 0.790 | 0.195 | 0.828 | 0.729 |
| 1.38 | 0.739 | 0.190 | 0.823 | 1.121 |
| 2.07 | 0.666 | 0.177 | 0.810 | 1.726 |
| 2.76 | 0.584 | 0.168 | 0.798 | 1.992 |
| 3.45 | 0.495 | 0.167 | 0.796 | 1.780 |
| 4.15 | 0.412 | 0.172 | 0.799 | 1.366 |
| 4.85 | 0.349 | 0.182 | 0.801 | 1.067 |
| 5.55 | 0.311 | 0.192 | 0.800 | 0.982 |

Hop 35 takes the ion from the site of atom 20 in cell [−1 0 0] to that of atom 15. At the highest image its neighbours are Br at 3.30, Br at 3.47, Br at 3.57, Br at 3.58, Br at 3.87, Sm at 3.98 Å.

| Path (Å) | x | y | z | Energy (eV) |
| --- | --- | --- | --- | --- |
| 0.00 | -0.425 | 0.919 | 0.684 | 0.016 |
| 0.72 | -0.394 | 0.920 | 0.682 | 0.106 |
| 1.43 | -0.327 | 0.926 | 0.677 | 0.648 |
| 2.13 | -0.241 | 0.932 | 0.675 | 1.736 |
| 2.84 | -0.154 | 0.937 | 0.671 | 2.267 |
| 3.56 | -0.072 | 0.950 | 0.666 | 1.714 |
| 4.29 | 0.004 | 0.929 | 0.663 | 0.999 |
| 5.01 | 0.051 | 0.907 | 0.658 | 0.619 |
| 5.72 | 0.075 | 0.902 | 0.650 | 0.534 |

Hop 36 takes the ion from the site of atom 10 in cell [0 0 1] to that of atom 4. At the highest image its neighbours are Au at 2.68, Au at 2.68, Sm at 2.88, Br at 3.24, Br at 3.42, Au at 3.51 Å. The tries that converged had saddles at 1.230, 1.233 and 1.230 eV.

| Path (Å) | x | y | z | Energy (eV) |
| --- | --- | --- | --- | --- |
| 0.00 | 0.181 | 0.811 | 1.178 | 0.037 |
| 0.62 | 0.177 | 0.827 | 1.165 | 0.087 |
| 1.23 | 0.161 | 0.859 | 1.143 | 0.354 |
| 1.83 | 0.144 | 0.893 | 1.118 | 0.703 |
| 2.43 | 0.144 | 0.920 | 1.088 | 1.000 |
| 3.03 | 0.155 | 0.942 | 1.058 | 1.184 |
| 3.63 | 0.172 | 0.963 | 1.028 | 1.230 |
| 4.48 | 0.212 | 0.998 | 0.996 | 1.110 |
| 5.33 | 0.229 | 1.010 | 0.976 | 0.983 |

Hop 37 takes the ion from the site of atom 12 in cell [0 −1 0] to that of atom 9. At the highest image its neighbours are Sm at 2.68, Br at 3.45, Br at 3.47, Br at 3.51, Br at 3.65, Br at 3.82 Å.

| Path (Å) | x | y | z | Energy (eV) |
| --- | --- | --- | --- | --- |
| 0.00 | 0.802 | -0.279 | 0.836 | 0.982 |
| 0.61 | 0.808 | -0.256 | 0.840 | 1.037 |
| 1.21 | 0.832 | -0.197 | 0.842 | 1.404 |
| 1.80 | 0.855 | -0.133 | 0.841 | 1.747 |
| 2.38 | 0.868 | -0.066 | 0.840 | 1.877 |
| 3.12 | 0.871 | 0.021 | 0.844 | 1.620 |
| 3.87 | 0.852 | 0.104 | 0.842 | 1.017 |
| 4.60 | 0.822 | 0.166 | 0.832 | 0.678 |
| 5.32 | 0.815 | 0.196 | 0.826 | 0.633 |

Hop 38 takes the ion from the site of atom 15 in cell [1 0 0] to that of atom 2. At the highest image its neighbours are Sm at 3.00, Sm at 3.17, Br at 3.48, Br at 3.52, Br at 3.65, Br at 3.69 Å. The tries that converged had saddles at 1.017, 1.020 and 1.020 eV.

| Path (Å) | x | y | z | Energy (eV) |
| --- | --- | --- | --- | --- |
| 0.00 | 1.073 | 0.902 | 0.650 | 0.003 |
| 0.87 | 1.058 | 0.891 | 0.640 | 0.087 |
| 1.74 | 1.009 | 0.834 | 0.617 | 0.549 |
| 2.61 | 0.955 | 0.772 | 0.590 | 0.923 |
| 3.48 | 0.904 | 0.740 | 0.559 | 1.017 |
| 4.31 | 0.838 | 0.697 | 0.541 | 0.928 |
| 5.13 | 0.773 | 0.652 | 0.526 | 0.460 |
| 5.95 | 0.717 | 0.636 | 0.521 | 0.107 |
| 6.77 | 0.690 | 0.634 | 0.518 | 0.016 |

Hop 39 takes the ion from the site of atom 13 in cell [−1 0 0] to that of atom 10. At the highest image its neighbours are Sm at 2.98, Au at 3.05, Br at 3.27, Br at 3.51, Br at 3.53, Br at 3.67 Å.

| Path (Å) | x | y | z | Energy (eV) |
| --- | --- | --- | --- | --- |
| 0.00 | -0.079 | 0.595 | 0.348 | 0.980 |
| 0.99 | -0.071 | 0.598 | 0.338 | 1.031 |
| 1.99 | -0.058 | 0.603 | 0.312 | 1.311 |
| 3.01 | -0.022 | 0.632 | 0.281 | 1.702 |
| 3.86 | 0.038 | 0.649 | 0.250 | 1.496 |
| 4.74 | 0.100 | 0.686 | 0.227 | 0.912 |
| 5.61 | 0.148 | 0.745 | 0.205 | 0.398 |
| 6.48 | 0.177 | 0.789 | 0.184 | 0.041 |
| 7.35 | 0.183 | 0.802 | 0.175 | 0.001 |

Hop 40 takes the ion from the site of atom 17 in cell [1 0 0] to that of atom 13. At the highest image its neighbours are Sm at 2.94, Sm at 3.27, Br at 3.43, Br at 3.54, Br at 3.57, Br at 3.72 Å. The tries that converged had saddles at 1.079, 1.079 and 1.081 eV.

| Path (Å) | x | y | z | Energy (eV) |
| --- | --- | --- | --- | --- |
| 0.00 | 1.309 | 0.869 | 0.481 | 0.001 |
| 0.89 | 1.278 | 0.866 | 0.478 | 0.113 |
| 1.79 | 1.212 | 0.840 | 0.470 | 0.566 |
| 2.69 | 1.140 | 0.788 | 0.451 | 1.022 |
| 3.58 | 1.073 | 0.739 | 0.430 | 1.079 |
| 4.41 | 1.026 | 0.708 | 0.400 | 0.901 |
| 5.24 | 0.974 | 0.648 | 0.377 | 0.452 |
| 6.07 | 0.935 | 0.604 | 0.357 | 0.080 |
| 6.89 | 0.923 | 0.596 | 0.348 | 0.016 |

Hop 41 takes the ion from the site of atom 18 in cell [0 1 0] to that of atom 17. At the highest image its neighbours are Sm at 2.63, Br at 3.32, Br at 3.32, Br at 3.55, Br at 3.59, Br at 3.61 Å. The tries that converged had saddles at 1.188, 1.190 and 1.185 eV.

| Path (Å) | x | y | z | Energy (eV) |
| --- | --- | --- | --- | --- |
| 0.00 | 0.310 | 1.368 | 0.484 | 0.016 |
| 0.82 | 0.303 | 1.352 | 0.484 | 0.082 |
| 1.64 | 0.275 | 1.285 | 0.478 | 0.525 |
| 2.45 | 0.236 | 1.204 | 0.476 | 1.023 |
| 3.26 | 0.217 | 1.119 | 0.476 | 1.185 |
| 4.11 | 0.227 | 1.030 | 0.475 | 1.024 |
| 4.95 | 0.266 | 0.949 | 0.476 | 0.563 |
| 5.79 | 0.300 | 0.881 | 0.483 | 0.073 |
| 6.63 | 0.310 | 0.865 | 0.482 | 0.000 |

Hop 42 takes the ion from the site of atom 22 in cell [0 0 0] to that of atom 16. At the highest image its neighbours are Sm at 2.75, Br at 3.24, Br at 3.30, Br at 3.32, Sm at 3.50, Sm at 3.75 Å.

| Path (Å) | x | y | z | Energy (eV) |
| --- | --- | --- | --- | --- |
| 0.00 | 0.428 | 0.580 | 0.324 | 0.536 |
| 0.81 | 0.442 | 0.545 | 0.322 | 0.653 |
| 1.62 | 0.444 | 0.472 | 0.315 | 1.116 |
| 2.42 | 0.441 | 0.382 | 0.307 | 1.676 |
| 3.22 | 0.446 | 0.290 | 0.305 | 1.953 |
| 3.91 | 0.451 | 0.216 | 0.310 | 1.688 |
| 4.58 | 0.457 | 0.150 | 0.317 | 1.180 |
| 5.26 | 0.448 | 0.103 | 0.319 | 0.900 |
| 5.94 | 0.435 | 0.079 | 0.318 | 0.811 |

Hop 43 takes the ion from the site of atom 21 in cell [0 0 0] to that of atom 15. At the highest image its neighbours are Sm at 2.63, Br at 3.39, Br at 3.40, Br at 3.55, Br at 3.76, Br at 3.77 Å. The tries that converged had saddles at 0.834, 0.834 and 0.832 eV.

| Path (Å) | x | y | z | Energy (eV) |
| --- | --- | --- | --- | --- |
| 0.00 | 0.082 | 0.396 | 0.652 | 0.016 |
| 0.71 | 0.071 | 0.434 | 0.650 | 0.130 |
| 1.44 | 0.038 | 0.507 | 0.649 | 0.524 |
| 2.18 | 0.015 | 0.581 | 0.649 | 0.759 |
| 2.92 | 0.008 | 0.655 | 0.650 | 0.832 |
| 3.63 | 0.017 | 0.727 | 0.649 | 0.750 |
| 4.35 | 0.041 | 0.801 | 0.649 | 0.499 |
| 5.05 | 0.071 | 0.872 | 0.650 | 0.102 |
| 5.73 | 0.079 | 0.908 | 0.651 | 0.001 |

Hop 44 takes the ion from the site of atom 8 in cell [0 0 0] to that of atom 5. At the highest image its neighbours are Sm at 2.74, Au at 2.93, Au at 3.15, Br at 3.37, Br at 3.47, Au at 3.51 Å.

| Path (Å) | x | y | z | Energy (eV) |
| --- | --- | --- | --- | --- |
| 0.00 | 0.691 | 0.807 | 0.197 | 0.695 |
| 0.67 | 0.707 | 0.768 | 0.197 | 0.817 |
| 1.32 | 0.737 | 0.705 | 0.195 | 1.292 |
| 1.96 | 0.761 | 0.635 | 0.188 | 1.682 |
| 2.60 | 0.774 | 0.562 | 0.183 | 1.808 |
| 3.28 | 0.768 | 0.483 | 0.181 | 1.641 |
| 3.94 | 0.748 | 0.411 | 0.185 | 1.244 |
| 4.60 | 0.718 | 0.347 | 0.190 | 0.790 |
| 5.25 | 0.699 | 0.306 | 0.194 | 0.647 |

Hop 45 takes the ion from the site of atom 19 in cell [0 1 0] to that of atom 13. At the highest image its neighbours are Sm at 2.63, Br at 3.36, Br at 3.42, Br at 3.44, Br at 3.70, Br at 3.76 Å. The tries that converged had saddles at 0.864, 0.861 and 0.861 eV.

| Path (Å) | x | y | z | Energy (eV) |
| --- | --- | --- | --- | --- |
| 0.00 | 0.921 | 1.103 | 0.349 | 0.001 |
| 0.75 | 0.933 | 1.063 | 0.353 | 0.134 |
| 1.49 | 0.966 | 0.991 | 0.355 | 0.539 |
| 2.23 | 0.986 | 0.916 | 0.356 | 0.780 |
| 2.97 | 0.992 | 0.842 | 0.355 | 0.861 |
| 3.66 | 0.982 | 0.773 | 0.355 | 0.776 |
| 4.34 | 0.959 | 0.702 | 0.353 | 0.529 |
| 5.04 | 0.928 | 0.631 | 0.351 | 0.128 |
| 5.73 | 0.918 | 0.592 | 0.348 | 0.017 |

Hop 46 takes the ion from the site of atom 8 in cell [0 −1 0] to that of atom 5. At the highest image its neighbours are Sm at 2.70, Br at 3.30, Br at 3.42, Br at 3.43, Au at 3.78, Br at 3.80 Å.

| Path (Å) | x | y | z | Energy (eV) |
| --- | --- | --- | --- | --- |
| 0.00 | 0.692 | -0.192 | 0.198 | 0.694 |
| 0.76 | 0.698 | -0.166 | 0.194 | 0.800 |
| 1.50 | 0.717 | -0.107 | 0.191 | 1.266 |
| 2.23 | 0.745 | -0.029 | 0.190 | 1.857 |
| 2.95 | 0.760 | 0.054 | 0.189 | 2.098 |
| 3.74 | 0.747 | 0.145 | 0.188 | 1.831 |
| 4.52 | 0.721 | 0.226 | 0.188 | 1.207 |
| 5.29 | 0.706 | 0.284 | 0.191 | 0.754 |
| 6.06 | 0.698 | 0.311 | 0.195 | 0.649 |

Hop 47 takes the ion from the site of atom 15 in cell [1 −1 0] to that of atom 9. At the highest image its neighbours are Sm at 2.83, Br at 3.26, Br at 3.32, Br at 3.53, Br at 3.84, Au at 3.88 Å.

| Path (Å) | x | y | z | Energy (eV) |
| --- | --- | --- | --- | --- |
| 0.00 | 1.075 | -0.097 | 0.650 | 0.981 |
| 1.03 | 1.060 | -0.080 | 0.665 | 1.049 |
| 2.06 | 1.023 | -0.029 | 0.689 | 1.518 |
| 3.08 | 0.970 | 0.047 | 0.709 | 1.904 |
| 4.10 | 0.923 | 0.114 | 0.738 | 2.050 |
| 4.94 | 0.873 | 0.148 | 0.776 | 1.638 |
| 5.79 | 0.837 | 0.181 | 0.807 | 0.545 |
| 6.65 | 0.821 | 0.191 | 0.820 | 0.077 |
| 7.54 | 0.815 | 0.198 | 0.825 | 0.016 |

Hop 48 takes the ion from the site of atom 19 in cell [−1 0 0] to that of atom 11. At the highest image its neighbours are Sm at 2.89, Br at 3.27, Br at 3.36, Br at 3.59, Br at 3.62, Sm at 3.98 Å.

| Path (Å) | x | y | z | Energy (eV) |
| --- | --- | --- | --- | --- |
| 0.00 | -0.076 | 0.099 | 0.349 | 0.633 |
| 1.05 | -0.060 | 0.108 | 0.332 | 0.742 |
| 2.11 | -0.018 | 0.152 | 0.307 | 1.251 |
| 3.16 | 0.039 | 0.219 | 0.285 | 1.598 |
| 4.22 | 0.091 | 0.267 | 0.255 | 1.736 |
| 5.09 | 0.153 | 0.276 | 0.219 | 1.195 |
| 5.95 | 0.186 | 0.276 | 0.189 | 0.356 |
| 6.82 | 0.192 | 0.275 | 0.172 | 0.041 |
| 7.69 | 0.195 | 0.278 | 0.166 | 0.016 |

A hop's forward barrier is its saddle less its start, and its backward one the saddle less its end. The last column is the furthest that any other atom ends from where it began, which is large when the hop rearranges its surroundings.

| Hop | Length (Å) | Start (eV) | Saddle (eV) | End (eV) | Forward (eV) | Back (eV) | Steps | Others move (Å) |
| --- | --- | --- | --- | --- | --- | --- | --- | --- |
| 1 | 3.38 | 0.001 | ends merged | 0.001 |  |  |  | 0.04 |
| 2 | 3.38 | 0.016 | ends merged | 0.016 |  |  |  | 0.05 |
| 3 | 3.47 | 0.001 | 0.977 | 0.812 | 0.976 | 0.165 | 53 | 1.49 |
| 4 | 3.49 | 0.038 | 0.879 | 0.039 | 0.841 | 0.840 | 60 | 0.28 |
| 5 | 3.50 | 0.016 | 0.979 | 0.810 | 0.963 | 0.169 | 71 | 1.57 |
| 6 | 3.50 | 0.647 | 1.028 | 0.536 | 0.381 | 0.492 | 63 | 0.31 |
| 7 | 3.51 | 0.981 | 1.559 | 0.538 | 0.578 | 1.022 | 54 | 0.50 |
| 8 | 3.52 | 0.016 | 0.520 | 0.016 | 0.505 | 0.504 | 57 | 1.73 |
| 9 | 3.53 | 0.016 | 0.520 | 0.001 | 0.504 | 0.519 | 53 | 1.72 |
| 10 | 3.53 | 0.001 | 0.545 | 0.000 | 0.544 | 0.545 | 46 | 1.69 |
| 11 | 3.56 | 0.535 | 0.759 | 0.002 | 0.224 | 0.757 | 56 | 1.57 |
| 12 | 3.56 | 0.534 | 0.769 | 0.016 | 0.235 | 0.753 | 51 | 1.59 |
| 13 | 3.57 | 0.035 | 0.806 | 0.650 | 0.770 | 0.156 | 44 | 0.38 |
| 14 | 3.57 | 0.635 | 1.119 | 0.536 | 0.484 | 0.583 | 55 | 0.48 |
| 15 | 3.58 | 0.696 | 1.155 | 0.537 | 0.459 | 0.618 | 64 | 0.40 |
| 16 | 3.60 | 0.650 | 1.420 | 0.810 | 0.770 | 0.610 | 45 | 0.36 |
| 17 | 3.60 | 0.696 | 0.908 | 0.001 | 0.213 | 0.908 | 48 | 1.65 |
| 18 | 3.61 | 0.649 | 0.908 | 0.001 | 0.259 | 0.907 | 48 | 1.61 |
| 19 | 3.62 | 0.647 | 1.060 | 0.016 | 0.413 | 1.044 | 65 | 1.51 |
| 20 | 3.65 | 0.695 | 1.515 | 0.810 | 0.820 | 0.705 | 47 | 0.35 |
| 21 | 3.65 | 0.693 | 1.102 | 0.017 | 0.409 | 1.085 | 72 | 1.55 |
| 22 | 3.66 | 0.039 | 0.831 | 0.694 | 0.793 | 0.137 | 41 | 0.48 |
| 23 | 3.66 | 0.981 | 1.808 | 0.810 | 0.827 | 0.998 | 65 | 0.61 |
| 24 | 3.69 | 0.036 | 0.926 | 0.633 | 0.890 | 0.293 | 48 | 0.32 |
| 25 | 3.70 | 0.632 | 1.398 | 0.811 | 0.766 | 0.586 | 47 | 0.36 |
| 26 | 3.71 | 0.651 | 1.781 | 0.981 | 1.129 | 0.800 | 47 | 0.48 |
| 27 | 3.75 | 0.534 | 1.128 | 0.017 | 0.593 | 1.111 | 57 | 1.53 |
| 28 | 3.76 | 0.695 | 2.116 | 0.636 | 1.421 | 1.480 | 80 | 0.29 |
| 29 | 3.76 | 0.812 | 1.361 | 0.001 | 0.549 | 1.360 | 55 | 1.62 |
| 30 | 3.77 | 0.810 | 1.252 | 0.001 | 0.441 | 1.251 | 55 | 1.59 |
| 31 | 3.80 | 0.001 | 1.753 | 0.811 | 1.752 | 0.941 | 102 | 1.65 |
| 32 | 3.83 | 0.694 | 1.547 | 0.632 | 0.853 | 0.915 | 53 | 0.30 |
| 33 | 3.84 | 0.016 | 1.120 | 0.538 | 1.104 | 0.582 | 58 | 1.68 |
| 34 | 3.85 | 0.649 | 1.992 | 0.982 | 1.343 | 1.009 | 62 | 0.43 |
| 35 | 3.85 | 0.016 | 2.267 | 0.534 | 2.251 | 1.733 | 58 | 1.58 |
| 36 | 3.86 | 0.037 | 1.230 | 0.983 | 1.192 | 0.246 | 58 | 0.42 |
| 37 | 3.95 | 0.982 | 1.877 | 0.633 | 0.896 | 1.245 | 74 | 0.49 |
| 38 | 4.04 | 0.003 | 1.017 | 0.016 | 1.014 | 1.001 | 51 | 1.66 |
| 39 | 4.05 | 0.980 | 1.702 | 0.001 | 0.721 | 1.701 | 76 | 1.65 |
| 40 | 4.07 | 0.001 | 1.079 | 0.016 | 1.078 | 1.063 | 60 | 1.74 |
| 41 | 4.08 | 0.016 | 1.185 | 0.000 | 1.169 | 1.185 | 57 | 1.74 |
| 42 | 4.09 | 0.536 | 1.953 | 0.811 | 1.417 | 1.142 | 70 | 0.40 |
| 43 | 4.11 | 0.016 | 0.832 | 0.001 | 0.817 | 0.832 | 51 | 1.65 |
| 44 | 4.11 | 0.695 | 1.808 | 0.647 | 1.112 | 1.161 | 47 | 0.35 |
| 45 | 4.12 | 0.001 | 0.861 | 0.017 | 0.860 | 0.844 | 47 | 1.69 |
| 46 | 4.13 | 0.694 | 2.098 | 0.649 | 1.404 | 1.449 | 43 | 0.41 |
| 47 | 4.14 | 0.981 | 2.050 | 0.016 | 1.069 | 2.034 | 74 | 1.61 |
| 48 | 4.14 | 0.633 | 1.736 | 0.016 | 1.103 | 1.720 | 86 | 1.61 |

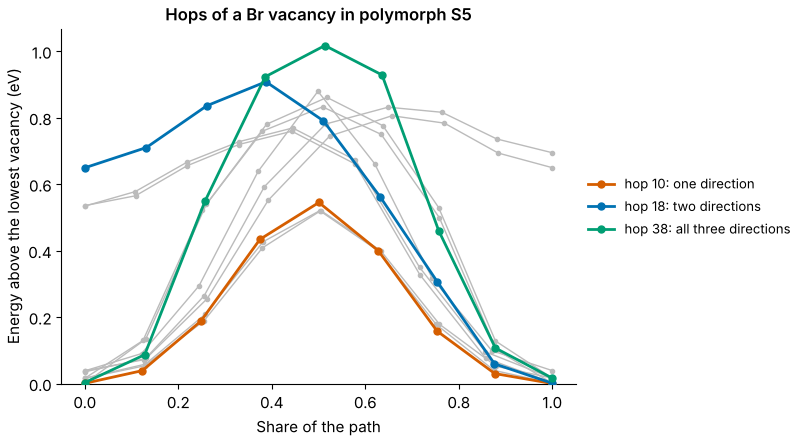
The energy along the ten lowest hops of a Br vacancy in polymorph S5, and 2 more that open a way across, with a point for each image of the band. Those whose ends merged are left out. The coloured ones are those that first open a way across the crystal.

The ends also give a vacancy's energy on each kind of site. Where the lowest and highest differ, the vacancy can relax in more than one way.

| Atoms | Lowest end (eV) | Highest end (eV) |
| --- | --- | --- |
| 2 and 18 | 0.000 | 0.003 |
| 13 and 21 | 0.001 | 0.001 |
| 1 and 17 | 0.016 | 0.016 |
| 15 and 19 | 0.016 | 0.017 |
| 3 and 4 | 0.035 | 0.039 |
| 16 and 20 | 0.534 | 0.538 |
| 11 and 12 | 0.632 | 0.636 |
| 7 and 8 | 0.647 | 0.651 |
| 5 and 6 | 0.693 | 0.696 |
| 14 and 22 | 0.810 | 0.812 |
| 9 and 10 | 0.980 | 0.983 |

An easy hop may only rattle a vacancy between two sites. So the hops and their copies under the symmetry were added in order of their saddles, until they joined a site to its own image in another cell. That saddle, measured from the lowest vacancy, is the barrier to crossing the crystal.

| Crosses | Barrier (eV) | Set by hop |
| --- | --- | --- |
| along [0 1 0] | 0.545 | 10 |
| within the (1 0 1) planes | 0.908 | 18 |
| in all three directions | 1.017 | 38 |

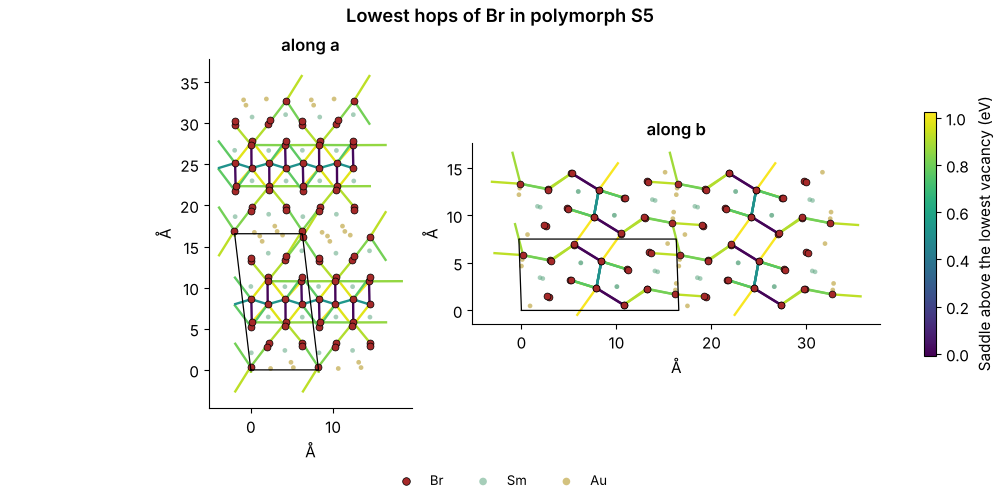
The Br sites of polymorph S5 (outlined) and the hops between them whose saddles lie at most 1.02 eV above the lowest vacancy, drawn as straight lines and coloured by that height. They cross the crystal in all three directions. The black outline is the smallest cell (a, b, c = 7.52, 8.23, 16.68 Å; α, β, γ = 97°, 92°, 91°), whose axes needn't be the conventional cell's. Hops that overlap in projection may lie at different depths. Some lines join two sites that share one split vacancy.

A vacancy's strain and charge reach its images, so the limiting hops were found again in 3×3×1 cells (324 sites, 16.6 Å wide). The largest of the changes in a hop's forward barrier, its backward barrier and its saddle's height above the band's lowest point is taken as the error, or 0.01 eV if it's less.

| Hop | The band's energies in the larger box (eV) | Forward and back there (eV) | In the first box (eV) |
| --- | --- | --- | --- |
| 10 | 0.000, 0.039, 0.181, 0.418, 0.539, 0.429, 0.195, 0.042, 0.000 | 0.539, 0.540 | 0.544, 0.545 |
| 18 | 0.000, 0.062, 0.187, 0.261, 0.145, -0.082, -0.334, -0.580, -0.640 | 0.261, 0.901 | 0.259, 0.907 |
| 38 | 0.000, 0.071, 0.491, 0.886, 1.024, 0.960, 0.503, 0.118, 0.017 | 1.024, 1.007 | 1.014, 1.001 |

A Br vacancy crosses the crystal along [0 1 0] over 0.54 ± 0.01 eV, within the (1 0 1) planes over 0.91 ± 0.01 eV and in all three directions over 1.02 ± 0.01 eV. The error is the change in the limiting hop's own barrier in a larger box,
  though a way in more directions may need an earlier row's hop too, and share its error. It leaves out any change in that hop's height above the lowest vacancy, and the potential's own error.

With no vacancies put in, no diffusion of Br through the framework was resolved in 40 ps at up to 850 K.

### Hops of an Sm vacancy

Taking out one Sm ion leaves a cell of charge -2, by the nominal charges, and that was given to the potential. The box was 2×2×1 cells, with 144 sites and a width of 15.0 Å. All energies are differences at one charge. In P-1 the cell's 8 Sm sites are of 4 kinds, with 17 distinct hops of up to 6.5 Å. All were calculated. A longer hop, or a way through another element's sites, can be easier, so the barriers below are upper bounds in that respect.

For each hop both ends were relaxed, and a band of seven images between them was relaxed with its highest image climbing to the saddle, until no nudged force was over 0.03 eV/Å. Each band follows, with the moving ion's fractional coordinates. Energies are measured from the lowest point of all the bands, which is the vacancy's lowest form and can lie between two sites. A band can settle on a ridge or fail to converge, so those that failed, and those within 0.25 eV of the highest crossing, were tried twice more from other starts. The lowest is kept.

Hop 1 takes the ion from the site of atom 26 in cell [0 −1 0] to that of atom 23. At the highest image its neighbours are Br at 2.64, Br at 2.70, Br at 2.73, Br at 2.97, Br at 3.06, Sm at 4.09 Å. The tries that converged had saddles at 2.579, 2.578 and 2.578 eV.

| Path (Å) | x | y | z | Energy (eV) |
| --- | --- | --- | --- | --- |
| 0.00 | 0.670 | -0.132 | 0.389 | 1.043 |
| 0.81 | 0.669 | -0.107 | 0.389 | 1.156 |
| 1.63 | 0.651 | -0.045 | 0.392 | 1.799 |
| 2.46 | 0.635 | 0.037 | 0.400 | 2.483 |
| 3.30 | 0.626 | 0.128 | 0.409 | 2.578 |
| 3.97 | 0.640 | 0.196 | 0.403 | 2.444 |
| 4.66 | 0.656 | 0.260 | 0.397 | 1.795 |
| 5.35 | 0.671 | 0.311 | 0.392 | 1.227 |
| 6.05 | 0.671 | 0.334 | 0.391 | 1.118 |

Hop 2 takes the ion from the site of atom 30 in cell [0 0 0] to that of atom 29. At the highest image its neighbours are Br at 2.64, Br at 2.73, Br at 2.97, Au at 3.07, Au at 3.10, Br at 3.13 Å. The tries that converged had saddles at 1.345, 1.347 and 1.345 eV.

| Path (Å) | x | y | z | Energy (eV) |
| --- | --- | --- | --- | --- |
| 0.00 | 0.549 | 0.934 | 0.866 | 0.248 |
| 0.99 | 0.550 | 0.939 | 0.862 | 0.002 |
| 1.98 | 0.546 | 0.880 | 0.853 | 0.171 |
| 2.97 | 0.549 | 0.786 | 0.849 | 0.974 |
| 3.96 | 0.556 | 0.676 | 0.836 | 1.345 |
| 4.83 | 0.558 | 0.585 | 0.841 | 0.946 |
| 5.70 | 0.557 | 0.507 | 0.845 | 0.219 |
| 6.56 | 0.557 | 0.475 | 0.847 | 0.211 |
| 7.46 | 0.554 | 0.478 | 0.852 | 0.320 |

Hop 3 takes the ion from the site of atom 26 in cell [0 0 0] to that of atom 23. At the highest image its neighbours are Br at 2.61, Br at 2.72, Br at 2.72, Br at 3.15, Br at 3.21, Br at 3.99 Å.

| Path (Å) | x | y | z | Energy (eV) |
| --- | --- | --- | --- | --- |
| 0.00 | 0.669 | 0.840 | 0.389 | 1.043 |
| 0.75 | 0.674 | 0.804 | 0.383 | 1.191 |
| 1.49 | 0.674 | 0.740 | 0.375 | 1.903 |
| 2.23 | 0.674 | 0.665 | 0.368 | 2.699 |
| 2.97 | 0.675 | 0.584 | 0.360 | 2.993 |
| 3.66 | 0.670 | 0.512 | 0.369 | 2.690 |
| 4.33 | 0.670 | 0.447 | 0.376 | 1.900 |
| 4.99 | 0.673 | 0.393 | 0.384 | 1.256 |
| 5.66 | 0.671 | 0.365 | 0.391 | 1.118 |

Hop 4 takes the ion from the site of atom 28 in cell [0 −1 0] to that of atom 27. At the highest image its neighbours are Br at 2.76, Br at 2.77, Br at 2.89, Au at 3.03, Au at 3.18, Au at 3.22 Å. The tries that converged had saddles at 1.443, 1.261 and 1.444 eV.

| Path (Å) | x | y | z | Energy (eV) |
| --- | --- | --- | --- | --- |
| 0.00 | 0.448 | -0.444 | 0.146 | 0.319 |
| 1.41 | 0.434 | -0.436 | 0.154 | 0.176 |
| 2.81 | 0.436 | -0.401 | 0.154 | 0.757 |
| 4.21 | 0.441 | -0.325 | 0.134 | 1.083 |
| 5.60 | 0.440 | -0.229 | 0.115 | 1.261 |
| 7.20 | 0.451 | -0.052 | 0.138 | 0.444 |
| 8.81 | 0.453 | 0.021 | 0.135 | 0.000 |
| 10.41 | 0.453 | 0.015 | 0.137 | 0.016 |
| 12.05 | 0.455 | 0.019 | 0.132 | 0.245 |

Hop 5 takes the ion from the site of atom 30 in cell [0 −1 −1] to that of atom 27. At the highest image its neighbours are Br at 2.70, Br at 2.71, Au at 2.90, Au at 2.90, Au at 3.27, Au at 3.27 Å. The tries that converged had saddles at 2.288, 2.290 and 2.288 eV.

| Path (Å) | x | y | z | Energy (eV) |
| --- | --- | --- | --- | --- |
| 0.00 | 0.541 | -0.038 | -0.124 | 0.320 |
| 0.74 | 0.537 | -0.033 | -0.104 | 0.398 |
| 1.48 | 0.535 | -0.023 | -0.076 | 0.778 |
| 2.23 | 0.523 | -0.013 | -0.041 | 1.630 |
| 2.97 | 0.499 | -0.001 | -0.001 | 2.288 |
| 3.72 | 0.474 | 0.011 | 0.039 | 1.634 |
| 4.48 | 0.463 | 0.021 | 0.075 | 0.780 |
| 5.23 | 0.463 | 0.032 | 0.104 | 0.397 |
| 6.01 | 0.459 | 0.038 | 0.125 | 0.319 |

Hop 6 takes the ion from the site of atom 29 in cell [0 0 0] to that of atom 25. At the highest image its neighbours are Br at 2.70, Br at 2.72, Br at 2.81, Br at 2.98, Br at 3.04, Br at 3.05 Å. The tries that converged had saddles at 2.473, 2.474 and 2.475 eV.

| Path (Å) | x | y | z | Energy (eV) |
| --- | --- | --- | --- | --- |
| 0.00 | 0.553 | 0.461 | 0.849 | 1.119 |
| 0.99 | 0.512 | 0.447 | 0.838 | 1.369 |
| 1.98 | 0.456 | 0.421 | 0.812 | 1.816 |
| 2.97 | 0.430 | 0.367 | 0.785 | 2.247 |
| 3.95 | 0.428 | 0.308 | 0.750 | 2.473 |
| 4.90 | 0.431 | 0.252 | 0.711 | 2.325 |
| 5.85 | 0.407 | 0.208 | 0.671 | 1.622 |
| 6.81 | 0.368 | 0.171 | 0.638 | 0.573 |
| 7.79 | 0.340 | 0.156 | 0.621 | 0.245 |

Hop 7 takes the ion from the site of atom 28 in cell [0 0 0] to that of atom 23. At the highest image its neighbours are Br at 2.70, Br at 2.72, Br at 2.83, Br at 2.88, Br at 2.88, Br at 3.38 Å. The tries that converged had saddles at 2.051, 2.050 and 2.051 eV.

| Path (Å) | x | y | z | Energy (eV) |
| --- | --- | --- | --- | --- |
| 0.00 | 0.446 | 0.542 | 0.151 | 1.049 |
| 1.18 | 0.506 | 0.531 | 0.162 | 1.375 |
| 2.37 | 0.582 | 0.511 | 0.194 | 1.711 |
| 3.56 | 0.584 | 0.464 | 0.233 | 2.050 |
| 4.47 | 0.580 | 0.422 | 0.269 | 1.946 |
| 5.38 | 0.576 | 0.383 | 0.300 | 1.675 |
| 6.29 | 0.612 | 0.363 | 0.335 | 1.199 |
| 7.21 | 0.645 | 0.356 | 0.366 | 0.433 |
| 8.13 | 0.661 | 0.355 | 0.380 | 0.245 |

Hop 9 takes the ion from the site of atom 25 in cell [0 0 0] to that of atom 23. At the highest image its neighbours are Br at 2.75, Br at 2.77, Br at 2.83, Br at 2.86, Br at 2.93, Br at 3.64 Å. The tries that converged had saddles at 2.505, 2.504 and 2.505 eV.

| Path (Å) | x | y | z | Energy (eV) |
| --- | --- | --- | --- | --- |
| 0.00 | 0.339 | 0.150 | 0.607 | 1.046 |
| 1.06 | 0.363 | 0.154 | 0.582 | 1.459 |
| 2.11 | 0.419 | 0.165 | 0.551 | 2.398 |
| 3.15 | 0.455 | 0.200 | 0.520 | 2.504 |
| 4.21 | 0.497 | 0.255 | 0.497 | 2.378 |
| 5.27 | 0.540 | 0.291 | 0.479 | 2.456 |
| 6.34 | 0.576 | 0.335 | 0.446 | 2.240 |
| 7.42 | 0.639 | 0.348 | 0.418 | 1.425 |
| 8.50 | 0.662 | 0.349 | 0.397 | 1.118 |

Hop 10 takes the ion from the site of atom 24 in cell [0 0 0] to that of atom 23. At the highest image its neighbours are Br at 2.73, Br at 2.75, Br at 2.84, Br at 2.91, Br at 3.05, Br at 3.54 Å. The tries that converged had saddles at 2.528, 2.528 and 2.529 eV.

| Path (Å) | x | y | z | Energy (eV) |
| --- | --- | --- | --- | --- |
| 0.00 | 0.335 | 0.645 | 0.604 | 1.043 |
| 1.02 | 0.357 | 0.631 | 0.582 | 1.323 |
| 2.03 | 0.416 | 0.607 | 0.554 | 2.182 |
| 3.03 | 0.456 | 0.556 | 0.519 | 2.528 |
| 4.00 | 0.501 | 0.497 | 0.499 | 2.430 |
| 4.97 | 0.548 | 0.442 | 0.479 | 2.528 |
| 5.94 | 0.587 | 0.394 | 0.446 | 2.185 |
| 6.91 | 0.643 | 0.369 | 0.418 | 1.332 |
| 7.91 | 0.665 | 0.354 | 0.396 | 1.044 |

Hop 11 takes the ion from the site of atom 26 in cell [0 −1 0] to that of atom 25. At the highest image its neighbours are Br at 2.74, Br at 2.78, Br at 2.83, Br at 2.91, Br at 2.93, Br at 3.51 Å. The tries that converged had saddles at 2.570, 2.567 and 2.570 eV.

| Path (Å) | x | y | z | Energy (eV) |
| --- | --- | --- | --- | --- |
| 0.00 | 0.662 | -0.143 | 0.394 | 1.119 |
| 1.49 | 0.608 | -0.123 | 0.430 | 2.022 |
| 2.98 | 0.540 | -0.073 | 0.473 | 2.567 |
| 3.95 | 0.508 | -0.013 | 0.493 | 2.463 |
| 4.93 | 0.483 | 0.024 | 0.512 | 2.488 |
| 5.92 | 0.452 | 0.087 | 0.530 | 2.546 |
| 6.92 | 0.416 | 0.115 | 0.557 | 2.351 |
| 7.91 | 0.360 | 0.131 | 0.585 | 1.444 |
| 8.89 | 0.338 | 0.142 | 0.606 | 1.118 |

Hop 12 takes the ion from the site of atom 30 in cell [0 0 0] to that of atom 24. At the highest image its neighbours are Br at 2.73, Br at 2.77, Br at 2.81, Br at 2.85, Br at 2.94, Br at 3.15 Å. The tries that converged had saddles at 1.836, 1.835 and 1.836 eV.

| Path (Å) | x | y | z | Energy (eV) |
| --- | --- | --- | --- | --- |
| 0.00 | 0.533 | 0.956 | 0.863 | 1.043 |
| 1.15 | 0.472 | 0.939 | 0.837 | 1.478 |
| 2.29 | 0.392 | 0.914 | 0.805 | 1.497 |
| 3.42 | 0.361 | 0.876 | 0.785 | 1.583 |
| 4.53 | 0.374 | 0.816 | 0.749 | 1.835 |
| 5.60 | 0.365 | 0.741 | 0.713 | 1.749 |
| 6.65 | 0.337 | 0.686 | 0.674 | 1.361 |
| 7.70 | 0.328 | 0.662 | 0.635 | 0.580 |
| 8.76 | 0.332 | 0.654 | 0.619 | 0.318 |

Hop 13 takes the ion from the site of atom 27 in cell [0 1 0] to that of atom 26. At the highest image its neighbours are Br at 2.69, Br at 2.73, Br at 2.78, Br at 3.01, Br at 3.08, Br at 3.10 Å. The tries that converged had saddles at 2.692, 2.686 and 2.686 eV.

| Path (Å) | x | y | z | Energy (eV) |
| --- | --- | --- | --- | --- |
| 0.00 | 0.467 | 1.039 | 0.135 | 1.120 |
| 1.15 | 0.510 | 1.034 | 0.159 | 1.493 |
| 2.29 | 0.572 | 1.029 | 0.196 | 1.841 |
| 3.44 | 0.593 | 0.986 | 0.225 | 2.450 |
| 4.59 | 0.585 | 0.937 | 0.269 | 2.686 |
| 5.50 | 0.590 | 0.899 | 0.307 | 2.401 |
| 6.41 | 0.616 | 0.876 | 0.345 | 1.393 |
| 7.32 | 0.649 | 0.857 | 0.372 | 0.477 |
| 8.23 | 0.666 | 0.854 | 0.382 | 0.318 |

Hop 15 takes the ion from the site of atom 29 in cell [0 −1 −1] to that of atom 27. At the highest image its neighbours are Br at 2.81, Br at 2.87, Br at 2.89, Au at 2.96, Br at 3.04, Au at 3.12 Å.

| Path (Å) | x | y | z | Energy (eV) |
| --- | --- | --- | --- | --- |
| 0.00 | 0.547 | -0.538 | -0.143 | 0.318 |
| 1.94 | 0.540 | -0.526 | -0.135 | 0.887 |
| 3.89 | 0.534 | -0.469 | -0.101 | 1.826 |
| 5.83 | 0.548 | -0.348 | -0.033 | 2.677 |
| 7.76 | 0.499 | -0.260 | 0.025 | 2.860 |
| 9.77 | 0.460 | -0.172 | 0.051 | 2.808 |
| 11.78 | 0.460 | 0.010 | 0.116 | 0.979 |
| 13.78 | 0.457 | 0.042 | 0.132 | 0.293 |
| 15.77 | 0.453 | 0.035 | 0.126 | 0.245 |

Hop 17 takes the ion from the site of atom 26 in cell [−1 −1 0] to that of atom 25. At the highest image its neighbours are Br at 2.97, Br at 2.97, Br at 2.97, Br at 2.97, Br at 3.78, Br at 3.78 Å.

| Path (Å) | x | y | z | Energy (eV) |
| --- | --- | --- | --- | --- |
| 0.00 | -0.333 | -0.146 | 0.389 | 1.118 |
| 2.28 | -0.310 | -0.154 | 0.394 | 1.124 |
| 4.55 | -0.070 | -0.139 | 0.467 | 1.119 |
| 6.81 | -0.073 | -0.125 | 0.471 | 1.078 |
| 9.07 | 0.000 | 0.000 | 0.500 | 1.813 |
| 11.41 | 0.073 | 0.127 | 0.529 | 1.075 |
| 13.75 | 0.065 | 0.132 | 0.527 | 1.095 |
| 16.10 | 0.312 | 0.147 | 0.602 | 1.124 |
| 18.47 | 0.333 | 0.146 | 0.612 | 1.121 |

A hop's forward barrier is its saddle less its start, and its backward one the saddle less its end. The last column is the furthest that any other atom ends from where it began, which is large when the hop rearranges its surroundings.

| Hop | Length (Å) | Start (eV) | Saddle (eV) | End (eV) | Forward (eV) | Back (eV) | Steps | Others move (Å) |
| --- | --- | --- | --- | --- | --- | --- | --- | --- |
| 1 | 4.09 | 1.043 | 2.578 | 1.118 | 1.535 | 1.460 | 129 | 0.90 |
| 2 | 4.10 | 0.248 | 1.345 | 0.320 | 1.098 | 1.025 | 89 | 0.35 |
| 3 | 4.14 | 1.043 | 2.993 | 1.118 | 1.949 | 1.875 | 56 | 0.89 |
| 4 | 4.16 | 0.319 | 1.261 | 0.245 | 0.942 | 1.016 | 163 | 0.34 |
| 5 | 4.23 | 0.320 | 2.288 | 0.319 | 1.968 | 1.969 | 55 | 0.26 |
| 6 | 4.79 | 1.119 | 2.473 | 0.245 | 1.355 | 2.228 | 55 | 0.49 |
| 7 | 4.80 | 1.049 | 2.050 | 0.245 | 1.001 | 1.805 | 77 | 0.48 |
| 8 | 4.83 | did not converge |  |  |  |  |  |  |
| 9 | 4.99 | 1.046 | 2.504 | 1.118 | 1.458 | 1.386 | 87 | 0.58 |
| 10 | 5.00 | 1.043 | 2.528 | 1.044 | 1.485 | 1.485 | 74 | 0.58 |
| 11 | 5.00 | 1.119 | 2.567 | 1.118 | 1.448 | 1.449 | 262 | 0.54 |
| 12 | 5.01 | 1.043 | 1.835 | 0.318 | 0.791 | 1.517 | 97 | 0.50 |
| 13 | 5.01 | 1.120 | 2.686 | 0.318 | 1.566 | 2.367 | 110 | 0.47 |
| 14 | 6.05 | did not converge |  |  |  |  |  |  |
| 15 | 6.19 | 0.318 | 2.860 | 0.245 | 2.541 | 2.615 | 153 | 0.35 |
| 16 | 6.40 | did not converge |  |  |  |  |  |  |
| 17 | 6.42 | 1.118 | 1.813 | 1.121 | 0.695 | 0.693 | 352 | 0.51 |

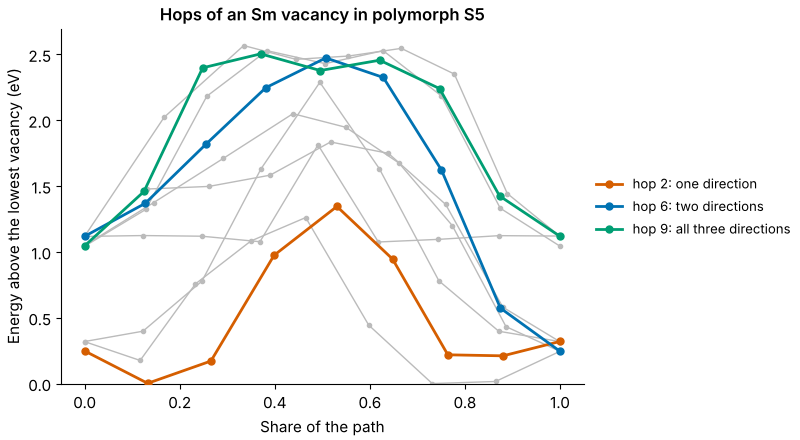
The energy along the ten lowest hops of an Sm vacancy in polymorph S5, with a point for each image of the band. The coloured ones are those that first open a way across the crystal.

The ends also give a vacancy's energy on each kind of site. Where the lowest and highest differ, the vacancy can relax in more than one way.

| Atoms | Lowest end (eV) | Highest end (eV) |
| --- | --- | --- |
| 28 and 29 | 0.245 | 0.248 |
| 27 and 30 | 0.318 | 0.320 |
| 23 and 24 | 1.043 | 1.049 |
| 25 and 26 | 1.118 | 1.121 |

An easy hop may only rattle a vacancy between two sites. So the hops and their copies under the symmetry were added in order of their saddles, until they joined a site to its own image in another cell. That saddle, measured from the lowest vacancy, is the barrier to crossing the crystal.

| Crosses | Barrier (eV) | Set by hop |
| --- | --- | --- |
| along [0 1 0] | 1.345 | 2 |
| within the (1 0 −1) planes | 2.473 | 6 |
| in all three directions | 2.504 | 9 |

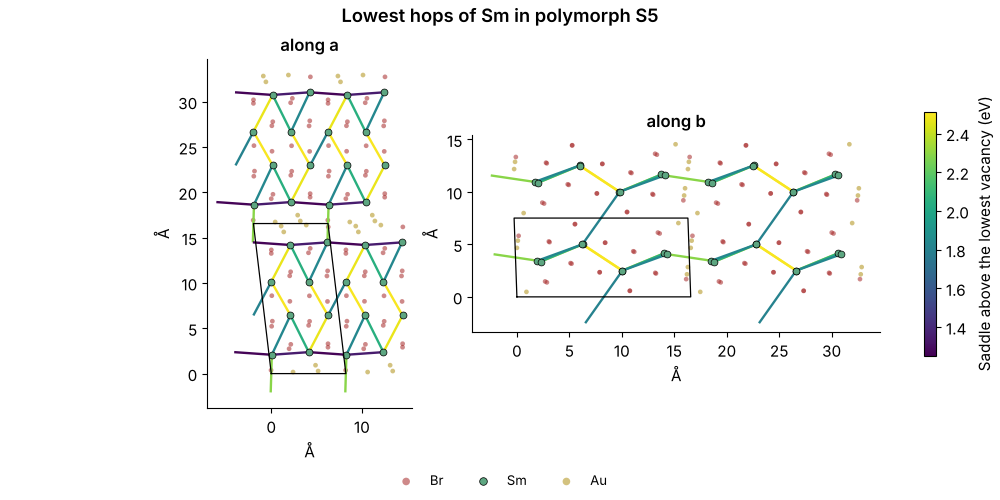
The Sm sites of polymorph S5 (outlined) and the hops between them whose saddles lie at most 2.50 eV above the lowest vacancy, drawn as straight lines and coloured by that height. They cross the crystal in all three directions. The black outline is the smallest cell (a, b, c = 7.52, 8.23, 16.68 Å; α, β, γ = 97°, 92°, 91°), whose axes needn't be the conventional cell's. Hops that overlap in projection may lie at different depths.

A vacancy's strain and charge reach its images, so the limiting hops were found again in 3×3×1 cells (324 sites, 16.6 Å wide). The largest of the changes in a hop's forward barrier, its backward barrier and its saddle's height above the band's lowest point is taken as the error, or 0.01 eV if it's less.

| Hop | The band's energies in the larger box (eV) | Forward and back there (eV) | In the first box (eV) |
| --- | --- | --- | --- |
| 2 | 0.000, 0.112, 0.663, 1.164, 1.316, 0.849, 0.237, 0.295, 0.474 | 1.316, 0.842 | 1.098, 1.025 |
| 6 | 0.000, 0.013, 0.187, 0.638, 1.047, 0.824, -0.123, -1.200, -1.383 | 1.047, 2.430 | 1.355, 2.228 |
| 9 | 0.000, 0.315, 1.286, 1.457, 1.332, 1.401, 1.103, 0.290, 0.073 | 1.457, 1.384 | 1.458, 1.386 |

In hops 2 and 6 the difference between the ends, or the band's dip below its start, changes by over 0.1 eV, so the vacancy relaxed differently in the larger box.

An Sm vacancy crosses the crystal along [0 1 0] over 1.35 ± 0.22 eV, within the (1 0 −1) planes over 2.47 ± 0.31 eV and in all three directions over 2.50 ± 0.01 eV. The error is the change in the limiting hop's own barrier in a larger box,
  though a way in more directions may need an earlier row's hop too, and share its error. It leaves out any change in that hop's height above the lowest vacancy, and the potential's own error. Of the 17 bands, 3 did not converge and are left out, so an easier way may exist.

With no vacancies put in, no diffusion of Sm through the framework was resolved in 40 ps at up to 850 K.

### Hops of an Au vacancy

Taking out one Au ion leaves a cell of charge -1, by the nominal charges, and that was given to the potential. The box was 2×2×1 cells, with 144 sites and a width of 15.0 Å. All energies are differences at one charge. In P-1 the cell's 6 Au sites are of 3 kinds, with 17 distinct hops of up to 6.5 Å. All were calculated. A longer hop, or a way through another element's sites, can be easier, so the barriers below are upper bounds in that respect.

For each hop both ends were relaxed, and a band of seven images between them was relaxed with its highest image climbing to the saddle, until no nudged force was over 0.03 eV/Å. Each band follows, with the moving ion's fractional coordinates. Energies are measured from the lowest point of all the bands, which is the vacancy's lowest form and can lie between two sites. A band can settle on a ridge or fail to converge, so those that failed, and those within 0.25 eV of the highest crossing, were tried twice more from other starts. The lowest is kept.

In hops 1 and 6 the ends merged: once they were relaxed, no atom differed by 0.5 Å between them. There is then no real hop, since the two sites share one split vacancy, and such a pair counts as joined.

Hop 2 takes the ion from the site of atom 35 in cell [0 0 −1] to that of atom 31. At the highest image its neighbours are Au at 2.59, Br at 2.71, Au at 2.81, Br at 2.91, Sm at 3.13, Sm at 3.16 Å. The tries that converged had saddles at 0.661, 0.662 and 0.660 eV.

| Path (Å) | x | y | z | Energy (eV) |
| --- | --- | --- | --- | --- |
| 0.00 | 0.361 | 0.673 | -0.014 | 0.134 |
| 0.62 | 0.377 | 0.675 | -0.011 | 0.172 |
| 1.23 | 0.423 | 0.683 | -0.003 | 0.342 |
| 1.86 | 0.482 | 0.694 | 0.003 | 0.583 |
| 2.49 | 0.543 | 0.693 | 0.008 | 0.660 |
| 3.08 | 0.606 | 0.686 | 0.012 | 0.538 |
| 3.66 | 0.666 | 0.670 | 0.016 | 0.250 |
| 4.22 | 0.694 | 0.648 | 0.016 | 0.147 |
| 4.77 | 0.707 | 0.639 | 0.017 | 0.132 |

Hop 3 takes the ion from the site of atom 36 in cell [−1 0 0] to that of atom 34. At the highest image its neighbours are Br at 2.54, Au at 2.57, Au at 2.69, Au at 3.14, Br at 3.27, Br at 3.39 Å. The tries that converged had saddles at 0.820 and 0.820 eV.

| Path (Å) | x | y | z | Energy (eV) |
| --- | --- | --- | --- | --- |
| 0.00 | -0.054 | 0.403 | 0.948 | 0.134 |
| 0.87 | -0.032 | 0.401 | 0.946 | 0.192 |
| 1.75 | 0.006 | 0.369 | 0.941 | 0.424 |
| 2.63 | 0.063 | 0.315 | 0.955 | 0.731 |
| 3.52 | 0.126 | 0.295 | 0.986 | 0.820 |
| 4.58 | 0.230 | 0.304 | 0.991 | 0.535 |
| 5.65 | 0.292 | 0.324 | 0.987 | 0.091 |
| 6.71 | 0.300 | 0.334 | 0.989 | 0.030 |
| 7.77 | 0.295 | 0.333 | 0.987 | 0.012 |

Hop 4 takes the ion from the site of atom 35 in cell [0 0 −1] to that of atom 33. At the highest image its neighbours are Br at 2.58, Au at 2.62, Au at 2.67, Br at 3.09, Au at 3.25, Sm at 3.32 Å. The tries that converged had saddles at 0.469, 0.468 and 0.469 eV.

| Path (Å) | x | y | z | Energy (eV) |
| --- | --- | --- | --- | --- |
| 0.00 | 0.331 | 0.657 | -0.012 | 0.003 |
| 0.50 | 0.307 | 0.646 | -0.013 | 0.027 |
| 1.01 | 0.290 | 0.640 | -0.015 | 0.074 |
| 1.50 | 0.255 | 0.643 | -0.015 | 0.178 |
| 1.97 | 0.211 | 0.650 | -0.011 | 0.358 |
| 2.45 | 0.165 | 0.655 | -0.004 | 0.468 |
| 3.01 | 0.119 | 0.653 | 0.014 | 0.400 |
| 3.58 | 0.092 | 0.630 | 0.040 | 0.213 |
| 4.15 | 0.064 | 0.614 | 0.058 | 0.132 |

Hop 5 takes the ion from the site of atom 34 in cell [0 0 −1] to that of atom 33. At the highest image its neighbours are Br at 2.59, Au at 2.60, Au at 2.75, Au at 2.84, Au at 2.95, Br at 3.35 Å.

| Path (Å) | x | y | z | Energy (eV) |
| --- | --- | --- | --- | --- |
| 0.00 | 0.294 | 0.329 | -0.014 | 0.003 |
| 1.32 | 0.272 | 0.343 | -0.011 | 0.056 |
| 2.66 | 0.177 | 0.362 | 0.018 | 0.658 |
| 4.01 | 0.060 | 0.429 | 0.046 | 0.620 |
| 5.35 | 0.034 | 0.428 | 0.048 | 0.629 |
| 6.68 | 0.000 | 0.426 | 0.055 | 0.400 |
| 8.02 | -0.008 | 0.442 | 0.076 | 0.740 |
| 9.11 | 0.030 | 0.538 | 0.077 | 0.503 |
| 10.20 | 0.062 | 0.620 | 0.060 | 0.134 |

Hop 7 takes the ion from the site of atom 34 in cell [0 0 −1] to that of atom 31. At the highest image its neighbours are Au at 2.58, Au at 2.64, Au at 2.70, Sm at 2.92, Br at 2.99, Sm at 3.01 Å. The tries that converged had saddles at 0.915, 0.918 and 1.787 eV.

| Path (Å) | x | y | z | Energy (eV) |
| --- | --- | --- | --- | --- |
| 0.00 | 0.297 | 0.362 | -0.017 | 0.132 |
| 1.78 | 0.334 | 0.365 | -0.012 | 0.665 |
| 3.56 | 0.348 | 0.481 | -0.018 | 0.769 |
| 5.34 | 0.386 | 0.641 | -0.007 | 0.915 |
| 6.97 | 0.393 | 0.705 | -0.006 | 0.798 |
| 8.60 | 0.365 | 0.682 | -0.016 | 0.144 |
| 10.26 | 0.443 | 0.692 | -0.003 | 0.423 |
| 11.91 | 0.618 | 0.684 | 0.012 | 0.453 |
| 13.56 | 0.703 | 0.641 | 0.017 | 0.132 |

Hop 8 takes the ion from the site of atom 35 in cell [0 0 −1] to that of atom 32. At the highest image its neighbours are Au at 2.55, Au at 2.56, Sm at 2.95, Sm at 2.96, Au at 3.46, Au at 3.48 Å. The tries that converged had saddles at 1.302, 1.287 and 1.303 eV.

| Path (Å) | x | y | z | Energy (eV) |
| --- | --- | --- | --- | --- |
| 0.00 | 0.362 | 0.673 | -0.015 | 0.131 |
| 0.79 | 0.375 | 0.649 | -0.016 | 0.279 |
| 1.58 | 0.400 | 0.622 | -0.011 | 0.654 |
| 2.38 | 0.447 | 0.581 | -0.002 | 1.018 |
| 3.19 | 0.519 | 0.529 | 0.006 | 1.287 |
| 4.00 | 0.584 | 0.464 | 0.011 | 1.028 |
| 4.83 | 0.617 | 0.408 | 0.016 | 0.664 |
| 5.66 | 0.633 | 0.362 | 0.017 | 0.278 |
| 6.49 | 0.637 | 0.327 | 0.014 | 0.132 |

Hop 9 takes the ion from the site of atom 36 in cell [−1 0 0] to that of atom 35. At the highest image its neighbours are Br at 2.59, Au at 2.61, Au at 2.70, Au at 2.78, Br at 3.29, Br at 3.34 Å. The tries that converged had saddles at 0.892 and 0.892 eV.

| Path (Å) | x | y | z | Energy (eV) |
| --- | --- | --- | --- | --- |
| 0.00 | -0.057 | 0.397 | 0.946 | 0.132 |
| 0.90 | -0.036 | 0.471 | 0.926 | 0.615 |
| 1.82 | 0.002 | 0.558 | 0.918 | 0.892 |
| 2.71 | 0.009 | 0.575 | 0.924 | 0.551 |
| 3.61 | 0.064 | 0.587 | 0.923 | 0.577 |
| 4.50 | 0.139 | 0.578 | 0.912 | 0.678 |
| 5.39 | 0.207 | 0.623 | 0.949 | 0.491 |
| 6.29 | 0.281 | 0.642 | 0.981 | 0.083 |
| 7.19 | 0.331 | 0.658 | 0.988 | 0.005 |

Hop 15 takes the ion from the site of atom 36 in cell [−1 0 −1] to that of atom 32. At the highest image its neighbours are Au at 2.68, Au at 2.69, Au at 2.77, Br at 2.86, Br at 2.88, Br at 2.89 Å. The tries that converged had saddles at 1.008 and 1.005 eV.

| Path (Å) | x | y | z | Energy (eV) |
| --- | --- | --- | --- | --- |
| 0.00 | -0.069 | 0.394 | -0.055 | 0.132 |
| 1.98 | -0.048 | 0.413 | -0.076 | 0.423 |
| 3.96 | 0.128 | 0.430 | -0.121 | 1.005 |
| 6.13 | 0.158 | 0.356 | -0.107 | 0.838 |
| 8.29 | 0.319 | 0.334 | -0.022 | 0.548 |
| 10.44 | 0.269 | 0.359 | -0.026 | 0.333 |
| 12.59 | 0.422 | 0.304 | -0.008 | 0.621 |
| 14.73 | 0.556 | 0.301 | 0.006 | 0.688 |
| 16.87 | 0.639 | 0.289 | 0.011 | 0.005 |

Hop 16 takes the ion from the site of atom 32 in cell [0 1 0] to that of atom 31. At the highest image its neighbours are Br at 2.55, Au at 2.64, Sm at 2.83, Sm at 2.96, Br at 2.96, Br at 3.31 Å. The tries that converged had saddles at 3.558 and 3.200 eV.

| Path (Å) | x | y | z | Energy (eV) |
| --- | --- | --- | --- | --- |
| 0.00 | 0.621 | 1.293 | 0.011 | 0.132 |
| 1.51 | 0.621 | 1.246 | 0.001 | 0.730 |
| 3.01 | 0.624 | 1.170 | -0.008 | 1.831 |
| 4.52 | 0.660 | 1.023 | -0.021 | 3.200 |
| 5.71 | 0.672 | 0.926 | -0.013 | 2.619 |
| 6.91 | 0.684 | 0.847 | -0.007 | 1.689 |
| 8.10 | 0.721 | 0.769 | 0.003 | 1.071 |
| 9.30 | 0.723 | 0.693 | 0.009 | 0.405 |
| 10.50 | 0.714 | 0.638 | 0.017 | 0.132 |

Hop 17 takes the ion from the site of atom 36 in cell [−1 0 −1] to that of atom 31. At the highest image its neighbours are Au at 2.66, Au at 2.71, Au at 2.72, Br at 2.97, Br at 2.97, Br at 3.15 Å.

| Path (Å) | x | y | z | Energy (eV) |
| --- | --- | --- | --- | --- |
| 0.00 | -0.068 | 0.391 | -0.053 | 0.132 |
| 2.08 | -0.029 | 0.417 | -0.068 | 0.718 |
| 4.16 | 0.113 | 0.470 | -0.113 | 1.055 |
| 5.94 | 0.163 | 0.561 | -0.108 | 0.720 |
| 7.72 | 0.290 | 0.647 | -0.039 | 0.468 |
| 9.48 | 0.434 | 0.703 | -0.005 | 0.406 |
| 11.24 | 0.537 | 0.718 | 0.007 | 0.724 |
| 13.01 | 0.651 | 0.694 | 0.013 | 0.253 |
| 14.77 | 0.694 | 0.632 | 0.016 | 0.007 |

A hop's forward barrier is its saddle less its start, and its backward one the saddle less its end. The last column is the furthest that any other atom ends from where it began, which is large when the hop rearranges its surroundings.

| Hop | Length (Å) | Start (eV) | Saddle (eV) | End (eV) | Forward (eV) | Back (eV) | Steps | Others move (Å) |
| --- | --- | --- | --- | --- | --- | --- | --- | --- |
| 1 | 2.55 | 0.004 | ends merged | 0.003 |  |  |  | 0.02 |
| 2 | 2.64 | 0.134 | 0.660 | 0.132 | 0.526 | 0.528 | 67 | 2.10 |
| 3 | 2.71 | 0.134 | 0.820 | 0.012 | 0.686 | 0.808 | 117 | 1.96 |
| 4 | 2.79 | 0.003 | 0.468 | 0.132 | 0.465 | 0.336 | 86 | 1.22 |
| 5 | 2.81 | 0.003 | 0.740 | 0.134 | 0.737 | 0.606 | 397 | 1.92 |
| 6 | 2.84 | 0.133 | ends merged | 0.132 |  |  |  | 0.10 |
| 7 | 3.82 | 0.132 | 0.915 | 0.132 | 0.784 | 0.784 | 252 | 2.17 |
| 8 | 3.94 | 0.131 | 1.287 | 0.132 | 1.156 | 1.155 | 83 | 0.34 |
| 9 | 4.14 | 0.132 | 0.892 | 0.005 | 0.760 | 0.886 | 75 | 1.32 |
| 10 | 4.90 | did not converge |  |  |  |  |  |  |
| 11 | 4.95 | did not converge |  |  |  |  |  |  |
| 12 | 5.01 | did not converge |  |  |  |  |  |  |
| 13 | 5.06 | did not converge |  |  |  |  |  |  |
| 14 | 5.11 | did not converge |  |  |  |  |  |  |
| 15 | 5.34 | 0.132 | 1.005 | 0.005 | 0.874 | 1.000 | 386 | 1.26 |
| 16 | 5.53 | 0.132 | 3.200 | 0.132 | 3.068 | 3.069 | 78 | 2.42 |
| 17 | 6.15 | 0.132 | 1.055 | 0.007 | 0.923 | 1.048 | 211 | 2.44 |

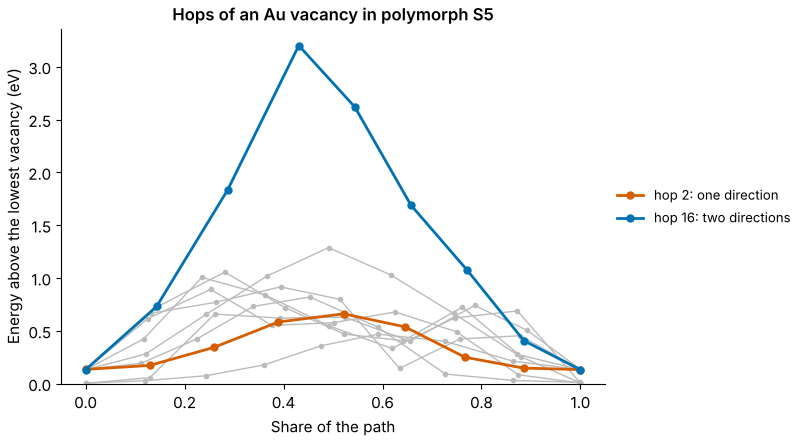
The energy along 10 hops of an Au vacancy in polymorph S5, with a point for each image of the band. Those whose ends merged are left out. The coloured ones are those that first open a way across the crystal.

The ends also give a vacancy's energy on each kind of site. Where the lowest and highest differ, the vacancy can relax in more than one way.

| Atoms | Lowest end (eV) | Highest end (eV) |
| --- | --- | --- |
| 33 and 36 | 0.003 | 0.012 |
| 32 and 35 | 0.131 | 0.132 |
| 31 and 34 | 0.132 | 0.134 |

An easy hop may only rattle a vacancy between two sites. So the hops and their copies under the symmetry were added in order of their saddles, until they joined a site to its own image in another cell. That saddle, measured from the lowest vacancy, is the barrier to crossing the crystal.

| Crosses | Barrier (eV) | Set by hop |
| --- | --- | --- |
| along [1 0 0] | 0.660 | 2 |
| within the (0 0 1) planes | 3.200 | 16 |

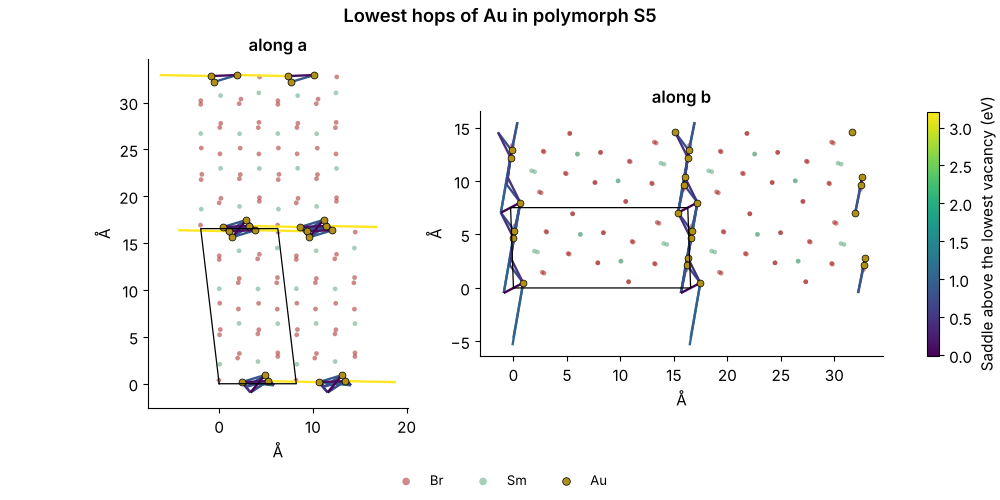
The Au sites of polymorph S5 (outlined) and the hops between them whose saddles lie at most 3.20 eV above the lowest vacancy, drawn as straight lines and coloured by that height. They cross the crystal within the (0 0 1) planes. The black outline is the smallest cell (a, b, c = 7.52, 8.23, 16.68 Å; α, β, γ = 97°, 92°, 91°), whose axes needn't be the conventional cell's. Hops that overlap in projection may lie at different depths. Some lines join two sites that share one split vacancy.

A vacancy's strain and charge reach its images, so the limiting hops were found again in 3×3×1 cells (324 sites, 16.6 Å wide). The largest of the changes in a hop's forward barrier, its backward barrier and its saddle's height above the band's lowest point is taken as the error, or 0.01 eV if it's less.

| Hop | The band's energies in the larger box (eV) | Forward and back there (eV) | In the first box (eV) |
| --- | --- | --- | --- |
| 2 | 0.000, 0.031, 0.200, 0.435, 0.505, 0.407, 0.134, 0.012, 0.001 | 0.505, 0.504 | 0.526, 0.528 |
| 16 | 0.000, 0.843, 1.911, 1.827, 1.845, 0.950, 0.010, 0.487, -0.001 | 1.911, 1.913 | 3.068, 3.069 |

An Au vacancy crosses the crystal along [1 0 0] over 0.66 ± 0.02 eV and within the (0 0 1) planes over 3.20 ± 1.16 eV. The error is the change in the limiting hop's own barrier in a larger box,
  though a way in more directions may need an earlier row's hop too, and share its error. It leaves out any change in that hop's height above the lowest vacancy, and the potential's own error. No chain of the hops tried crosses it in the third direction. Of the 17 bands, 5 did not converge and are left out, so an easier way may exist.

With no vacancies put in, the molecular dynamics of the perfect crystal resolved a D for Au at 850 K (only as an upper limit at 850 K). At 850 K it was at most 2.5 × 10⁻⁶ cm²/s, with 20 of 36 atoms beyond 2 Å and 0 beyond 6 Å. Of the other atoms 2% went beyond 2 Å.

### Diffusion of Br with vacancies

A perfect crystal this small has no vacancies, so 3 of its 132 Br ions were taken out, the first at random and the rest far from it, and the cell was given a charge of +3. That stands for a doped sample whose dopants don't trap the vacancies. Each run had the lattice of the perfect crystal at its temperature, settled for 10 ps and was followed for 120 ps. D is a sixth of the slope of the mean squared displacement, between a tenth and four tenths of the run, with an error from resampling the ions. A hop is a move of over 1.8 Å in 2 ps. A run counts if under a tenth of the other atoms ended over 2 Å from where they began, and either D is over three times its error with ten ions beyond 2 Å, or over twice its error with five beyond 6 Å.

| Time (ps) | 610 K (Å²) | 670 K (Å²) | 730 K (Å²) | 790 K (Å²) | 850 K (Å²) |
| --- | --- | --- | --- | --- | --- |
| 0.1 | 0.133 | 0.153 | 0.160 | 0.178 | 0.196 |
| 0.2 | 0.229 | 0.268 | 0.289 | 0.328 | 0.375 |
| 0.3 | 0.254 | 0.301 | 0.331 | 0.386 | 0.459 |
| 0.6 | 0.296 | 0.364 | 0.410 | 0.493 | 0.600 |
| 1.1 | 0.293 | 0.376 | 0.425 | 0.529 | 0.664 |
| 2.0 | 0.344 | 0.422 | 0.462 | 0.586 | 0.745 |
| 3.7 | 0.300 | 0.368 | 0.427 | 0.538 | 0.777 |
| 6.6 | 0.333 | 0.416 | 0.442 | 0.581 | 0.891 |
| 12.0 | 0.317 | 0.396 | 0.452 | 0.622 | 1.062 |
| 18.0 | 0.324 | 0.412 | 0.444 | 0.676 | 1.213 |
| 24.0 | 0.320 | 0.431 | 0.445 | 0.717 | 1.406 |
| 30.0 | 0.347 | 0.436 | 0.486 | 0.761 | 1.483 |
| 36.0 | 0.326 | 0.451 | 0.504 | 0.796 | 1.535 |
| 42.0 | 0.333 | 0.429 | 0.480 | 0.913 | 1.586 |
| 48.0 | 0.352 | 0.463 | 0.464 | 0.925 | 1.755 |

| T (K) | Hops | Ions beyond 2 Å | Beyond 6 Å | Other atoms moved (%) | D (cm²/s) |
| --- | --- | --- | --- | --- | --- |
| 610 | 0 | 0 | 0 | 13 | not given |
| 670 | 1 | 1 | 0 | 14 | not given |
| 730 | 0 | 1 | 0 | 6 | not resolved |
| 790 | 10 | 8 | 0 | 29 | not given |
| 850 | 27 | 24 | 1 | 36 | not given |

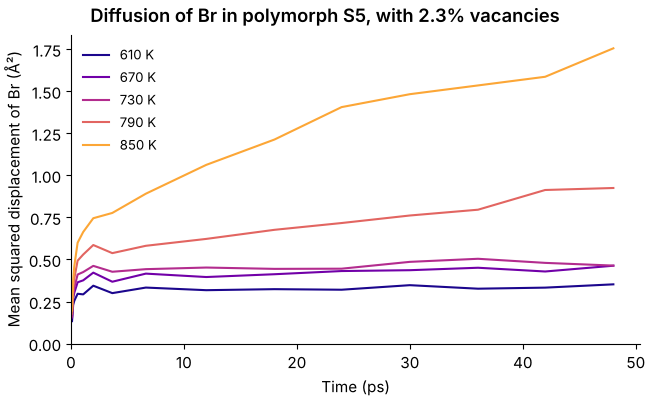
The mean squared displacement of Br in polymorph S5 with 2.3% of its sites empty.

With 3 vacancies on 132 Br sites (2.3%), no run gave a diffusion coefficient. At 730 K too little motion was seen in 120 ps. At 610, 670, 790 and 850 K a tenth or more of the other atoms moved too. The number of vacancies was chosen and not calculated, and an undoped crystal would usually have far fewer and conduct less.

In the bands of Br the potential warned, for 100% of the configurations, that its answers are less reliable.

In the bands of Sm and Au taken together the potential warned, for 97% of the configurations, that its answers are less reliable.

In the runs with vacancies the potential warned, for 99% of the configurations, that its answers are less reliable.

Further known sources of error: forms, sites, paths or phases that the search missed.

## Adsorption of small molecules on Sm₄Au₃Br₁₁, polymorph S5

### Set-up

The slabs are cut from polymorph S5, as DFT relaxed it. Its indices are those of the surface energies.

The adsorption energy is E = E_both − E_slab − E_molecule, which is negative where the molecule binds. It bears on how the crystal takes to air, and on its use as a sensor or a catalyst.

The face is (001), on its best cut. It is the upper side of the (001) slab, whose other side differs and isn't searched. It is in a slab of 36 atoms whose surface cell is 7.52 by 8.21 Å at 89.6°, with one molecule in it. The sites are searched in PET-MAD, an open machine-learned potential trained on r²SCAN, with the D3 dispersion correction added. In each try the molecule is turned at random, lowered at a random place until it touches, and relaxed together with 0 of the slab's atoms. Those over 4 Å under the top are held. So are the magnetic atoms and their nearest neighbours, out to 1.15 times each one's shortest distance, where PET-OMat had relaxed them, since PET-MAD has no spin. Any binding to them is therefore unsure, in either direction. Water is also started split, as OH and H. A molecule counts as split if its own bonds have changed. After each try the molecule is taken away and the face relaxed again. If that lies over 0.05 eV under the clean face, the molecule has also set off a change of the face, and E_slab is the changed face's energy. A try doesn't count if it gains over 6 eV, if it only swaps an H with the slab, or if the molecule or a piece of it ends over 4.5 Å from the slab.

### The search

PET-MAD returned −159.9960 eV for the clean slab, and the following for the molecules alone.

| Molecule | Energy (eV) | Bonds (Å) |
| --- | --- | --- |
| H₂O | −15.3019 | O–H 0.96, O–H 0.96 |
| CO₂ | −24.7570 | C–O 1.16, C–O 1.16 |
| CO | −16.0395 | O–C 1.13 |
| NH₃ | −20.7768 | N–H 1.01, N–H 1.01, N–H 1.01 |

#### H₂O

The contacts are the shortest distance from each of the molecule's elements to the slab, and name the molecule's atom first. The height is its mean above the face's outermost atom.

| Started | Ended | Energy (eV) | E_slab (eV) | Adsorption energy (eV) | Its bonds (Å) | Closest contacts (Å) | Height (Å) | Face's largest move (Å) | Counts |
| --- | --- | --- | --- | --- | --- | --- | --- | --- | --- |
| split | whole | −176.4650 | −159.9960 | −1.167 | O–H 0.96, O–H 0.97 | H–Br 2.50, O–Sm 2.52 | 1.04 | 0.00 | yes |
| whole | whole | −176.4588 | −159.9960 | −1.161 | O–H 0.96, O–H 0.96 | H–Br 2.51, O–Sm 2.53 | 1.04 | 0.00 | yes |
| whole | whole | −176.4551 | −159.9960 | −1.157 | O–H 0.96, O–H 0.97 | O–Sm 2.53, H–Br 2.57 | 1.05 | 0.00 | yes |
| split | whole | −176.4039 | −159.9960 | −1.106 | O–H 0.96, O–H 0.97 | O–Sm 2.53, H–Br 2.59 | 1.20 | 0.00 | yes |
| whole | whole | −176.3938 | −159.9960 | −1.096 | O–H 0.96, O–H 0.96 | H–Br 2.45, O–Sm 2.52 | 1.17 | 0.00 | yes |
| whole | whole | −176.3438 | −159.9960 | −1.046 | O–H 0.96, O–H 0.96 | O–Sm 2.54, H–Br 2.59 | 1.15 | 0.00 | yes |
| split | whole | −176.3438 | −159.9960 | −1.046 | O–H 0.96, O–H 0.96 | O–Sm 2.54, H–Br 2.59 | 1.15 | 0.00 | yes |
| whole | whole | −176.3421 | −159.9960 | −1.044 | O–H 0.96, O–H 0.97 | H–Br 2.44, O–Sm 2.55 | 1.14 | 0.00 | yes |
| whole | whole | −175.6884 | −159.9960 | −0.390 | O–H 0.96, O–H 0.96 | H–Br 2.53, O–Br 3.39 | 1.52 | 0.00 | yes |
| whole | whole | −175.6734 | −159.9960 | −0.375 | O–H 0.96, O–H 0.96 | H–Br 2.74, O–Br 3.47 | 1.99 | 0.00 | yes |
| whole | whole | −175.6463 | −159.9960 | −0.348 | O–H 0.96, O–H 0.96 | H–Br 2.93, O–Br 3.47 | 2.49 | 0.00 | yes |
| whole | whole | −175.6378 | −159.9960 | −0.340 | O–H 0.96, O–H 0.96 | H–Br 3.13, O–Br 3.49 | 2.03 | 0.00 | yes |
| whole | whole | −175.6336 | −159.9960 | −0.336 | O–H 0.96, O–H 0.96 | H–Br 2.71, O–Br 3.53 | 2.96 | 0.00 | yes |
| split | whole | −175.6293 | −159.9960 | −0.331 | O–H 0.96, O–H 0.96 | H–Br 2.92, O–Br 3.55 | 2.27 | 0.00 | yes |
| whole | whole | −175.6232 | −159.9960 | −0.325 | O–H 0.96, O–H 0.96 | H–Br 3.02, O–Br 3.69 | 2.95 | 0.00 | yes |
| whole | whole | −175.6122 | −159.9960 | −0.314 | O–H 0.96, O–H 0.96 | H–Br 2.68, O–Br 3.55 | 2.32 | 0.00 | yes |
| whole | whole | −175.6089 | −159.9960 | −0.311 | O–H 0.96, O–H 0.96 | H–Br 2.43, O–Br 3.38 | 2.22 | 0.00 | yes |
| whole | whole | −175.6010 | −159.9960 | −0.303 | O–H 0.96, O–H 0.96 | H–Br 2.86, O–Br 3.52 | 2.66 | 0.00 | yes |
| split | whole | −175.5957 | −159.9960 | −0.298 | O–H 0.96, O–H 0.96 | H–Br 2.86, O–Br 3.53 | 2.68 | 0.00 | yes |
| split | split | −174.3775 | −159.9960 | 0.920 | O–H 0.96 | H–Br 1.47, O–Sm 2.10 | −0.18 | 0.00 | yes |
| split | split | −174.3774 | −159.9960 | 0.921 | O–H 0.96 | H–Br 1.47, O–Sm 2.10 | −0.18 | 0.00 | yes |
| split | split | −174.2425 | −159.9960 | 1.055 | O–H 0.96 | H–Br 1.46, O–Sm 2.11 | 0.34 | 0.00 | yes |
| split | split | −174.2292 | −159.9960 | 1.069 | O–H 0.96 | H–Br 1.46, O–Sm 2.09 | 0.30 | 0.00 | yes |
| split | split | −173.8743 | −159.9960 | 1.424 | O–H 0.93 | H–Br 1.45, O–Sm 2.12 | 0.86 | 0.00 | yes, though still falling |
| split | split | −173.2971 | −159.9960 | 2.001 | O–H 0.96 | H–Br 1.62, O–Sm 2.06 | −0.17 | 0.00 | yes |
| split | split | −172.1394 | −159.9960 | 3.159 | O–H 0.97 | H–Br 1.75, O–Sm 2.21 | 0.67 | 0.00 | yes, though still falling |
| split | split | −171.5331 | −159.9960 | 3.765 | O–H 0.96 | H–Br 1.56, O–Br 2.47 | −0.13 | 0.00 | yes |
| split | split | −170.9471 | −159.9960 | 4.351 | O–H 0.96 | H–Br 1.63, O–Br 2.56 | 0.80 | 0.00 | yes |

#### CO₂

| Started | Ended | Energy (eV) | E_slab (eV) | Adsorption energy (eV) | Its bonds (Å) | Closest contacts (Å) | Height (Å) | Face's largest move (Å) | Counts |
| --- | --- | --- | --- | --- | --- | --- | --- | --- | --- |
| whole | whole | −185.6391 | −159.9960 | −0.886 | C–O 1.15, C–O 1.16 | O–Sm 2.61, C–Br 3.26 | 1.90 | 0.00 | yes |
| whole | whole | −185.6164 | −159.9960 | −0.863 | C–O 1.15, C–O 1.16 | O–Sm 2.60, C–Br 3.28 | 2.06 | 0.00 | yes |
| whole | whole | −185.6045 | −159.9960 | −0.852 | C–O 1.15, C–O 1.16 | O–Sm 2.59, C–Br 3.46 | 2.12 | 0.00 | yes |
| whole | whole | −185.5547 | −159.9960 | −0.802 | C–O 1.15, C–O 1.16 | O–Sm 2.65, C–Br 3.36 | 2.09 | 0.00 | yes |
| whole | whole | −185.3158 | −159.9960 | −0.563 | C–O 1.16, C–O 1.16 | C–Br 3.26, O–Br 3.40 | 2.08 | 0.00 | yes |
| whole | whole | −185.3139 | −159.9960 | −0.561 | C–O 1.16, C–O 1.16 | C–Br 3.23, O–Br 3.40 | 2.04 | 0.00 | yes |
| whole | whole | −185.3100 | −159.9960 | −0.557 | C–O 1.16, C–O 1.16 | O–Br 3.32, C–Br 3.36 | 2.32 | 0.00 | yes, though still falling |
| whole | whole | −185.2972 | −159.9960 | −0.544 | C–O 1.16, C–O 1.16 | C–Br 3.34, O–Br 3.46 | 2.23 | 0.00 | yes |
| whole | whole | −185.2730 | −159.9960 | −0.520 | C–O 1.16, C–O 1.16 | O–Br 3.23, C–Br 3.32 | 2.02 | 0.00 | yes |
| whole | whole | −185.2355 | −159.9960 | −0.483 | C–O 1.16, C–O 1.16 | O–Br 3.78, C–Br 3.94 | 3.00 | 0.00 | yes |
| whole | whole | −185.2009 | −159.9960 | −0.448 | C–O 1.16, C–O 1.16 | C–Br 3.26, O–Br 3.40 | 2.47 | 0.00 | yes |
| whole | whole | −185.1948 | −159.9960 | −0.442 | C–O 1.16, C–O 1.16 | C–Br 3.27, O–Br 3.44 | 2.82 | 0.00 | yes |
| whole | whole | −185.1672 | −159.9960 | −0.414 | C–O 1.16, C–O 1.16 | O–Br 3.36, C–Br 3.37 | 3.25 | 0.00 | yes |
| whole | whole | −185.1592 | −159.9960 | −0.406 | C–O 1.16, C–O 1.16 | O–Br 3.94, C–Br 4.02 | 3.30 | 0.00 | yes |

#### CO

| Started | Ended | Energy (eV) | E_slab (eV) | Adsorption energy (eV) | Its bonds (Å) | Closest contacts (Å) | Height (Å) | Face's largest move (Å) | Counts |
| --- | --- | --- | --- | --- | --- | --- | --- | --- | --- |
| whole | whole | −176.9216 | −159.9960 | −0.886 | O–C 1.13 | C–Sm 2.62, O–Br 3.68 | 1.55 | 0.00 | yes |
| whole | whole | −176.9215 | −159.9960 | −0.886 | O–C 1.13 | C–Sm 2.62, O–Br 3.68 | 1.55 | 0.00 | yes |
| whole | whole | −176.6017 | −159.9960 | −0.566 | O–C 1.13 | O–Sm 2.77, C–Br 3.32 | 1.55 | 0.00 | yes |
| whole | whole | −176.5932 | −159.9960 | −0.558 | O–C 1.13 | O–Sm 2.76, C–Br 3.45 | 1.53 | 0.00 | yes |
| whole | whole | −176.5579 | −159.9960 | −0.522 | O–C 1.13 | O–Sm 2.81, C–Br 3.42 | 1.59 | 0.00 | yes |
| whole | whole | −176.5536 | −159.9960 | −0.518 | O–C 1.13 | O–Sm 2.87, C–Br 3.27 | 1.69 | 0.00 | yes |
| whole | whole | −176.4584 | −159.9960 | −0.423 | O–C 1.13 | C–Br 3.06, O–Br 3.72 | 2.57 | 0.00 | yes, though still falling |
| whole | whole | −176.4112 | −159.9960 | −0.376 | O–C 1.13 | C–Br 3.54, O–Br 3.73 | 2.67 | 0.00 | yes, though still falling |
| whole | whole | −176.4067 | −159.9960 | −0.371 | O–C 1.13 | C–Br 3.32, O–Br 3.60 | 2.29 | 0.00 | yes |
| whole | whole | −176.3724 | −159.9960 | −0.337 | O–C 1.12 | C–Br 3.36, O–Br 3.47 | 2.28 | 0.00 | yes |
| whole | whole | −176.3587 | −159.9960 | −0.323 | O–C 1.13 | O–Br 3.39, C–Br 3.51 | 1.93 | 0.00 | yes |
| whole | whole | −176.3455 | −159.9960 | −0.310 | O–C 1.13 | C–Br 3.26, O–Br 3.62 | 2.72 | 0.00 | yes |
| whole | whole | −176.3150 | −159.9960 | −0.280 | O–C 1.13 | C–Br 3.25, O–Br 3.59 | 3.23 | 0.00 | yes |
| whole | whole | −176.2954 | −159.9960 | −0.260 | O–C 1.13 | C–Br 3.22, O–Br 3.40 | 2.94 | 0.00 | yes |

#### NH₃

| Started | Ended | Energy (eV) | E_slab (eV) | Adsorption energy (eV) | Its bonds (Å) | Closest contacts (Å) | Height (Å) | Face's largest move (Å) | Counts |
| --- | --- | --- | --- | --- | --- | --- | --- | --- | --- |
| whole | whole | −182.1364 | −159.9960 | −1.364 | N–H 1.01, N–H 1.01, N–H 1.01 | N–Sm 2.58, H–Br 2.63 | 1.24 | 0.00 | yes |
| whole | whole | −182.1332 | −159.9960 | −1.360 | N–H 1.01, N–H 1.01, N–H 1.01 | N–Sm 2.58, H–Br 2.60 | 1.24 | 0.00 | yes |
| whole | whole | −182.1291 | −159.9960 | −1.356 | N–H 1.01, N–H 1.01, N–H 1.01 | N–Sm 2.60, H–Br 2.68 | 1.28 | 0.00 | yes |
| whole | whole | −182.0700 | −159.9960 | −1.297 | N–H 1.01, N–H 1.01, N–H 1.01 | H–Br 2.59, N–Sm 2.60 | 1.20 | 0.00 | yes |
| whole | whole | −182.0579 | −159.9960 | −1.285 | N–H 1.01, N–H 1.01, N–H 1.01 | H–Br 2.54, N–Sm 2.60 | 1.24 | 0.00 | yes |
| whole | whole | −181.1952 | −159.9960 | −0.422 | N–H 1.01, N–H 1.01, N–H 1.01 | H–Br 2.78, N–Br 3.43 | 1.79 | 0.00 | yes |
| whole | whole | −181.1559 | −159.9960 | −0.383 | N–H 1.01, N–H 1.01, N–H 1.01 | H–Br 2.91, N–Br 3.41 | 2.55 | 0.00 | yes |
| whole | whole | −181.1363 | −159.9960 | −0.364 | N–H 1.01, N–H 1.01, N–H 1.01 | H–Br 3.28, N–Br 3.68 | 2.71 | 0.00 | yes |
| whole | whole | −181.1348 | −159.9960 | −0.362 | N–H 1.01, N–H 1.01, N–H 1.01 | H–Br 2.97, N–Br 3.75 | 2.46 | 0.00 | yes |
| whole | whole | −181.1173 | −159.9960 | −0.344 | N–H 1.01, N–H 1.01, N–H 1.01 | H–Br 3.15, N–Br 3.68 | 2.44 | 0.00 | yes |
| whole | whole | −181.1077 | −159.9960 | −0.335 | N–H 1.01, N–H 1.01, N–H 1.01 | H–Br 2.85, N–Br 3.76 | 2.98 | 0.00 | yes |
| whole | whole | −181.0991 | −159.9960 | −0.326 | N–H 1.01, N–H 1.01, N–H 1.01 | H–Br 2.95, N–Br 3.45 | 2.84 | 0.00 | yes |
| whole | whole | −181.0974 | −159.9960 | −0.325 | N–H 1.01, N–H 1.01, N–H 1.01 | H–Br 3.03, N–Br 3.59 | 3.22 | 0.00 | yes |
| whole | whole | −181.0719 | −159.9960 | −0.299 | N–H 1.01, N–H 1.01, N–H 1.01 | H–Br 2.75, N–Br 3.75 | 3.50 | 0.00 | yes |

For the most strongly bound try, NH₃, E = −182.1364 − (−159.9960) − (−20.7768) = −1.364 eV.

### Result

| Molecule | PET-MAD (eV) | Closest contacts (Å) |
| --- | --- | --- |
| NH₃ | −1.36 | N–Sm 2.58, H–Br 2.63 |
| H₂O | −1.17 | H–Br 2.50, O–Sm 2.52 |
| CO | −0.89 | C–Sm 2.62, O–Br 3.68 |
| CO₂ | −0.89 | O–Sm 2.61, C–Br 3.26 |
| H₂O, split | 0.92 | H–Br 1.47, O–Sm 2.10 |

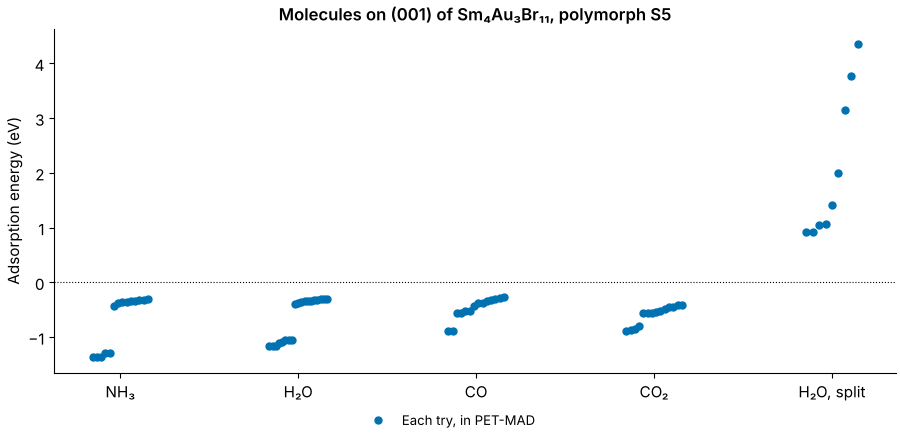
The adsorption energy at the end of each try that counts. Below zero the molecule is bound.

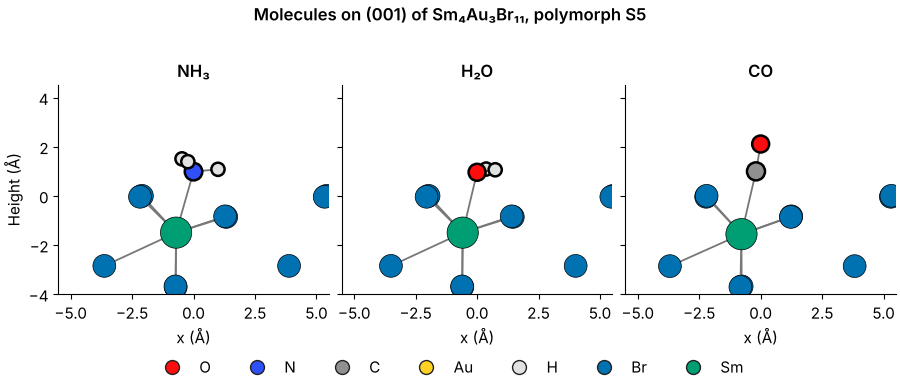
The geometries of the most strongly bound molecules in PET-MAD, seen along y, with a slice of the slab 7.2 Å deep. The molecule's atoms have heavy outlines and are drawn in front, and heights are from the face's outermost atom, which can lie outside the slice.

### Limits

These are static energies at 0 K for one molecule in each cell, with no zero-point energy or entropy. No barrier to splitting was calculated, and a search from random starts can miss the lowest site. Molecules with a spin, such as O₂, were left out, as PET-MAD has none. CO₂ was only started straight, and its lowest try stayed nearly so. Bent and bonded to the face, it might bind far more strongly. Spin–orbit coupling is left out, though it is strong in Au. No try has a value in DFT, so these have no error bar.
